# Simulated properties of TaTlRuO5, polymorph S9 (part 1 of 2)

The nominal charges in TaTlRuO5 are Ta +5, Tl +1, Ru +4 and O -2. A structure search gave the polymorphs and their orderings their names. “The learned potential” is the interatomic potential of that search. PET-MAD and PET-OMat are open learned potentials, and are named wherever they're used. Our DFT code, like VASP, is a plane-wave DFT code. These logs supplement a report on the compound, whose other calculations supply the inputs that aren't derived here.

S9, an ordered state, as relaxed in r²SCAN+rVV10 with no U, in fractional coordinates:
Pnma; a 7.219, b 3.192, c 16.511, α 90.0, β 90.0, γ 90.0
Ta 4c 0.415 0.750 0.083
Tl 4c 0.415 0.750 0.414
Ru 4c 0.164 0.250 0.252
O 4c 0.596 0.250 0.044
O 4c 0.232 0.750 0.183
O 4c 0.099 0.750 0.326
O 4c 0.416 0.250 0.291
O 4c 0.763 0.250 0.430
Ta has 7 O at 1.95–2.16 Å; Tl has 9 O at 2.58–2.99 Å; Ru has 6 O at 1.93–2.07 Å.
By those neighbours, the Ta polyhedra share edges with one another and form chains; the Tl polyhedra share edges and faces with one another and form chains; the Ru polyhedra share corners and edges with one another and form sheets. All the bonds between cations and anions together form a three-dimensional network.

A calculation below may use another cell or other axes, or relax the structure again.

## Magnetism of TaTlRuO5, polymorph S9

The report has this polymorph's magnetic study, which fixed its Hubbard U as follows.

Our DFT code, linear response in r²SCAN+U, polymorph S9, in a first state, with U in = Ru 4.0 eV, cell repeated 3×1×1
Crystal: 96 atoms, lattice volume = 1141.273 Å³
Ru (atom 20 and its equivalents): n₀ = 6.1017, χ₀ = -0.3504 eV⁻¹, χ = -0.1540 eV⁻¹, U = 3.640 eV

Our DFT code, linear response in r²SCAN+U, polymorph S9, in the lowest state of that study, with U in = Ru 3.64 eV, cell repeated 3×1×1
Crystal: 96 atoms, lattice volume = 1141.273 Å³
Ru (atom 20 and its equivalents): n₀ = 6.1116, χ₀ = -0.3559 eV⁻¹, χ = -0.1552 eV⁻¹, U = 3.634 eV
Ru (atom 21 and its equivalents): n₀ = 6.1116, χ₀ = -0.3559 eV⁻¹, χ = -0.1552 eV⁻¹, U = 3.634 eV

U by element, polymorph S9. The U used comes from the state before the last search, as the mean over that element's sites, and the last column is how far it moves when recalculated in that search's lowest state
element  U used (eV)  from             change (eV)
Ru       3.64         linear response  -0.01

## Elastic constants of TaTlRuO5, polymorph S9

The elastic tensor says how hard the crystal is to deform in each way, and so whether it is mechanically stable, how stiff a polycrystal or a film of it would be, and how fast sound travels in it. It is found here by straining the cell a little, relaxing the atoms and reading the stress.

### The set-up

The calculations are in VASP, with the projector augmented-wave method, plane waves up to 600 eV and r²SCAN+rVV10 with a Hubbard U of 2.3 eV on Ru's d shell (fitted to half of HSE06's gap). The cell has 32 atoms, and its k-mesh is 6×3×1, centred on Γ. There is no spin–orbit coupling. Every distorted cell keeps that mesh and the same Fourier grids, of which the finer is 48×108×240, so that the errors of the grids cancel between cells. VASP calculates one fixed geometry at a time, which is called a point, and a quasi-Newton optimiser outside it moves the atoms between points, with a first guess at the curvatures that it corrects as it goes. The U comes from a separate calculation on this compound, and is held fixed as the cell is strained. No error bar here covers its uncertainty. The spins are in the lowest collinear order that fits this cell. A larger cell may hold a lower one. The cell's moment is 0.00 μB, and the moments within the atoms' spheres are 1.07, -1.07, -1.07, 1.07 μB on Ru.

The U and these settings move the minimum a little, so the cell was relaxed again, from where an earlier relaxation had ended, and then the atoms alone. The points' volumes were 380.42, 383.57, 383.29, 383.13, 383.13, 383.13 and 383.13 Å³. A soft crystal's stress depends strongly on where its atoms sit, so the limit on forces is 3 meV/Å, or 6 after eight points. VASP's input for the last of these points was:

```
ENCUT = 600
PREC = Normal
LASPH = True
GGA_COMPAT = False
LMAXMIX = 6
LREAL = False
ISIF = 2
ALGO = Normal
EDIFF = 1.6e-06
NELM = 100
NELMIN = 5
NBANDS = 177
ISMEAR = 0
SIGMA = 0.03
NGXF = 48
NGYF = 108
NGZF = 240
NGX = 20
NGY = 48
NGZ = 108
AMIX = 0.2
AMIX_MAG = 0.6
BMIX_MAG = 0.3
AMIN = 0.03
ISPIN = 2
MAGMOM = 0.0 0.0 0.0 0.0 0.0 0.0 0.0 0.0 0.0 0.0 0.0 0.0 0.0 0.0 0.0 0.0 0.0 0.0 0.0 0.0 1.037 -1.037 -1.037 1.037 0.0 0.0 0.0 0.0 0.0 0.0 0.0 0.0
LDAU = True
LDAUTYPE = 2
LDAUL = -1 2 -1 -1
LDAUU = 0.0 2.3 0.0 0.0
LDAUJ = 0 0 0 0
METAGGA = R2SCAN
LUSE_VDW = True
IVDW_NL = 2
BPARAM = 11.95
CPARAM = 0.0093
```

At the first point the electrons settled in these cycles, whose columns are the step, the energy in eV, its change, the change of the band energy, the number of evaluations, and the residuals of the orbitals and of the density:

```
DAV:   1     0.776270965373E+04    0.77627E+04   -0.14995E+05  6008   0.238E+03
DAV:   2     0.959338322646E+03   -0.68034E+04   -0.64946E+04  6960   0.119E+03
DAV:   3    -0.616256905064E+03   -0.15756E+04   -0.14804E+04  8156   0.605E+02
DAV:   4    -0.838628712953E+03   -0.22237E+03   -0.21166E+03 10104   0.239E+02
DAV:   5    -0.857888445802E+03   -0.19260E+02   -0.18363E+02 10728   0.737E+01
DAV:   6    -0.859634293660E+03   -0.17458E+01   -0.16613E+01 11192   0.184E+01    0.665E+01
DAV:   7    -0.688629038336E+03    0.17101E+03   -0.90920E+01  9224   0.562E+01    0.511E+01
DAV:   8    -0.679692926300E+03    0.89361E+01   -0.72215E+01 10240   0.353E+01    0.417E+01
DAV:   9    -0.681991314853E+03   -0.22984E+01   -0.84927E+00  9992   0.206E+01    0.215E+01
DAV:  10    -0.681888373910E+03    0.10294E+00   -0.55103E+00 10288   0.106E+01    0.680E+00
DAV:  11    -0.682049235435E+03   -0.16086E+00   -0.12512E+00 10648   0.573E+00    0.381E+00
DAV:  12    -0.681996780088E+03    0.52455E-01   -0.32716E-01  9976   0.313E+00    0.314E+00
DAV:  13    -0.682008578250E+03   -0.11798E-01   -0.43645E-02 10528   0.124E+00    0.183E+00
DAV:  14    -0.682013364262E+03   -0.47860E-02   -0.55333E-02  9744   0.140E+00    0.563E-01
DAV:  15    -0.682014030111E+03   -0.66585E-03   -0.75472E-03  9616   0.611E-01    0.333E-01
DAV:  16    -0.682014378131E+03   -0.34802E-03   -0.32970E-03 10264   0.285E-01    0.124E-01
DAV:  17    -0.682014491016E+03   -0.11288E-03   -0.52348E-04 10168   0.149E-01    0.122E-01
DAV:  18    -0.682014751501E+03   -0.26049E-03   -0.61510E-04 10024   0.781E-02    0.681E-02
DAV:  19    -0.682014870893E+03   -0.11939E-03   -0.35315E-04  9920   0.692E-02    0.516E-02
DAV:  20    -0.682014952862E+03   -0.81968E-04   -0.36530E-04  8968   0.627E-02    0.357E-02
DAV:  21    -0.682014998571E+03   -0.45710E-04   -0.19866E-04  8304   0.337E-02    0.349E-02
DAV:  22    -0.682015044518E+03   -0.45946E-04   -0.40605E-04  9584   0.524E-02    0.213E-02
DAV:  23    -0.682015052914E+03   -0.83960E-05   -0.95632E-05  8320   0.300E-02    0.131E-02
DAV:  24    -0.682015052140E+03    0.77346E-06   -0.98545E-06  6552   0.199E-02
```

For each point the next listing has VASP's last cycle, its energy in eV and its stress, and then the largest force. The stress is in kbar, in the order xx, yy, zz, xy, yz, zx, and is positive in compression. Below, stresses are multiplied by −0.1, to be in GPa and positive in tension, and are put in the order xx, yy, zz, yz, xz, xy.

```
point 1
DAV:  24    -0.682015052140E+03    0.77346E-06   -0.98545E-06  6552   0.199E-02
   1 F= -.68201505E+03 E0= -.68201505E+03  d E =-.574003E-20  mag=     0.0000
  in kB       8.18824     2.04979    10.01830     0.00000     0.00000     0.00000
  largest force 213.2 meV/Å
point 2
DAV:  16    -0.682047414986E+03   -0.41410E-06   -0.14574E-06  3800   0.948E-03
   1 F= -.68204741E+03 E0= -.68204741E+03  d E =-.208623E-13  mag=     0.0000
  in kB      -1.40421    -4.85082    -6.37208     0.00000     0.00000     0.00000
  largest force 87.2 meV/Å
point 3
DAV:  14    -0.682051100170E+03   -0.91421E-06   -0.15063E-05  5632   0.105E-02
   1 F= -.68205110E+03 E0= -.68205110E+03  d E =-.147634E-13  mag=    -0.0000
  in kB      -5.09819    -3.47795    -3.91057     0.00000     0.00000     0.00000
  largest force 12.9 meV/Å
point 4
DAV:  10    -0.682051246752E+03    0.59791E-06   -0.15063E-06  3488   0.118E-02
   1 F= -.68205125E+03 E0= -.68205125E+03  d E =-.426641E-12  mag=     0.0000
  in kB      -3.35442    -3.70254    -3.53799     0.00000     0.00000     0.00000
  largest force 5.9 meV/Å
point 5
DAV:   5    -0.682051246893E+03    0.99317E-08   -0.39605E-07  3288   0.432E-03
   1 F= -.68205125E+03 E0= -.68205125E+03  d E =-.456675E-11  mag=     0.0000
  in kB      -3.30712    -3.67093    -3.50237     0.00000     0.00000     0.00000
  largest force 4.5 meV/Å
point 6
DAV:   7    -0.682051254913E+03   -0.29085E-06   -0.15552E-06  3804   0.854E-03
   1 F= -.68205125E+03 E0= -.68205125E+03  d E =-.171403-118  mag=    -0.0000
  in kB      -3.39709    -3.53465    -3.45126    -0.00000     0.00000     0.00000
  largest force 2.0 meV/Å
point 7
DAV:   5    -0.682051254566E+03   -0.37056E-07   -0.25189E-07  3096   0.395E-03
   1 F= -.68205125E+03 E0= -.68205125E+03  d E =-.573294-113  mag=     0.0000
  in kB      -3.39189    -3.53377    -3.44861    -0.00000     0.00000     0.00000
  largest force 3.4 meV/Å
```

The last point's cell, and its atoms' positions in Å and forces in eV/Å, follow. The atoms are in the order 20 O, 4 Ru, 4 Ta and 4 Tl.

```
  volume of cell :      383.13
      direct lattice vectors                 reciprocal lattice vectors
     0.000000000 -3.191405595  0.000000000    -0.000000000 -0.313341558 -0.000000000
    -7.244999954  0.000000000  0.000000000    -0.138026226 -0.000000000 -0.000000000
     0.000000000  0.000000000-16.569915230    -0.000000000 -0.000000000 -0.060350339

 POSITION                                       TOTAL-FORCE (eV/Angst)
 -----------------------------------------------------------------------------------
     -6.54609     -2.39355     -7.55987        -0.000797      0.000000      0.001248
     -2.92359     -2.39355     -0.72509        -0.000797      0.000000     -0.001248
     -1.93474     -0.79785     -5.26223        -0.001001      0.000000     -0.001088
     -2.88793     -0.79785     -2.86053        -0.002168      0.000000     -0.000187
     -0.59536     -2.39355     -3.47980        -0.001772      0.000000     -0.000530
     -4.32141     -0.79785    -15.84482         0.000797     -0.000000      0.001248
     -5.31931     -2.39355     -1.17674        -0.000517      0.000000      0.000372
     -6.51043     -0.79785     -5.42443        -0.002168      0.000000      0.000187
     -5.55724     -0.79785     -3.02272        -0.001001      0.000000      0.001088
     -4.21786     -2.39355     -4.80516        -0.001772      0.000000      0.000530
     -1.92569     -0.79785    -15.39317         0.000517      0.000000     -0.000372
     -5.54819     -0.79785     -9.46170         0.000517     -0.000000      0.000372
     -4.35707     -2.39355    -13.70938         0.002168      0.000000      0.000187
     -5.31026     -2.39355    -11.30768         0.001001     -0.000000      0.001088
     -3.02714     -0.79785    -11.76475         0.001772      0.000000     -0.000530
     -1.69681     -2.39355     -7.10822        -0.000517     -0.000000     -0.000372
     -0.69891     -0.79785     -9.01005         0.000797      0.000000     -0.001248
     -1.68776     -2.39355    -13.54719         0.001001      0.000000     -0.001088
     -0.73457     -2.39355    -11.14549         0.002168     -0.000000     -0.000187
     -6.64964     -0.79785    -13.09012         0.001772      0.000000      0.000530
     -2.41221     -2.39355     -4.11437        -0.003365      0.000000     -0.000031
     -6.03471     -2.39355     -4.17059        -0.003365     -0.000000      0.000031
     -4.83279     -0.79785    -12.45554         0.003365     -0.000000      0.000031
     -1.21029     -0.79785    -12.39933         0.003365     -0.000000     -0.000031
     -0.60235     -0.79785     -6.90695        -0.000245      0.000000      0.000967
     -4.22485     -0.79785     -1.37801        -0.000245      0.000000     -0.000967
     -3.02015     -2.39355    -15.19191         0.000245      0.000000      0.000967
     -6.64265     -2.39355     -9.66297         0.000245     -0.000000     -0.000967
     -0.60397     -0.79785     -1.40937        -0.000164      0.000000     -0.000448
     -4.22647     -0.79785     -6.87559        -0.000164     -0.000000      0.000448
     -3.01853     -2.39355     -9.69433         0.000164      0.000000     -0.000448
     -6.64103     -2.39355    -15.16054         0.000164     -0.000000      0.000448
 -----------------------------------------------------------------------------------
    total drift:                               -0.000000     -0.000000      0.000000
```

This is the unstrained structure of polymorph S9. Reduced by its symmetry, with the conventional cell in Å and degrees and one atom of each site, it is:

```
Pnma; a 7.245, b 3.191, c 16.570, α 90.0, β 90.0, γ 90.0
Ta 4c 0.417 0.750 0.083
Tl 4c 0.417 0.750 0.415
Ru 4c 0.167 0.250 0.252
O 4c 0.596 0.250 0.044
O 4c 0.233 0.750 0.182
O 4c 0.101 0.750 0.327
O 4c 0.418 0.250 0.290
O 4c 0.766 0.250 0.429
Ta has 7 O at 1.95–2.16 Å; Tl has 9 O at 2.61–3.00 Å; Ru has 6 O at 1.92–2.08 Å.
```

Tensors and directions refer to the frame that has x along a, y along b and z along c. In it the conventional cell's vectors, in Å, are:

```
a = 7.2450 0.0000 0.0000
b = 0.0000 3.1914 0.0000
c = 0.0000 0.0000 16.5699
```

### The strained cells

Hooke's law in Voigt's notation is σ = C ε, where the indices 1 to 6 stand for xx, yy, zz, yz, xz and xy, and a shear is the engineering strain, twice the tensor's entry. The symmetry of this cell leaves 9 independent constants. Each strain gives six stresses, and 3 strains fix them all. Each is taken with both signs, and half the difference of the two stresses is used, which cancels the stress at rest and the term of second order. In each run the first point has the atoms carried along by the strain, and the later ones relax them at a fixed cell. The last geometry is calculated again, from its own orbitals, since the stress settles later than the energy. The forces' change between such repeats is their noise, and can take them a little over the limit.

Strain 1 is ε₁ = 1%, ε₄ = 1.5%.

```
point 1
DAV:  24    -0.681956666249E+03   -0.57946E-06   -0.11900E-05  6576   0.177E-02
   1 F= -.68195667E+03 E0= -.68195667E+03  d E =-.548884E-22  mag=    -0.0000
  in kB     -46.56987   -14.37623   -15.68820     0.00000   -23.95657     0.00000
  largest force 281.7 meV/Å
point 2
DAV:  15    -0.681981788242E+03   -0.87232E-06   -0.12792E-05  4416   0.136E-02
   1 F= -.68198179E+03 E0= -.68198179E+03  d E =-.158620E-22  mag=    -0.0000
  in kB     -31.44319    -8.71886   -11.54996     0.00000   -17.56354     0.00000
  largest force 59.0 meV/Å
point 3
DAV:  13    -0.681983138143E+03   -0.38127E-06   -0.44258E-06  3920   0.787E-03
   1 F= -.68198314E+03 E0= -.68198314E+03  d E =-.508681E-21  mag=     0.0000
  in kB     -33.38184    -8.55834   -11.59354     0.00000   -17.56822     0.00000
  largest force 24.2 meV/Å
point 4
DAV:   7    -0.681983484896E+03   -0.13506E-05   -0.28291E-06  4456   0.105E-02
   1 F= -.68198348E+03 E0= -.68198348E+03  d E =-.126379E-19  mag=     0.0000
  in kB     -33.43162    -9.08343   -11.90930     0.00000   -17.95830     0.00000
  largest force 4.6 meV/Å
point 5
DAV:  14    -0.681983438703E+03   -0.12646E-07   -0.50926E-07  3264   0.511E-03
   1 F= -.68198344E+03 E0= -.68198344E+03  d E =-.479801E-19  mag=    -0.0000
  in kB     -33.23879    -9.12295   -11.87892     0.00000   -17.95293     0.00000
  largest force 8.8 meV/Å
point 6
DAV:  14    -0.681983489442E+03   -0.23530E-07   -0.11764E-07  3264   0.261E-03
   1 F= -.68198349E+03 E0= -.68198349E+03  d E =-.171300E-19  mag=     0.0000
  in kB     -33.35124    -8.98644   -11.80315     0.00000   -17.88660     0.00000
  largest force 2.3 meV/Å
point 7
DAV:  14    -0.681983489505E+03   -0.12478E-07   -0.16444E-08  3192   0.947E-04
   1 F= -.68198349E+03 E0= -.68198349E+03  d E =-.174435E-19  mag=    -0.0000
  in kB     -33.34231    -8.98730   -11.80443     0.00000   -17.88662     0.00000
  largest force 2.5 meV/Å
```

The last point's cell, positions and forces are:

```
  volume of cell :      386.93
      direct lattice vectors                 reciprocal lattice vectors
    -0.000000000 -3.191405600 -0.023935500     0.000000000 -0.313359184  0.002350195
    -7.317450000  0.000000000  0.000000000    -0.136659629  0.000000000  0.000000000
    -0.000000000 -0.124274400-16.569915200     0.000000000  0.000452652 -0.060353734

 POSITION                                       TOTAL-FORCE (eV/Angst)
 -----------------------------------------------------------------------------------
     -6.62085     -2.45897     -7.57822        -0.000228     -0.000071     -0.000176
     -2.96212     -2.39028     -0.74265        -0.000228      0.000071      0.000176
     -1.96556     -0.82691     -5.27169         0.001141      0.000152      0.000829
     -2.92934     -0.82777     -2.86748        -0.000777     -0.000157     -0.001186
     -0.61191     -2.42829     -3.51482        -0.000010     -0.000286      0.002484
     -4.35533     -0.92540    -15.85120         0.000228     -0.000071     -0.000176
     -5.36229     -2.41745     -1.19252         0.001129     -0.001007     -0.000822
     -6.58806     -0.83007     -5.42945        -0.000777      0.000157      0.001186
     -5.62429     -0.83093     -3.02524         0.001141     -0.000152     -0.000829
     -4.27063     -2.42095     -4.80604        -0.000010      0.000286     -0.002484
     -1.95516     -0.89823    -15.40133        -0.001129      0.001007      0.000822
     -5.61389     -0.88389     -9.46551        -0.001129     -0.001007     -0.000822
     -4.38811     -2.48791    -13.72637         0.000777      0.000157      0.001186
     -5.35189     -2.48877    -11.32216        -0.001141     -0.000152     -0.000829
     -3.04682     -0.89473    -11.78781         0.000010     -0.000286      0.002484
     -1.70356     -2.43179     -7.12834         0.001129      0.001007      0.000822
     -0.69660     -0.85671     -9.01564         0.000228      0.000071      0.000176
     -1.69316     -2.48475    -13.56862        -0.001141      0.000152      0.000829
     -0.72939     -2.48561    -11.16440         0.000777     -0.000157     -0.001186
     -6.70554     -0.88739    -13.07903         0.000010      0.000286     -0.002484
     -2.44551     -2.42389     -4.13452        -0.000004      0.000089      0.000190
     -6.10423     -2.42536     -4.18634        -0.000004     -0.000089     -0.000190
     -4.87194     -0.89179    -12.45933         0.000004     -0.000089     -0.000190
     -1.21322     -0.89032    -12.40751         0.000004      0.000089      0.000190
     -0.60979     -0.83479     -6.91409        -0.000660     -0.000349     -0.000114
     -4.26851     -0.82305     -1.38283        -0.000660      0.000349      0.000114
     -3.04894     -2.49263    -15.21102         0.000660     -0.000349     -0.000114
     -6.70766     -2.48089     -9.67976         0.000660      0.000349      0.000114
     -0.61751     -0.82818     -1.42767         0.000430     -0.000308     -0.000050
     -4.27624     -0.82966     -6.86926         0.000430      0.000308      0.000050
     -3.04121     -2.48602     -9.72459        -0.000430     -0.000308     -0.000050
     -6.69994     -2.48750    -15.16618        -0.000430      0.000308      0.000050
 -----------------------------------------------------------------------------------
    total drift:                               -0.000000      0.000000      0.000000
```

Strain 1 reversed is ε₁ = −1%, ε₄ = −1.5%.

```
point 1
DAV:  24    -0.681950031825E+03    0.56571E-06   -0.40620E-06  4672   0.148E-02
   1 F= -.68195003E+03 E0= -.68195003E+03  d E =-.496837E-12  mag=    -0.0000
  in kB      43.35550     9.09247    10.55352     0.00000    24.81225     0.00000
  largest force 288.0 meV/Å
point 2
DAV:  16    -0.681975825494E+03   -0.52901E-06   -0.71218E-06  5215   0.140E-02
   1 F= -.68197583E+03 E0= -.68197583E+03  d E =-.408418E-13  mag=    -0.0000
  in kB      27.07924     3.93025     6.70195     0.00000    18.82475     0.00000
  largest force 57.4 meV/Å
point 3
DAV:  13    -0.681977206157E+03    0.12333E-07   -0.42100E-06  4344   0.927E-03
   1 F= -.68197721E+03 E0= -.68197721E+03  d E =-.751233E-11  mag=    -0.0000
  in kB      29.06701     3.71500     6.62608     0.00000    18.58658     0.00000
  largest force 21.3 meV/Å
point 4
DAV:   7    -0.681977526883E+03   -0.30959E-06   -0.13620E-06  4000   0.940E-03
   1 F= -.68197753E+03 E0= -.68197753E+03  d E =-.119447E-10  mag=    -0.0000
  in kB      28.95901     4.23731     6.89540     0.00000    18.91533     0.00000
  largest force 3.2 meV/Å
point 5
DAV:  14    -0.681977515854E+03   -0.40287E-07   -0.21313E-07  3264   0.308E-03
   1 F= -.68197752E+03 E0= -.68197752E+03  d E =-.407533E-85  mag=     0.0000
  in kB      28.86911     4.30851     6.90411     0.00000    18.90563     0.00000
  largest force 5.2 meV/Å
point 6
DAV:  14    -0.681977531538E+03   -0.85201E-08   -0.90476E-08  3200   0.210E-03
   1 F= -.68197753E+03 E0= -.68197753E+03  d E =-.392494E-85  mag=     0.0000
  in kB      28.97268     4.21473     6.85619     0.00000    18.87133     0.00000
  largest force 1.9 meV/Å
point 7
DAV:  14    -0.681977531558E+03    0.82218E-09   -0.61921E-09  3168   0.589E-04
   1 F= -.68197753E+03 E0= -.68197753E+03  d E =-.391234E-85  mag=     0.0000
  in kB      28.97401     4.21556     6.85987     0.00000    18.87091     0.00000
  largest force 1.9 meV/Å
```

The last point's cell, positions and forces are:

```
  volume of cell :      379.27
      direct lattice vectors                 reciprocal lattice vectors
     0.000000000 -3.191405600  0.023935500    -0.000000000 -0.313359184 -0.002350195
    -7.172550000  0.000000000  0.000000000    -0.139420429  0.000000000  0.000000000
    -0.000000000  0.124274400-16.569915200    -0.000000000 -0.000452652 -0.060353734

 POSITION                                       TOTAL-FORCE (eV/Angst)
 -----------------------------------------------------------------------------------
     -6.47160     -2.32888     -7.54310         0.000361      0.000062      0.000084
     -2.88533     -2.39609     -0.70595         0.000361     -0.000062     -0.000084
     -1.90839     -0.76877     -5.25222        -0.000551     -0.000121     -0.000614
     -2.85090     -0.76755     -2.85480         0.000972      0.000146      0.001023
     -0.58353     -2.35957     -3.44287         0.000626      0.000262     -0.001781
     -4.28722     -0.67104    -15.84003        -0.000361      0.000062      0.000084
     -5.27718     -2.37017     -1.16173        -0.000868      0.000453      0.000427
     -6.43717     -0.76602     -5.41819         0.000972     -0.000146     -0.001023
     -5.49466     -0.76479     -3.02077        -0.000551      0.000121      0.000614
     -4.16980     -2.36540     -4.80618         0.000626     -0.000262      0.001781
     -1.89537     -0.69696    -15.38425         0.000868     -0.000453     -0.000427
     -5.48165     -0.71233     -9.45866         0.000868      0.000453      0.000427
     -4.32165     -2.29958    -13.69118        -0.000972     -0.000146     -0.001023
     -5.26416     -2.29836    -11.29376         0.000551      0.000121      0.000614
     -3.00275     -0.70173    -11.73980        -0.000626      0.000262     -0.001781
     -1.69090     -2.35480     -7.08732        -0.000868     -0.000453     -0.000427
     -0.70095     -0.73825     -9.00288        -0.000361     -0.000062     -0.000084
     -1.67789     -2.30234    -13.52521         0.000551     -0.000121     -0.000614
     -0.73538     -2.30111    -11.12779        -0.000972      0.000146      0.001023
     -6.58902     -0.70756    -13.10311        -0.000626     -0.000262      0.001781
     -2.38336     -2.36312     -4.09444        -0.000252      0.000034     -0.001097
     -5.96964     -2.36185     -4.15461        -0.000252     -0.000034      0.001097
     -4.78919     -0.70401    -12.45154         0.000252     -0.000034      0.001097
     -1.20291     -0.70528    -12.39137         0.000252      0.000034     -0.001097
     -0.59723     -0.76003     -6.89923         0.000773      0.000169      0.000659
     -4.18351     -0.77354     -1.37376         0.000773     -0.000169     -0.000659
     -2.98904     -2.29359    -15.17222        -0.000773      0.000169      0.000659
     -6.57532     -2.30710     -9.64675        -0.000773     -0.000169     -0.000659
     -0.59327     -0.76940     -1.39218        -0.000212      0.000094     -0.000266
     -4.17955     -0.76417     -6.88081        -0.000212     -0.000094      0.000266
     -2.99300     -2.30296     -9.66517         0.000212      0.000094     -0.000266
     -6.57928     -2.29773    -15.15380         0.000212     -0.000094      0.000266
 -----------------------------------------------------------------------------------
    total drift:                                0.000000      0.000000     -0.000000
```

Strain 2 is ε₂ = 1%, ε₅ = 1.5%.

```
point 1
DAV:  24    -0.681968836219E+03    0.14433E-06   -0.86049E-06  6384   0.173E-02
   1 F= -.68196884E+03 E0= -.68196884E+03  d E =-.129504E-39  mag=     0.0000
  in kB     -14.29514   -46.74293   -19.39093     0.00000     0.00000   -16.96876
  largest force 361.2 meV/Å
point 2
DAV:  11    -0.681988183090E+03   -0.74463E-06   -0.24827E-06  4184   0.104E-02
   1 F= -.68198818E+03 E0= -.68198818E+03  d E =-.232779E-38  mag=     0.0000
  in kB      -8.64598   -34.27696   -16.71590     0.00000     0.00000    -8.66978
  largest force 228.6 meV/Å
point 3
DAV:   8    -0.681991826538E+03    0.18962E-06   -0.35869E-06  4576   0.147E-02
   1 F= -.68199183E+03 E0= -.68199183E+03  d E =-.329834E-33  mag=    -0.0000
  in kB      -9.36766   -35.16499   -17.26306     0.00000     0.00000   -11.82483
  largest force 34.2 meV/Å
point 4
DAV:   7    -0.681991967241E+03   -0.95693E-06   -0.42699E-06  5052   0.131E-02
   1 F= -.68199197E+03 E0= -.68199197E+03  d E =-.104341E-29  mag=     0.0000
  in kB      -9.29102   -36.20653   -17.43445     0.00000     0.00000   -11.48322
  largest force 11.7 meV/Å
point 5
DAV:  14    -0.681992001173E+03   -0.16538E-07   -0.74866E-08  3264   0.195E-03
   1 F= -.68199200E+03 E0= -.68199200E+03  d E =-.268384E-29  mag=     0.0000
  in kB      -9.42123   -36.00717   -17.42042     0.00000     0.00000   -11.39030
  largest force 4.7 meV/Å
point 6
DAV:  14    -0.681992014803E+03   -0.10856E-07   -0.86585E-08  3264   0.219E-03
   1 F= -.68199201E+03 E0= -.68199201E+03  d E =-.130663E-29  mag=    -0.0000
  in kB      -9.46076   -35.71575   -17.33901     0.00000     0.00000   -11.37919
  largest force 3.5 meV/Å
point 7
DAV:  14    -0.681992015062E+03   -0.40745E-08   -0.93753E-08  3239   0.216E-03
   1 F= -.68199202E+03 E0= -.68199202E+03  d E =-.249372E-29  mag=     0.0000
  in kB      -9.37054   -35.82320   -17.36679     0.00000     0.00000   -11.41472
  largest force 2.1 meV/Å
point 8
DAV:  14    -0.681992015100E+03   -0.42928E-09   -0.11429E-08  3053   0.733E-04
   1 F= -.68199202E+03 E0= -.68199202E+03  d E =-.263461E-29  mag=     0.0000
  in kB      -9.37356   -35.82267   -17.36509     0.00000     0.00000   -11.41488
  largest force 1.8 meV/Å
```

The last point's cell, positions and forces are:

```
  volume of cell :      386.93
      direct lattice vectors                 reciprocal lattice vectors
     0.000000000 -3.223319700  0.000000000     0.000000000 -0.310239161  0.000000000
    -7.245000000  0.000000000 -0.054337500    -0.138033989  0.000000000  0.001035255
    -0.124274400  0.000000000-16.569915200     0.000452653  0.000000000 -0.060353734

 POSITION                                       TOTAL-FORCE (eV/Angst)
 -----------------------------------------------------------------------------------
     -6.59222     -2.41749     -7.62469         0.000326      0.000000     -0.000308
     -2.92283     -2.41749     -0.74274         0.000252     -0.000000      0.000260
     -1.97176     -0.80583     -5.26402         0.000276     -0.000000      0.000087
     -2.91249     -0.80583     -2.88177         0.000289     -0.000000     -0.000203
     -0.63182     -2.41749     -3.48469         0.000072     -0.000000      0.000193
     -4.44645     -0.80583    -15.88152        -0.000252     -0.000000     -0.000260
     -5.31327     -2.41749     -1.22729        -0.000251      0.000000     -0.000091
     -6.54122     -0.80583     -5.47447         0.000118     -0.000000     -0.000349
     -5.59233     -0.80583     -3.06504         0.000486     -0.000000      0.000102
     -4.24520     -2.41749     -4.83411         0.000931      0.000000     -0.000922
     -2.05600     -0.80583    -15.39696         0.000251      0.000000      0.000091
     -5.64172     -0.80583     -9.53577        -0.000057     -0.000000     -0.000247
     -4.45678     -2.41749    -13.74249        -0.000289     -0.000000      0.000203
     -5.39751     -2.41749    -11.36023        -0.000276     -0.000000     -0.000087
     -3.12408     -0.80583    -11.79014        -0.000931     -0.000000      0.000922
     -1.72755     -2.41749     -7.08848         0.000057     -0.000000      0.000247
     -0.77705     -0.80583     -8.99956        -0.000326     -0.000000      0.000308
     -1.77694     -2.41749    -13.55921        -0.000486      0.000000     -0.000102
     -0.82805     -2.41749    -11.14979        -0.000118     -0.000000      0.000349
     -6.73746     -0.80583    -13.13956        -0.000072     -0.000000     -0.000193
     -2.44550     -2.41749     -4.12794         0.000969      0.000000      0.001458
     -6.06599     -2.41749     -4.21455        -0.000082     -0.000000      0.000606
     -4.92377     -0.80583    -12.49632        -0.000969      0.000000     -0.001458
     -1.30328     -0.80583    -12.40971         0.000082      0.000000     -0.000606
     -0.64747     -0.80583     -6.90461         0.001360     -0.000000      0.000593
     -4.23951     -0.80583     -1.40263         0.000388     -0.000000     -0.000342
     -3.12977     -2.41749    -15.22162        -0.000388      0.000000      0.000342
     -6.72181     -2.41749     -9.71964        -0.001360      0.000000     -0.000593
     -0.61836     -0.80583     -1.42009         0.000103     -0.000000     -0.000001
     -4.27434     -0.80583     -6.90771        -0.000070      0.000000      0.000152
     -3.09494     -2.41749     -9.71654         0.000070      0.000000     -0.000152
     -6.75091     -2.41749    -15.20416        -0.000103      0.000000      0.000001
 -----------------------------------------------------------------------------------
    total drift:                               -0.000000     -0.000000     -0.000000
```

Strain 2 reversed is ε₂ = −1%, ε₅ = −1.5%.

```
point 1
DAV:  24    -0.681963380038E+03    0.86884E-06   -0.89016E-06  6048   0.167E-02
   1 F= -.68196338E+03 E0= -.68196338E+03  d E =-.168604E-54  mag=     0.0000
  in kB       9.15814    43.13373    14.27576     0.00000     0.00000    17.67119
  largest force 361.1 meV/Å
point 2
DAV:  11    -0.681983540350E+03    0.11639E-06   -0.41539E-06  5120   0.155E-02
   1 F= -.68198354E+03 E0= -.68198354E+03  d E =-.139340E-18  mag=    -0.0000
  in kB       3.94505    30.18544    12.28410     0.00000     0.00000     9.69255
  largest force 201.6 meV/Å
point 3
DAV:   8    -0.681986732398E+03    0.23752E-06   -0.68706E-06  5352   0.184E-02
   1 F= -.68198673E+03 E0= -.68198673E+03  d E =-.412782E-14  mag=     0.0000
  in kB       2.94376    30.93894    12.48990     0.00000     0.00000    12.54972
  largest force 33.8 meV/Å
point 4
DAV:   8    -0.681986846354E+03    0.31634E-06   -0.22916E-06  4192   0.115E-02
   1 F= -.68198685E+03 E0= -.68198685E+03  d E =-.313427E-12  mag=    -0.0000
  in kB       3.77033    31.96617    12.76424     0.00000     0.00000    12.31891
  largest force 13.2 meV/Å
point 5
DAV:  14    -0.681986908691E+03   -0.45256E-08   -0.14943E-07  3264   0.307E-03
   1 F= -.68198691E+03 E0= -.68198691E+03  d E =-.212244-106  mag=    -0.0000
  in kB       3.86022    31.76174    12.64002     0.00000     0.00000    12.18822
  largest force 7.9 meV/Å
point 6
DAV:  14    -0.681986913957E+03   -0.18081E-07   -0.11518E-07  3264   0.219E-03
   1 F= -.68198691E+03 E0= -.68198691E+03  d E =-.409039-109  mag=     0.0000
  in kB       3.57319    31.48946    12.64097     0.00000     0.00000    12.19312
  largest force 5.0 meV/Å
point 7
DAV:  14    -0.681986919324E+03   -0.20664E-08   -0.81338E-08  3215   0.203E-03
   1 F= -.68198692E+03 E0= -.68198692E+03  d E =-.352752-111  mag=    -0.0000
  in kB       3.71823    31.57631    12.65731     0.00000     0.00000    12.21619
  largest force 1.4 meV/Å
point 8
DAV:  14    -0.681986919356E+03   -0.87311E-09   -0.91476E-09  3138   0.627E-04
   1 F= -.68198692E+03 E0= -.68198692E+03  d E =-.351698-111  mag=     0.0000
  in kB       3.71551    31.57656    12.65970     0.00000     0.00000    12.21609
  largest force 0.8 meV/Å
```

The last point's cell, positions and forces are:

```
  volume of cell :      379.27
      direct lattice vectors                 reciprocal lattice vectors
    -0.000000000 -3.159491500 -0.000000000     0.000000000 -0.316506628  0.000000000
    -7.245000000  0.000000000  0.054337500    -0.138033989  0.000000000 -0.001035255
     0.124274400 -0.000000000-16.569915200    -0.000452653  0.000000000 -0.060353734

 POSITION                                       TOTAL-FORCE (eV/Angst)
 -----------------------------------------------------------------------------------
     -6.49909     -2.36962     -7.49615        -0.000192      0.000000      0.000062
     -2.92352     -2.36962     -0.70641        -0.000041     -0.000000     -0.000108
     -1.89918     -0.78987     -5.26067         0.000298      0.000000      0.000160
     -2.86449     -0.78987     -2.83855         0.000026     -0.000000      0.000103
     -0.56045     -2.36962     -3.47553         0.000323     -0.000000      0.000675
     -4.19721     -0.78987    -15.80917         0.000041      0.000000      0.000108
     -5.32530     -2.36962     -1.12711         0.000256     -0.000000     -0.000185
     -6.48119     -0.78987     -5.37495         0.000087      0.000000      0.000655
     -5.52427     -0.78987     -2.98094        -0.000234      0.000000     -0.000409
     -4.19213     -2.36962     -4.77483        -0.000778      0.000000      0.000007
     -1.79543     -0.78987    -15.38847        -0.000256     -0.000000      0.000185
     -5.45521     -0.78987     -9.38842        -0.000022     -0.000000      0.000078
     -4.25623     -2.36962    -13.67703        -0.000026     -0.000000     -0.000103
     -5.22154     -2.36962    -11.25491        -0.000298      0.000000     -0.000160
     -2.92859     -0.78987    -11.74075         0.000778      0.000000     -0.000007
     -1.66551     -2.36962     -7.12716         0.000022     -0.000000     -0.000078
     -0.62164     -0.78987     -9.01942         0.000192     -0.000000     -0.000062
     -1.59645     -2.36962    -13.53463         0.000234      0.000000      0.000409
     -0.63954     -2.36962    -11.14063        -0.000087      0.000000     -0.000655
     -6.56027     -0.78987    -13.04005        -0.000323      0.000000     -0.000675
     -2.38040     -2.36962     -4.10042         0.000251      0.000000      0.000029
     -6.00525     -2.36962     -4.12700         0.000622     -0.000000     -0.000248
     -4.74032     -0.78987    -12.41515        -0.000251     -0.000000     -0.000029
     -1.11547     -0.78987    -12.38858        -0.000622      0.000000      0.000248
     -0.55781     -0.78987     -6.91007        -0.000428     -0.000000     -0.000247
     -4.21114     -0.78987     -1.35263         0.000341      0.000000      0.000362
     -2.90959     -2.36962    -15.16295        -0.000341      0.000000     -0.000362
     -6.56292     -2.36962     -9.60551         0.000428     -0.000000      0.000247
     -0.59002     -0.78987     -1.39941        -0.000134     -0.000000     -0.000039
     -4.17766     -0.78987     -6.84137         0.000011      0.000000     -0.000037
     -2.94307     -2.36962     -9.67421        -0.000011     -0.000000      0.000037
     -6.53070     -2.36962    -15.11616         0.000134      0.000000      0.000039
 -----------------------------------------------------------------------------------
    total drift:                                0.000000     -0.000000     -0.000000
```

Strain 3 is ε₃ = 1%, ε₆ = 1.5%.

```
point 1
DAV:  24    -0.681992179078E+03   -0.10870E-05   -0.10004E-05  7776   0.168E-02
   1 F= -.68199218E+03 E0= -.68199218E+03  d E =-.176568E-24  mag=     0.0000
  in kB     -15.81118   -19.26715   -34.79604   -12.44789     0.00000     0.00000
  largest force 240.3 meV/Å
point 2
DAV:  12    -0.682007695475E+03   -0.70235E-06   -0.16947E-06  5008   0.112E-02
   1 F= -.68200770E+03 E0= -.68200770E+03  d E =-.750905E-14  mag=    -0.0000
  in kB     -11.64642   -17.30175   -28.22764    -7.57953     0.00000     0.00000
  largest force 29.8 meV/Å
point 3
DAV:   7    -0.682007916037E+03   -0.10478E-05   -0.41690E-06  6206   0.113E-02
   1 F= -.68200792E+03 E0= -.68200792E+03  d E =-.214556E-11  mag=    -0.0000
  in kB     -11.95407   -17.94849   -28.83498    -7.66023     0.00000     0.00000
  largest force 7.2 meV/Å
point 4
DAV:   7    -0.682007862946E+03   -0.51250E-06   -0.36979E-06  6200   0.115E-02
   1 F= -.68200786E+03 E0= -.68200786E+03  d E =-.853335E-11  mag=     0.0000
  in kB     -12.02937   -18.22052   -29.01169    -7.66058     0.00000     0.00000
  largest force 3.9 meV/Å
point 5
DAV:  14    -0.682007880091E+03   -0.67957E-08   -0.52919E-08  4080   0.162E-03
   1 F= -.68200788E+03 E0= -.68200788E+03  d E =-.552461E-11  mag=     0.0000
  in kB     -12.00497   -18.06018   -28.92972    -7.65157     0.00000     0.00000
  largest force 2.2 meV/Å
point 6
DAV:  14    -0.682007011677E+03   -0.65331E-07   -0.33063E-07  4160   0.464E-03
   1 F= -.68200701E+03 E0= -.68200701E+03  d E =-.547002E-14  mag=     0.0000
  in kB     -11.68710   -16.19348   -27.82786    -7.53304     0.00000     0.00000
  largest force 32.1 meV/Å
point 7
DAV:  14    -0.682007903995E+03   -0.38453E-07   -0.34090E-07  4152   0.485E-03
   1 F= -.68200790E+03 E0= -.68200790E+03  d E =-.291658E-11  mag=     0.0000
  in kB     -11.97231   -17.88993   -28.82544    -7.64537     0.00000     0.00000
  largest force 2.6 meV/Å
point 8
DAV:  14    -0.682007904015E+03   -0.41837E-08   -0.89601E-09  4037   0.619E-04
   1 F= -.68200790E+03 E0= -.68200790E+03  d E =-.289381E-11  mag=     0.0000
  in kB     -11.96909   -17.88263   -28.81226    -7.64523     0.00000     0.00000
  largest force 2.3 meV/Å
```

The last point's cell, positions and forces are:

```
  volume of cell :      386.93
      direct lattice vectors                 reciprocal lattice vectors
    -0.023935500 -3.191405600  0.000000000     0.002350194 -0.313359184  0.000000000
    -7.245000000 -0.054337500  0.000000000    -0.138033989  0.001035253  0.000000000
     0.000000000  0.000000000-16.735614400     0.000000000  0.000000000 -0.059752811

 POSITION                                       TOTAL-FORCE (eV/Angst)
 -----------------------------------------------------------------------------------
     -6.56088     -2.44817     -7.64570        -0.000154      0.000164     -0.000158
     -2.93838     -2.42100     -0.72211        -0.000154      0.000164      0.000158
     -1.93856     -0.80995     -5.31105         0.001329      0.001305      0.000369
     -2.89388     -0.80811     -2.88555         0.000433     -0.001869     -0.000828
     -0.61160     -2.39200     -3.51862         0.002284     -0.000258     -0.000152
     -4.33055     -0.82474    -16.01351         0.000154     -0.000164     -0.000158
     -5.32957     -2.42207     -1.20071        -0.000653      0.000554      0.000615
     -6.51638     -0.83528     -5.48226         0.000433     -0.001869      0.000828
     -5.56106     -0.83712     -3.05675         0.001329      0.001305     -0.000369
     -4.23410     -2.41917     -4.84918         0.002284     -0.000258      0.000152
     -1.93936     -0.82367    -15.53491         0.000653     -0.000554     -0.000615
     -5.56186     -0.85084     -9.56851         0.000653     -0.000554      0.000615
     -4.37506     -2.43763    -13.85007        -0.000433      0.001869      0.000828
     -5.33038     -2.43579    -11.42456        -0.001329     -0.001305     -0.000369
     -3.03484     -0.82657    -11.88643        -0.002284      0.000258     -0.000152
     -1.70707     -2.39490     -7.16710        -0.000653      0.000554     -0.000615
     -0.70805     -0.79757     -9.08991         0.000154     -0.000164      0.000158
     -1.70788     -2.40862    -13.67886        -0.001329     -0.001305      0.000369
     -0.75256     -2.41046    -11.25335        -0.000433      0.001869     -0.000828
     -6.65734     -0.85374    -13.21699        -0.002284      0.000258      0.000152
     -2.42682     -2.40435     -4.15654         0.000274     -0.000597      0.000251
     -6.04932     -2.43152     -4.21127         0.000274     -0.000597     -0.000251
     -4.84211     -0.84139    -12.57907        -0.000274      0.000597     -0.000251
     -1.21961     -0.81422    -12.52435        -0.000274      0.000597      0.000251
     -0.59961     -0.80353     -6.97433        -0.000095      0.000011     -0.000803
     -4.22211     -0.83070     -1.39348        -0.000095      0.000011      0.000803
     -3.04683     -2.41505    -15.34213         0.000095     -0.000011     -0.000803
     -6.66933     -2.44222     -9.76129         0.000095     -0.000011      0.000803
     -0.60648     -0.79302     -1.43311         0.000585     -0.000600      0.000697
     -4.22898     -0.82019     -6.93470         0.000585     -0.000600     -0.000697
     -3.03996     -2.42556     -9.80091        -0.000585      0.000600      0.000697
     -6.66246     -2.45273    -15.30251        -0.000585      0.000600     -0.000697
 -----------------------------------------------------------------------------------
    total drift:                               -0.000000     -0.000000      0.000000
```

Strain 3 reversed is ε₃ = −1%, ε₆ = −1.5%.

```
point 1
DAV:  24    -0.681987432296E+03    0.70699E-06   -0.59226E-06  6736   0.173E-02
   1 F= -.68198743E+03 E0= -.68198743E+03  d E =-.793685-105  mag=    -0.0000
  in kB      10.39380    14.38932    30.16865    13.12714     0.00000     0.00000
  largest force 248.6 meV/Å
point 2
DAV:  12    -0.682003434951E+03   -0.39974E-07   -0.91758E-07  4904   0.902E-03
   1 F= -.68200343E+03 E0= -.68200343E+03  d E =-.396844E-34  mag=     0.0000
  in kB       6.42353    11.79337    23.80097     7.97269     0.00000     0.00000
  largest force 23.9 meV/Å
point 3
DAV:   9    -0.682003630284E+03    0.41458E-06   -0.97863E-06  7608   0.147E-02
   1 F= -.68200363E+03 E0= -.68200363E+03  d E =-.422083E-23  mag=     0.0000
  in kB       6.59896    12.17069    24.22957     8.06283     0.00000     0.00000
  largest force 11.7 meV/Å
point 4
DAV:   7    -0.682003639219E+03   -0.11760E-05   -0.91250E-06  8696   0.160E-02
   1 F= -.68200364E+03 E0= -.68200364E+03  d E =-.735932E-21  mag=     0.0000
  in kB       6.72527    12.05765    24.10645     8.11060     0.00000     0.00000
  largest force 4.7 meV/Å
point 5
DAV:  14    -0.681997627631E+03   -0.12905E-06   -0.73145E-07  4552   0.752E-03
   1 F= -.68199763E+03 E0= -.68199763E+03  d E =-.421857E-17  mag=    -0.0000
  in kB       7.91946    11.08091    23.39025     8.28090     0.00000     0.00000
  largest force 31.1 meV/Å
point 6
DAV:  14    -0.682003551517E+03   -0.72134E-07   -0.65790E-07  4440   0.665E-03
   1 F= -.68200355E+03 E0= -.68200355E+03  d E =-.286447E-19  mag=    -0.0000
  in kB       6.76789    11.98217    24.02718     8.07655     0.00000     0.00000
  largest force 9.8 meV/Å
point 7
DAV:  14    -0.682003623765E+03   -0.93205E-08   -0.12645E-07  4078   0.274E-03
   1 F= -.68200362E+03 E0= -.68200362E+03  d E =-.231344E-19  mag=    -0.0000
  in kB       6.70324    11.96866    24.04524     8.08066     0.00000     0.00000
  largest force 1.5 meV/Å
point 8
DAV:  14    -0.682003623814E+03   -0.18699E-08   -0.85410E-09  3959   0.585E-04
   1 F= -.68200362E+03 E0= -.68200362E+03  d E =-.237281E-19  mag=    -0.0000
  in kB       6.71186    11.97150    24.04678     8.08069     0.00000     0.00000
  largest force 2.6 meV/Å
```

The last point's cell, positions and forces are:

```
  volume of cell :      379.27
      direct lattice vectors                 reciprocal lattice vectors
     0.023935500 -3.191405600 -0.000000000    -0.002350194 -0.313359184 -0.000000000
    -7.245000000  0.054337500  0.000000000    -0.138033989 -0.001035253 -0.000000000
     0.000000000  0.000000000-16.404216000     0.000000000  0.000000000 -0.060959939

 POSITION                                       TOTAL-FORCE (eV/Angst)
 -----------------------------------------------------------------------------------
     -6.53250     -2.33902     -7.47343         0.000652      0.000127      0.000132
     -2.91000     -2.36619     -0.72868         0.000652      0.000127     -0.000132
     -1.93752     -0.78633     -5.21412         0.000489      0.000340      0.000439
     -2.88788     -0.78786     -2.83591         0.001152      0.000109      0.000125
     -0.58595     -2.39556     -3.44176         0.001572      0.000043      0.000159
     -4.31106     -0.77088    -15.67554        -0.000652     -0.000127      0.000132
     -5.31042     -2.36593     -1.15231         0.000650     -0.000587     -0.000473
     -6.51038     -0.76069     -5.36619         0.001152      0.000109     -0.000125
     -5.56002     -0.75916     -2.98798         0.000489      0.000340     -0.000439
     -4.20845     -2.36839     -4.76035         0.001572      0.000043     -0.000159
     -1.91064     -0.77114    -15.25191        -0.000650      0.000587      0.000473
     -5.53314     -0.74397     -9.35442        -0.000650      0.000587     -0.000473
     -4.33319     -2.34921    -13.56830        -0.001152     -0.000109     -0.000125
     -5.28355     -2.35074    -11.19009        -0.000489     -0.000340     -0.000439
     -3.01262     -0.76868    -11.64387        -0.001572     -0.000043      0.000159
     -1.68792     -2.39310     -7.04980         0.000650     -0.000587      0.000473
     -0.68856     -0.79805     -8.93079        -0.000652     -0.000127     -0.000132
     -1.66105     -2.37791    -13.41623        -0.000489     -0.000340      0.000439
     -0.71069     -2.37637    -11.03802        -0.001152     -0.000109      0.000125
     -6.63512     -0.74151    -12.96246        -0.001572     -0.000043     -0.000159
     -2.40381     -2.38307     -4.07307         0.002523     -0.000102     -0.000349
     -6.02631     -2.35590     -4.12904         0.002523     -0.000102      0.000349
     -4.81725     -0.75400    -12.33115        -0.002523      0.000102      0.000349
     -1.19475     -0.78117    -12.27517        -0.002523      0.000102     -0.000349
     -0.60700     -0.79343     -6.83984        -0.000800      0.000293     -0.000294
     -4.22950     -0.76626     -1.36227        -0.000800      0.000293      0.000294
     -2.99156     -2.37081    -15.04194         0.000800     -0.000293     -0.000294
     -6.61406     -2.34364     -9.56438         0.000800     -0.000293      0.000294
     -0.60384     -0.80132     -1.38728         0.000874     -0.000482      0.000337
     -4.22634     -0.77415     -6.81482         0.000874     -0.000482     -0.000337
     -2.99472     -2.36292     -9.58939        -0.000874      0.000482      0.000337
     -6.61722     -2.33575    -15.01693        -0.000874      0.000482     -0.000337
 -----------------------------------------------------------------------------------
    total drift:                                0.000000     -0.000000     -0.000000
```

### From the stresses to their changes

With a finite basis, VASP's normal stresses carry an offset, which its energies don't, and which falls as one over the volume. It can be read from any strain that changes the volume, provided that both its cells settled and stayed in the same state. Between the two signs, Simpson's rule gives the work per volume as (σ₊ + 4σ₀ + σ₋)·ε/3, and the excess of that over the rise in energy per volume, divided by the change in relative volume, is the offset.

| strain | work (MPa) | rise in energy (MPa) | change in relative volume | offset (GPa) |
| --- | --- | --- | --- | --- |
| 1 | 5.49 | -2.49 | 0.020 | 0.399 |
| 2 | 5.73 | -2.13 | 0.020 | 0.393 |
| 3 | 5.97 | -1.79 | 0.020 | 0.388 |

Their median, 0.393 GPa, times the unstrained volume over the cell's own, is taken off every normal stress from here on. The values span 0.011 GPa. That leaves the unstrained cell with a stress of -0.054 -0.039 -0.048 0.000 0.000 0.000 GPa.

Strain 1. Less the offset, the relaxed stress is 2.945 0.510 0.791 1.789 0.000 0.000 GPa, and the opposite strain's -3.294 -0.818 -1.083 -1.887 0.000 0.000. Half their difference is 3.120 0.664 0.937 1.838 0.000 0.000 GPa. From the first points, with the atoms clamped, it is 4.500 1.177 1.316 2.438 0.000 0.000 GPa. The atoms relaxed away from where the strain put them. Taking half the difference between the two signs, the root mean square and the largest shift of each element are, in mÅ: O 16.4 and 21.5; Ru 7.3 and 7.3; Ta 14.5 and 14.5; Tl 23.0 and 23.0.

Strain 2. Less the offset, the relaxed stress is 0.548 3.193 1.348 0.000 1.141 0.000 GPa, and the opposite strain's -0.768 -3.555 -1.663 0.000 -1.222 0.000. Half their difference is 0.658 3.374 1.505 0.000 1.182 0.000 GPa. From the first points, with the atoms clamped, it is 1.177 4.498 1.687 0.000 1.732 0.000 GPa. The atoms relaxed away from where the strain put them. Taking half the difference between the two signs, the root mean square and the largest shift of each element are, in mÅ: O 16.9 and 39.1; Ru 3.5 and 4.7; Ta 9.0 and 10.1; Tl 5.4 and 6.8.

Strain 3. Less the offset, the relaxed stress is 0.808 1.399 2.492 0.000 0.000 0.765 GPa, and the opposite strain's -1.068 -1.594 -2.802 0.000 0.000 -0.808. Half their difference is 0.938 1.497 2.647 0.000 0.000 0.786 GPa. From the first points, with the atoms clamped, it is 1.314 1.687 3.252 0.000 0.000 1.279 GPa. The atoms relaxed away from where the strain put them. Taking half the difference between the two signs, the root mean square and the largest shift of each element are, in mÅ: O 12.7 and 19.1; Ru 9.9 and 9.9; Ta 9.9 and 9.9; Tl 13.2 and 13.2.

### Checks

The energies give a second estimate of each strain's stiffness, ε·Cε/|ε|², which owes nothing to the stresses. It can be much noisier, since the number of plane waves changes in steps with the cell, and so is only a check against gross errors. The sag is the work done on a cell, by the trapezoid rule, less its rise in energy, as a mean over the two signs. It is near zero if the response is linear, and large if the atoms or electrons fell into another state.

| strain | stiffness from the stresses (GPa) | from the energies (GPa) | mean sag (meV/atom) | largest shift of an atom (mÅ) | largest stress that the fit misses (GPa) |
| --- | --- | --- | --- | --- | --- |
| 1 | 180.8 | 182.1 | -0.015 | 24.5 | 0.003 |
| 2 | 158.3 | 159.0 | -0.008 | 39.5 | 0.004 |
| 3 | 117.7 | 117.1 | 0.008 | 19.8 | 0.004 |

To test the k-mesh, strain 1's relaxed cells were calculated again on a 8×4×2 mesh, without relaxing further. Less the offset, the stress came out, in GPa, as:

```
strain 1          2.9535 0.5194 0.7789 1.7885 0.0000 0.0000
strain 1 reversed -3.2779 -0.8160 -1.0918 -1.8874 0.0000 0.0000
```

Divided by the strain's smallest component, 1%, the change in half their difference moves a constant by at most 0.40 GPa.

To test the strain's size, strain 3 was repeated at half of it.

For ε₃ = 0.5%, ε₆ = 0.75%, the points were:

```
point 1
DAV:  24    -0.682036508773E+03   -0.52962E-06   -0.64940E-06  6640   0.147E-02
   1 F= -.68203651E+03 E0= -.68203651E+03  d E =-.342649E-21  mag=     0.0000
  in kB      -9.82831   -11.71524   -19.47222    -6.30446     0.00000     0.00000
  largest force 120.6 meV/Å
point 2
DAV:  11    -0.682040404202E+03   -0.68198E-06   -0.14841E-05  7440   0.164E-02
   1 F= -.68204040E+03 E0= -.68204040E+03  d E =-.156139E-19  mag=    -0.0000
  in kB      -7.64102   -10.58795   -16.09906    -3.84694     0.00000     0.00000
  largest force 14.7 meV/Å
point 3
DAV:   7    -0.682040435237E+03   -0.63892E-06   -0.29542E-06  5640   0.107E-02
   1 F= -.68204044E+03 E0= -.68204044E+03  d E =-.559525E-15  mag=     0.0000
  in kB      -7.79813   -10.94756   -16.50477    -3.89203     0.00000     0.00000
  largest force 2.6 meV/Å
point 4
DAV:   5    -0.682040435117E+03   -0.97461E-07   -0.49487E-07  4080   0.511E-03
   1 F= -.68204044E+03 E0= -.68204044E+03  d E =-.721117E-14  mag=     0.0000
  in kB      -7.83907   -10.96321   -16.52494    -3.89283     0.00000     0.00000
  largest force 7.6 meV/Å
```

For ε₃ = −0.5%, ε₆ = −0.75%, the points were:

```
point 1
DAV:  24    -0.682035194007E+03    0.47123E-06   -0.62338E-06  6872   0.164E-02
   1 F= -.68203519E+03 E0= -.68203519E+03  d E =-.211650E-23  mag=     0.0000
  in kB       3.25998     5.08741    12.97770     6.47575     0.00000     0.00000
  largest force 122.9 meV/Å
point 2
DAV:  11    -0.682039144478E+03    0.77765E-06   -0.10078E-05  8520   0.131E-02
   1 F= -.68203914E+03 E0= -.68203914E+03  d E =-.144779E-18  mag=    -0.0000
  in kB       1.40932     3.97048     9.91938     3.94299     0.00000     0.00000
  largest force 13.0 meV/Å
point 3
DAV:   8    -0.682039179304E+03    0.99084E-06   -0.15082E-06  5024   0.112E-02
   1 F= -.68203918E+03 E0= -.68203918E+03  d E =-.117287E-17  mag=    -0.0000
  in kB       1.36929     4.12727    10.06757     3.98262     0.00000     0.00000
  largest force 7.0 meV/Å
point 4
DAV:   7    -0.682039196860E+03   -0.52083E-06   -0.25647E-06  5208   0.102E-02
   1 F= -.68203920E+03 E0= -.68203920E+03  d E =-.406257E-17  mag=     0.0000
  in kB       1.53530     4.11298    10.08307     4.01456     0.00000     0.00000
  largest force 2.4 meV/Å
point 5
DAV:  14    -0.682039180032E+03   -0.21078E-07   -0.89199E-08  4080   0.222E-03
   1 F= -.68203918E+03 E0= -.68203918E+03  d E =-.106666E-16  mag=    -0.0000
  in kB       1.50989     4.04687    10.01798     3.99084     0.00000     0.00000
  largest force 3.7 meV/Å
point 6
DAV:  14    -0.682039197702E+03   -0.89021E-07   -0.10914E-07  4078   0.269E-03
   1 F= -.68203920E+03 E0= -.68203920E+03  d E =-.991457E-17  mag=    -0.0000
  in kB       1.47671     4.06869    10.03141     3.99074     0.00000     0.00000
  largest force 1.8 meV/Å
point 7
DAV:  14    -0.682039197650E+03    0.20373E-09   -0.51269E-09  4040   0.493E-04
   1 F= -.68203920E+03 E0= -.68203920E+03  d E =-.100892E-16  mag=     0.0000
  in kB       1.48886     4.08011    10.04548     3.99077     0.00000     0.00000
  largest force 1.2 meV/Å
```

Less the offset, the relaxed stress is 0.393 0.705 1.262 0.000 0.000 0.389 GPa, and the opposite strain's -0.544 -0.803 -1.399 0.000 0.000 -0.399. Half their difference is 0.468 0.754 1.330 0.000 0.000 0.394 GPa. Doubled, that is 0.937 1.508 2.661 0.000 0.000 0.788 GPa, against the whole strain's 0.938 1.497 2.647 0.000 0.000 0.786. The difference has a part of 0.0082 GPa that is common to the three normal stresses, and at most 0.0094 GPa besides. The first is read as noise in the pressure, which any strain would have, and over a normal strain of 1% it is 0.82 GPa in a constant. The second holds noise as well as any curvature, and over the whole strain's smallest component, 1%, it is 0.94 GPa.

### The tensor

A least-squares fit of a tensor with the crystal's symmetry to all these stresses has 3 to spare. It leaves at most 0.43 GPa unexplained in a constant, and a standard deviation of 0.42 GPa. With the atoms relaxed it is, in GPa:

```
   312.0     66.1     93.8      0.0      0.0      0.0
    66.1    337.4    150.1      0.0      0.0      0.0
    93.8    150.1    264.7      0.0      0.0      0.0
     0.0      0.0      0.0    122.5      0.0      0.0
     0.0      0.0      0.0      0.0     78.8      0.0
     0.0      0.0      0.0      0.0      0.0     52.4
```

With the atoms clamped it is:

```
   450.0    117.7    131.5      0.0      0.0      0.0
   117.7    449.8    168.7      0.0      0.0      0.0
   131.5    168.7    325.2      0.0      0.0      0.0
     0.0      0.0      0.0    162.6      0.0      0.0
     0.0      0.0      0.0      0.0    115.5      0.0
     0.0      0.0      0.0      0.0      0.0     85.3
```

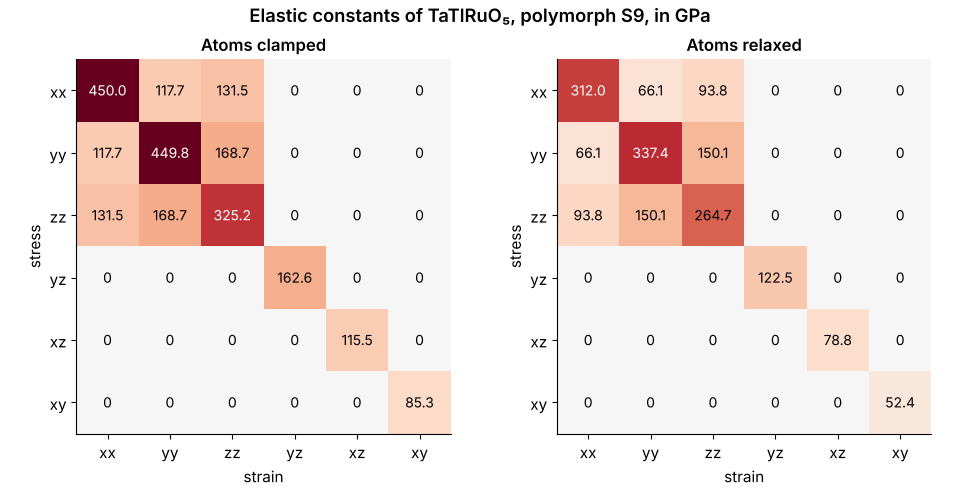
The elastic constants of polymorph S9 in GPa, with the atoms carried along by the strain (left) and after they relax (right). The atoms' own relaxation lowers the six diagonal constants by 19 to 39%.

The error bar of a constant is taken as the root of the summed squares of the fit's scatter, the change with the mesh and the change with the size of the strain, which is √(0.42² + 0.40² + 0.94²) = 1.11 GPa. A constant with an index of 1, 2 or 3 also has the noise in the pressure, which makes √(1.11² + 0.82²) = 1.37 GPa. It covers those alone, as far as the runs here test them. It leaves out the cutoff, the Fourier grids, the limit on forces, the stress left in the unstrained cell, the functional's error and the effect of temperature.

A crystal is mechanically stable if every strain costs energy, which needs all six eigenvalues to be positive in Kelvin's form, where each shear's row and column is multiplied by √2. They are 104.8, 138.6, 157.5, 245.1, 259.7 and 515.7 GPa. It is mechanically stable, since the tensor's least eigenvalue is 104.8 GPa, for a strain in the proportions ε₆ = 1. This tests uniform strains only. The atoms relax within each strained cell's own size and symmetry, so an unstable vibration need not show.

### A polycrystal's moduli

The compliance is the tensor's inverse. In 1/TPa it is:

```
    3.60    -0.18    -1.17     0.00     0.00     0.00
   -0.18     3.97    -2.19     0.00     0.00     0.00
   -1.17    -2.19     5.43     0.00     0.00     0.00
    0.00     0.00     0.00     8.16     0.00     0.00
    0.00     0.00     0.00     0.00    12.70     0.00
    0.00     0.00     0.00     0.00     0.00    19.08
```

Voigt's bound gives every grain the same strain. With A = C₁₁ + C₂₂ + C₃₃ = 914.1, B = C₁₂ + C₁₃ + C₂₃ = 310.0 and D = C₄₄ + C₅₅ + C₆₆ = 253.7 GPa, the bulk modulus is (A + 2B)/9 = 170.4 GPa and the shear modulus (A − B + 3D)/15 = 91.0 GPa. Reuss's bound gives every grain the same stress. The same sums of the compliance are A′ = 13.00, B′ = -3.54 and D′ = 39.93 per TPa, so the bulk modulus is 1/(A′ + 2B′) = 168.9 GPa and the shear modulus 15/(4A′ − 4B′ + 3D′) = 80.7 GPa.

Hill's means of the two bounds are K = 169.7 GPa and G = 85.8 GPa. Young's modulus is then 9KG/(3K + G) = 220.4 GPa, and Poisson's ratio (3K − 2G)/(6K + 2G) = 0.284. The universal index of anisotropy comes from the ratios of the bounds, as 5 × 91.015/80.657 + 170.443/168.943 − 6 = 0.65, where an isotropic solid has 0.

Pugh's ratio K/G is 1.98. The larger it is, the more easily the crystal shears for its resistance to compression.

### How it depends on direction

Written with four indices, C_ijkl is the entry of Voigt's matrix, and S_ijkl is that of the compliance above, halved for each of its two pairs of indices that is a shear. Along a unit vector n, Young's modulus is 1/(S_ijkl n_i n_j n_k n_l), and the linear compressibility, by which a pressure shortens that direction, is S_ijkk n_i n_j. The shear modulus and Poisson's ratio also depend on a second direction at right angles, so the table has their ranges. The squares of the three sound speeds are the eigenvalues of C_ijkl n_j n_l over the density. The directions are those of the conventional cell.

| direction | Young's modulus (GPa) | linear compressibility (1/TPa) | shear modulus (GPa) | Poisson's ratio | sound speeds (km/s) |
| --- | --- | --- | --- | --- | --- |
| [1 0 0] | 278.1 | 2.24 | 52.4 to 78.8 | 0.05 to 0.33 | 2.31, 2.83, 5.64 |
| [0 1 0] | 251.7 | 1.60 | 52.4 to 122.5 | 0.05 to 0.55 | 2.31, 3.53, 5.86 |
| [0 0 1] | 184.1 | 2.08 | 78.8 to 122.5 | 0.22 to 0.40 | 2.83, 3.53, 5.19 |
| [1 1 0] | 193.3 | 2.14 | 76.8 to 83.6 | 0.26 to 0.33 | 2.96, 3.00, 5.34 |
| [1 0 1] | 188.1 | 2.10 | 83.5 to 100.9 | 0.25 to 0.35 | 3.01, 3.37, 5.17 |
| [0 1 1] | 192.8 | 2.06 | 77.4 to 111.9 | 0.22 to 0.38 | 2.82, 3.39, 5.31 |
| [1 1 1] | 192.9 | 2.09 | 78.2 to 103.8 | 0.22 to 0.38 | 2.93, 3.35, 5.24 |

Over all directions, given as Cartesian unit vectors, Young's modulus runs from 152.2 GPa along (0.70, 0.72, 0.00) to 312.2 GPa along (0.00, 0.79, -0.61), and the linear compressibility runs from 1.60 per TPa along (0.00, 1.00, 0.00) to 2.24 per TPa along (1.00, 0.00, 0.00). The shear modulus runs from 52.4 to 129.4 GPa, and Poisson's ratio from 0.05 to 0.55.

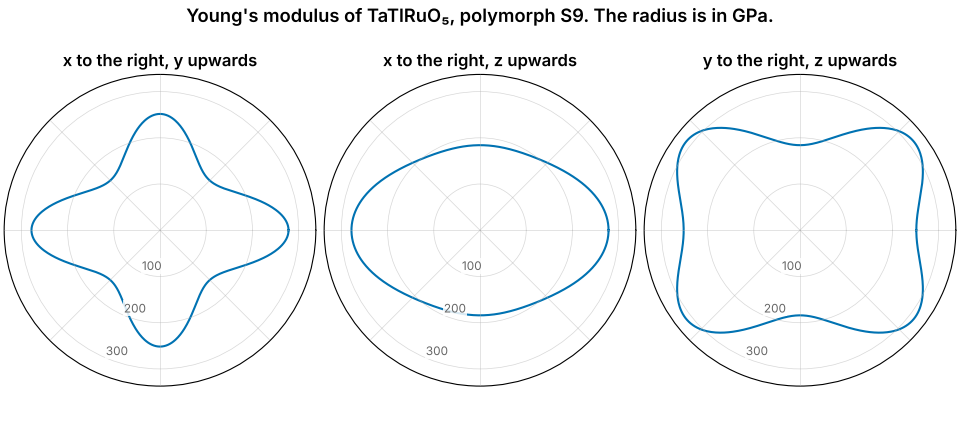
Young's modulus of polymorph S9 along each direction in the three Cartesian planes. An isotropic solid would give three equal circles. Over all directions, in these planes or not, it runs from 152.2 to 312.2 GPa.

### Sound and the Debye temperature

With the standard atomic masses, the cell's 2265.57 u in 383.13 Å³ make a density ρ of 9.819 g/cm³. In a polycrystal the longitudinal speed is √((K + 4G/3)/ρ) = 5.379 km/s and the transverse √(G/ρ) = 2.957 km/s. With these as v_l and v_t, Debye's mean speed is v = [(2/v_t³ + 1/v_l³)/3]^(−1/3) = 3.296 km/s. Averaging the single crystal's own 1/v³ over directions gives 3.261 km/s instead. With 32 atoms in the cell, Debye's wave number is k_D = (6π² N/V)^(1/3) = 1.7038 per Å, and the Debye temperature is ħ k_D v/k_B = 429 K. It governs the lattice's heat capacity at low temperatures, and ignores the optical branches.

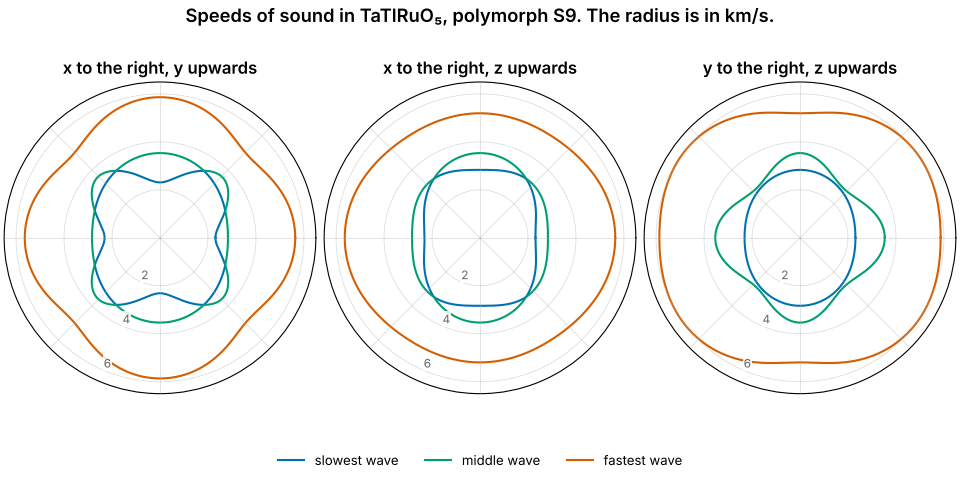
The phase speeds of the three sound waves of polymorph S9 along each direction in the three Cartesian planes. In these planes the slowest falls to 2.31 km/s, and the fastest reaches 6.01 km/s.

For error bars, the working above was repeated on 1,000 tensors. In each, every independent constant was shifted by a Gaussian draw with a standard deviation of 1.11 GPa. The noise in the pressure, 0.82 GPa, was drawn once for all the constants whose indices are both at most 3, and separately for each that has one such index. Half the range that holds the middle 68% of the results gives K = 169.7 ± 0.9 GPa, G = 85.8 ± 0.5 GPa, a Young's modulus of 220.4 ± 1.1 GPa, a Poisson's ratio of 0.284 ± 0.002, a longitudinal speed of 5.38 ± 0.01 km/s, a transverse speed of 2.96 ± 0.01 km/s and a Debye temperature of 429 ± 1 K. These leave out the uncertainty of Hill's mean itself, which the bounds put within ±0.8 GPa for K and ±5.2 GPa for G.

### Films

A film that is held to a substrate has an equal strain e in its plane and no stress on its faces. Its energy per volume is M e², where M is the plane's biaxial modulus, and its strain along the normal is proportional to e. The tensor gives these for the low-index planes:

| plane | biaxial modulus (GPa) | normal strain over e | energy at a misfit of 2% (meV/atom) |
| --- | --- | --- | --- |
| (1 0 0) | 410.2 | -0.51 | 12.3 |
| (0 1 0) | 312.8 | -0.64 | 9.4 |
| (0 0 1) | 278.5 | -0.92 | 8.3 |
| (1 1 0) | 252.2 | -0.94 | 7.5 |
| (1 0 1) | 369.1 | -0.65 | 11.0 |
| (0 1 1) | 318.2 | -0.62 | 9.5 |
| (1 1 1) | 258.5 | -0.91 | 7.7 |

### How far to trust it

These are the constants of a perfect crystal at 0 K without vibrations. Warming usually softens a crystal, and pores soften a polycrystal much more. No error bar here covers the functional's own error.

## Ideal strength of TaTlRuO5, polymorph S9

The ideal strength is the highest stress that a perfect crystal bears before it gives way. A real one fails at its flaws far sooner, but the ideal strength sets the limit, and shows which bonds go first and whether shear or tension is the easier way to fail.

The settings and the unstrained structure are those of the elastic constants: VASP with plane waves up to 600 eV and r²SCAN+rVV10 with a Hubbard U of 2.3 eV on Ru's d shell (fitted to half of HSE06's gap), in a cell of 32 atoms with a 6×3×1 k-mesh. There is no spin–orbit coupling. The spins are in the lowest collinear order that fits this cell. A larger cell may hold a lower one. A load is applied in steps, each to the last one's relaxed cell. One strain is imposed, and the other five and the atoms relax until those stresses match the unstrained cell's, to forces under 10 meV/Å, or 20 after eight points. A relaxation starts from a guess in the open learned potential PET-OMat, where that stays near the start. That guess could break a bond too soon, so where the stress falls by over 3% straight after its highest, the step is done again without it. A load ends once its stress has fallen by about 2% from its highest, or after twelve steps, or at a step that doesn't settle. So only the first peak is found, which may be a slip or a change of structure rather than a fracture. The first pull is across the most widely spaced planes. The shear slides the most widely spaced planes along their shortest repeat, in one sense only. The cell keeps whatever symmetry the load leaves it, so a weaker way of failing that breaks that symmetry, or needs a larger cell, would be missed. The numbers of k-points and of points in the Fourier grids stay as they were, so along a stretch the k-mesh gets finer and the grids coarser.

For each point the listings have VASP's last cycle, its energy in eV and its stress, and then the largest force. The stress is in kbar, in the order xx, yy, zz, xy, yz, zx, and is positive in compression. In the tables it is multiplied by −0.1 and resolved on the load. It is the true stress, and the strain is the engineering one. Normal stresses first have the finite basis's offset taken off, which is 0.393 GPa, with tension positive, times the unstrained volume over the cell's own. The unstrained cell keeps a stress of -0.054 -0.039 -0.048 0.000 0.000 0.000 GPa, with tension positive and in the order xx, yy, zz, yz, xz, xy. Indices are the conventional cell's, and Cartesian directions refer to the frame that has x along a, y along b and z along c. The unstrained cell's last point was:

```
DAV:   5    -0.682051254566E+03   -0.37056E-07   -0.25189E-07  3096   0.395E-03
   1 F= -.68205125E+03 E0= -.68205125E+03  d E =-.573294-113  mag=     0.0000
  in kB      -3.39189    -3.53377    -3.44861    -0.00000     0.00000     0.00000
```

Gaps are followed on the k-mesh alone, whose points are in the calculated cell's reciprocal vectors, so the true one may be smaller.

The levels, in eV, are:

```
on the mesh  k = 0.0000 0.3333 0.0000  spin 1  highest filled 5.9786  lowest empty 7.6631
on the mesh  k = 0.5000 0.0000 0.0000  spin 1  highest filled 5.7810  lowest empty 6.9692
```

The gap is 6.9692 − 5.9786 = 0.9906 eV.

### The pull along [0 0 1]

In Cartesian axes the pull is along (0.00, 0.00, 1.00). Each step adds a strain of 4% to the last cell. At step 3 the stress fell when the relaxation started from the guess, so that run is set aside, and from that step on the listings are of runs without one.

Step 1:

```
point 1
DAV:  24    -0.681706720265E+03   -0.90969E-06   -0.55112E-06  4264   0.104E-02
   1 F= -.68170672E+03 E0= -.68170672E+03  d E =-.291101E-94  mag=    -0.0000
  in kB      -4.79064     5.82907   -65.39610     0.00000     0.00000     0.00000
  largest force 158.7 meV/Å
point 2
DAV:  16    -0.681720448557E+03   -0.14869E-05   -0.14306E-05  4448   0.120E-02
   1 F= -.68172045E+03 E0= -.68172045E+03  d E =-.107523E-62  mag=    -0.0000
  in kB      -4.59869    -5.27380   -72.11059     0.00000     0.00000     0.00000
  largest force 69.3 meV/Å
point 3
DAV:  11    -0.681723303620E+03   -0.10055E-05   -0.39623E-06  4328   0.899E-03
   1 F= -.68172330E+03 E0= -.68172330E+03  d E =-.197831E-57  mag=     0.0000
  in kB      -2.46426    -4.40814   -71.40044    -0.00000     0.00000     0.00000
  largest force 16.2 meV/Å
point 4
DAV:  10    -0.681723504130E+03    0.19718E-08   -0.10928E-06  3592   0.949E-03
   1 F= -.68172350E+03 E0= -.68172350E+03  d E =-.849682E-53  mag=     0.0000
  in kB      -3.81225    -2.87500   -70.73945    -0.00000     0.00000     0.00000
  largest force 10.2 meV/Å
point 5
DAV:   9    -0.681723529679E+03   -0.11022E-06   -0.18317E-06  3648   0.906E-03
   1 F= -.68172353E+03 E0= -.68172353E+03  d E =-.335258E-49  mag=    -0.0000
  in kB      -3.47272    -3.33458   -70.97635     0.00000     0.00000     0.00000
  largest force 8.6 meV/Å
```

The last point's cell, positions and forces are:

```
  volume of cell :      389.49
      direct lattice vectors                 reciprocal lattice vectors
     0.000000000 -3.141831328  0.000000000    -0.000000000 -0.318285705 -0.000000000
    -7.193813812  0.000000000  0.000000000    -0.139008324 -0.000000000 -0.000000000
     0.000000000  0.000000000-17.232711800    -0.000000000 -0.000000000 -0.058029172

 POSITION                                       TOTAL-FORCE (eV/Angst)
 -----------------------------------------------------------------------------------
     -6.49148     -2.35637     -7.88470        -0.000081      0.000000     -0.000322
     -2.89458     -2.35637     -0.73165        -0.000081      0.000000      0.000322
     -1.89947     -0.78546     -5.46345         0.001510      0.000000      0.000351
     -2.86300     -0.78546     -2.95907         0.003421      0.000000     -0.001174
     -0.57525     -2.35637     -3.62209         0.002126      0.000000     -0.001789
     -4.29924     -0.78546    -16.50106         0.000081      0.000000     -0.000322
     -5.28392     -2.35637     -1.24499         0.001480     -0.000000     -0.001020
     -6.45991     -0.78546     -5.65729         0.003421     -0.000000      0.001174
     -5.49638     -0.78546     -3.15290         0.001510      0.000000     -0.000351
     -4.17215     -2.35637     -4.99427         0.002126      0.000000      0.001789
     -1.90990     -0.78546    -15.98773        -0.001480      0.000000      0.001020
     -5.50680     -0.78546     -9.86134        -0.001480      0.000000     -0.001020
     -4.33081     -2.35637    -14.27364        -0.003421     -0.000000      0.001174
     -5.29434     -2.35637    -11.76926        -0.001510     -0.000000     -0.000351
     -3.02166     -0.78546    -12.23844        -0.002126      0.000000     -0.001789
     -1.68701     -2.35637     -7.37137         0.001480     -0.000000      0.001020
     -0.70233     -0.78546     -9.34801         0.000081      0.000000      0.000322
     -1.69744     -2.35637    -14.07981        -0.001510     -0.000000      0.000351
     -0.73391     -2.35637    -11.57542        -0.003421     -0.000000     -0.001174
     -6.61857     -0.78546    -13.61063        -0.002126     -0.000000      0.001789
     -2.37362     -2.35637     -4.28465         0.007619      0.000000      0.004056
     -5.97053     -2.35637     -4.33170         0.007619      0.000000     -0.004056
     -4.82019     -0.78546    -12.94806        -0.007619      0.000000     -0.004056
     -1.22329     -0.78546    -12.90101        -0.007619      0.000000      0.004056
     -0.56013     -0.78546     -7.17406         0.000764     -0.000000     -0.000299
     -4.15704     -0.78546     -1.44229         0.000764     -0.000000      0.000299
     -3.03678     -2.35637    -15.79042        -0.000764      0.000000     -0.000299
     -6.63368     -2.35637    -10.05865        -0.000764      0.000000      0.000299
     -0.57628     -0.78546     -1.49388         0.002360      0.000000     -0.000300
     -4.17319     -0.78546     -7.12248         0.002360      0.000000      0.000300
     -3.02062     -2.35637    -10.11024        -0.002360     -0.000000     -0.000300
     -6.61753     -2.35637    -15.73883        -0.002360     -0.000000      0.000300
 -----------------------------------------------------------------------------------
    total drift:                               -0.000000      0.000000      0.000000
```

The levels, in eV, are:

```
on the mesh  k = 0.5000 0.3333 0.0000  spin 1  highest filled 5.7696  lowest empty 7.1182
on the mesh  k = 0.5000 0.0000 0.0000  spin 1  highest filled 5.6052  lowest empty 6.8001
```

The gap is 6.8001 − 5.7696 = 1.0305 eV.

Step 2:

```
point 1
DAV:  23    -0.680790945344E+03   -0.28438E-06   -0.11229E-06  4160   0.954E-03
   1 F= -.68079095E+03 E0= -.68079095E+03  d E =-.206250E-16  mag=     0.0000
  in kB      -8.20340    12.42051  -114.17871    -0.00000     0.00000     0.00000
  largest force 190.2 meV/Å
point 2
DAV:  13    -0.680811966255E+03   -0.80566E-06   -0.34782E-06  4344   0.120E-02
   1 F= -.68081197E+03 E0= -.68081197E+03  d E =-.428957E-35  mag=     0.0000
  in kB      -1.78488   -10.56983  -120.37023     0.00000     0.00000     0.00000
  largest force 110.2 meV/Å
point 3
DAV:  11    -0.680818186967E+03   -0.13208E-05   -0.32693E-06  4696   0.107E-02
   1 F= -.68081819E+03 E0= -.68081819E+03  d E =-.557536E-33  mag=     0.0000
  in kB      -3.19314    -3.34603  -119.76653     0.00000     0.00000     0.00000
  largest force 30.7 meV/Å
point 4
DAV:  10    -0.680818319794E+03    0.14828E-07   -0.10203E-06  3552   0.104E-02
   1 F= -.68081832E+03 E0= -.68081832E+03  d E =-.196272E-31  mag=     0.0000
  in kB      -3.34492    -3.43104  -119.23423    -0.00000     0.00000     0.00000
  largest force 12.4 meV/Å
point 5
DAV:   8    -0.680818329283E+03   -0.72527E-06   -0.11026E-06  3612   0.954E-03
   1 F= -.68081833E+03 E0= -.68081833E+03  d E =-.258897E-29  mag=    -0.0000
  in kB      -3.24692    -3.33950  -119.31472    -0.00000     0.00000     0.00000
  largest force 4.5 meV/Å
```

The last point's cell, positions and forces are:

```
  volume of cell :      397.51
      direct lattice vectors                 reciprocal lattice vectors
     0.000000000 -3.096587348  0.000000000    -0.000000000 -0.322936151 -0.000000000
    -7.162714305  0.000000000  0.000000000    -0.139611879 -0.000000000 -0.000000000
     0.000000000  0.000000000-17.922020300    -0.000000000 -0.000000000 -0.055797281

 POSITION                                       TOTAL-FORCE (eV/Angst)
 -----------------------------------------------------------------------------------
     -6.45298     -2.32244     -8.21263        -0.000060     -0.000000     -0.000924
     -2.87163     -2.32244     -0.74838        -0.000060      0.000000      0.000924
     -1.90157     -0.77415     -5.66157         0.001112      0.000000     -0.001182
     -2.86549     -0.77415     -3.05685         0.000857     -0.000000      0.000445
     -0.57935     -2.32244     -3.78142         0.000265      0.000000     -0.000903
     -4.29109     -0.77415    -17.17364         0.000060     -0.000000     -0.000924
     -5.24974     -2.32244     -1.33312         0.001441     -0.000000     -0.000874
     -6.44685     -0.77415     -5.90416         0.000857     -0.000000     -0.000445
     -5.48293     -0.77415     -3.29944         0.001112     -0.000000      0.001182
     -4.16071     -2.32244     -5.17959         0.000265     -0.000000      0.000903
     -1.91297     -0.77415    -16.58890        -0.001441     -0.000000      0.000874
     -5.49433     -0.77415    -10.29413        -0.001441      0.000000     -0.000874
     -4.29722     -2.32244    -14.86517        -0.000857      0.000000     -0.000445
     -5.26115     -2.32244    -12.26045        -0.001112      0.000000      0.001182
     -3.00201     -0.77415    -12.74243        -0.000265     -0.000000     -0.000903
     -1.66838     -2.32244     -7.62789         0.001441     -0.000000      0.000874
     -0.70973     -0.77415     -9.70939         0.000060      0.000000      0.000924
     -1.67979     -2.32244    -14.62258        -0.001112      0.000000     -0.001182
     -0.71587     -2.32244    -12.01786        -0.000857      0.000000      0.000445
     -6.58337     -0.77415    -14.14060        -0.000265      0.000000      0.000903
     -2.36320     -2.32244     -4.46335         0.004067      0.000000      0.002027
     -5.94456     -2.32244     -4.49766         0.004067     -0.000000     -0.002027
     -4.79951     -0.77415    -13.45867        -0.004067     -0.000000     -0.002027
     -1.21816     -0.77415    -13.42436        -0.004067     -0.000000      0.002027
     -0.50722     -0.77415     -7.45062         0.002254     -0.000000      0.000882
     -4.08857     -0.77415     -1.51039         0.002254     -0.000000     -0.000882
     -3.07414     -2.32244    -16.41163        -0.002254      0.000000      0.000882
     -6.65550     -2.32244    -10.47140        -0.002254     -0.000000     -0.000882
     -0.53899     -0.77415     -1.60077        -0.000586      0.000000     -0.000049
     -4.12035     -0.77415     -7.36024        -0.000586     -0.000000      0.000049
     -3.04237     -2.32244    -10.56178         0.000586      0.000000     -0.000049
     -6.62373     -2.32244    -16.32125         0.000586     -0.000000      0.000049
 -----------------------------------------------------------------------------------
    total drift:                                0.000000     -0.000000     -0.000000
```

The levels, in eV, are:

```
on the mesh  k = 0.5000 0.3333 0.0000  spin 1  highest filled 5.5544  lowest empty 6.9333
on the mesh  k = 0.5000 0.0000 0.0000  spin 1  highest filled 5.3822  lowest empty 6.5958
```

The gap is 6.5958 − 5.5544 = 1.0414 eV.

Step 3:

```
point 1
DAV:  26    -0.679187135777E+03    0.23317E-06   -0.43277E-06  5048   0.115E-02
   1 F= -.67918714E+03 E0= -.67918714E+03  d E =-.825789E-67  mag=     0.0000
  in kB     -41.35679   -53.37000  -212.66870     0.00000     0.00000     0.00000
  largest force 1065.3 meV/Å
point 2
DAV:  17    -0.679339584926E+03   -0.12363E-05   -0.48846E-06  4128   0.920E-03
   1 F= -.67933958E+03 E0= -.67933958E+03  d E =-.167882E-42  mag=    -0.0000
  in kB      10.59140     4.09125   -69.37604    -0.00000     0.00000     0.00000
  largest force 1366.7 meV/Å
point 3
DAV:  19    -0.679377576591E+03   -0.12039E-05   -0.72611E-06  4120   0.866E-03
   1 F= -.67937758E+03 E0= -.67937758E+03  d E =-.243067E-63  mag=     0.0000
  in kB     -25.26113   -43.09069  -190.73732     0.00000     0.00000     0.00000
  largest force 622.4 meV/Å
point 4
DAV:  14    -0.679522473134E+03    0.11019E-05   -0.13184E-05  7616   0.216E-02
   1 F= -.67952247E+03 E0= -.67952247E+03  d E =-.748704E-65  mag=     0.0000
  in kB      -7.72071   -22.16974  -157.60287     0.00000     0.00000     0.00000
  largest force 137.8 meV/Å
point 5
DAV:  14    -0.679595149195E+03    0.46538E-06   -0.20108E-06  4048   0.149E-02
   1 F= -.67959515E+03 E0= -.67959515E+03  d E =-.217388E-63  mag=     0.0000
  in kB      -2.38707    -2.11444  -124.55619     0.00000     0.00000     0.00000
  largest force 144.7 meV/Å
point 6
DAV:  17    -0.679612451301E+03   -0.25881E-06   -0.33761E-06  3936   0.102E-02
   1 F= -.67961245E+03 E0= -.67961245E+03  d E =-.731299E-77  mag=    -0.0000
  in kB       2.27504    -2.38931  -115.00965    -0.00000     0.00000     0.00000
  largest force 110.6 meV/Å
point 7
DAV:  14    -0.679612618421E+03   -0.38213E-06   -0.26964E-06  4032   0.112E-02
   1 F= -.67961262E+03 E0= -.67961262E+03  d E =-.234025E-42  mag=    -0.0000
  in kB      -0.24552     5.19318  -113.00499     0.00000     0.00000     0.00000
  largest force 200.0 meV/Å
point 8
DAV:  12    -0.679621393602E+03   -0.60150E-06   -0.71944E-06  5480   0.192E-02
   1 F= -.67962139E+03 E0= -.67962139E+03  d E =-.681319E-86  mag=    -0.0000
  in kB      -3.70735    -3.08323   -93.58439     0.00000     0.00000     0.00000
  largest force 151.9 meV/Å
point 9
DAV:  18    -0.679626374483E+03   -0.35702E-06   -0.97996E-07  3888   0.662E-03
   1 F= -.67962637E+03 E0= -.67962637E+03  d E =-.854413E-67  mag=    -0.0000
  in kB      -3.33534    -7.98454  -106.93598     0.00000     0.00000     0.00000
  largest force 103.1 meV/Å
point 10
DAV:  11    -0.679628953751E+03   -0.77936E-06   -0.49112E-06  4128   0.913E-03
   1 F= -.67962895E+03 E0= -.67962895E+03  d E =-.720694E-61  mag=     0.0000
  in kB      -3.28491    -1.44351  -105.89253     0.00000     0.00000     0.00000
  largest force 44.1 meV/Å
point 11
DAV:  10    -0.679630515848E+03   -0.67970E-06   -0.32931E-06  4704   0.122E-02
   1 F= -.67963052E+03 E0= -.67963052E+03  d E =-.780428E-66  mag=     0.0000
  in kB      -3.01963    -2.90655  -103.66642     0.00000     0.00000     0.00000
  largest force 11.4 meV/Å
```

The last point's cell, positions and forces are:

```
  volume of cell :      413.11
      direct lattice vectors                 reciprocal lattice vectors
     0.000000000 -3.069995049  0.000000000    -0.000000000 -0.325733424 -0.000000000
    -7.219566989  0.000000000  0.000000000    -0.138512462 -0.000000000 -0.000000000
     0.000000000  0.000000000-18.638901100    -0.000000000 -0.000000000 -0.053651232

 POSITION                                       TOTAL-FORCE (eV/Angst)
 -----------------------------------------------------------------------------------
     -6.48776     -2.30250     -8.58852        -0.000121      0.000000      0.004026
     -2.87798     -2.30250     -0.73093        -0.000121     -0.000000     -0.004026
     -2.15920     -0.76750     -5.79631        -0.003524      0.000000     -0.003876
     -3.06055     -0.76750     -3.11511        -0.004424      0.000000      0.010471
     -0.77590     -2.30250     -3.98096        -0.002561      0.000000      0.002453
     -4.34159     -0.76750    -17.90797         0.000121      0.000000      0.004026
     -5.25893     -2.30250     -1.45979        -0.003908      0.000000     -0.001039
     -6.67033     -0.76750     -6.20434        -0.004424     -0.000000     -0.010471
     -5.76898     -0.76750     -3.52314        -0.003524      0.000000      0.003876
     -4.38568     -2.30250     -5.33849        -0.002561     -0.000000     -0.002453
     -1.96064     -0.76750    -17.17911         0.003908      0.000000      0.001039
     -5.57042     -0.76750    -10.77924         0.003908      0.000000     -0.001039
     -4.15902     -2.30250    -15.52379         0.004424      0.000000     -0.010471
     -5.06037     -2.30250    -12.84259         0.003524      0.000000      0.003876
     -2.83389     -0.76750    -13.30041         0.002561      0.000000      0.002453
     -1.64915     -2.30250     -7.85966        -0.003908     -0.000000      0.001039
     -0.73180     -0.76750    -10.05038         0.000121     -0.000000     -0.004026
     -1.45059     -2.30250    -15.11576         0.003524     -0.000000     -0.003876
     -0.54924     -2.30250    -12.43456         0.004424     -0.000000      0.010471
     -6.44367     -0.76750    -14.65794         0.002561     -0.000000     -0.002453
     -2.57849     -2.30250     -4.61098         0.006361      0.000000     -0.004152
     -6.18827     -2.30250     -4.70848         0.006361     -0.000000      0.004152
     -4.64108     -0.76750    -14.02793        -0.006361      0.000000      0.004152
     -1.03130     -0.76750    -13.93043        -0.006361     -0.000000     -0.004152
     -0.46520     -0.76750     -7.82098         0.007998      0.000000      0.003406
     -4.07498     -0.76750     -1.49847         0.007998      0.000000     -0.003406
     -3.14459     -2.30250    -17.14043        -0.007998      0.000000      0.003406
     -6.75437     -2.30250    -10.81792        -0.007998     -0.000000     -0.003406
     -0.50572     -0.76750     -1.80441         0.002954     -0.000000     -0.003772
     -4.11550     -0.76750     -7.51504         0.002954     -0.000000      0.003772
     -3.10406     -2.30250    -11.12386        -0.002954     -0.000000     -0.003772
     -6.71385     -2.30250    -16.83449        -0.002954      0.000000      0.003772
 -----------------------------------------------------------------------------------
    total drift:                               -0.000000      0.000000     -0.000000
```

The levels, in eV, are:

```
on the mesh  k = 0.5000 0.3333 0.0000  spin 1  highest filled 5.2726  lowest empty 6.6297
on the mesh  k = 0.5000 0.0000 0.0000  spin 1  highest filled 5.1072  lowest empty 6.3210
```

The gap is 6.3210 − 5.2726 = 1.0484 eV.

The table follows the longest of each kind of bond that the unstrained crystal has, which are the contacts within 1.2 times an atom's nearest distance and under 1 Å longer than the sum of the covalent radii, or else under 1.1 times that sum, counting only a cation's distances to anions. Together, the steps are:

| strain (%) | stress (GPa) | energy (meV/atom) | volume (Å³/atom) | space group | gap on the mesh (eV) | cell's moment (μB) | largest atom's moment (μB) | longest Ru–O (Å) | longest Ta–O (Å) | longest Tl–O (Å) |
| --- | --- | --- | --- | --- | --- | --- | --- | --- | --- | --- |
| 0.00 | -0.048 | 0.00 | 11.973 | Pnma | 0.991 | 0.00 | 1.07 | 2.084 | 2.160 | 3.000 |
| 4.00 | 6.711 | 10.24 | 12.172 | Pnma | 1.030 | 0.00 | 1.07 | 2.113 | 2.179 | 3.046 |
| 8.16 | 11.553 | 38.53 | 12.422 | Pnma | 1.041 | 0.00 | 1.06 | 2.151 | 2.268 | 3.240 |
| 12.49 | 10.002 | 75.65 | 12.910 | Pnma | 1.048 | 0.00 | 1.07 | 2.197 | 2.640 | 3.574 |

In the relaxed steps the other five stresses stay within 0.034 GPa of the unstrained cell's. The first step's rise in stress over its strain is 169.0 GPa, where the elastic tensor, calculated separately, gives 184.1 for a very small one. The work of a step is the mean of stress times volume at its two ends, times its logarithmic strain, summed over the components. Up to step 2 that comes to 37.6 meV per atom, against a rise in energy of 38.5.

The highest stress is 11.55 GPa, at step 2, so the peak lies at a strain between 4.0 and 12.5%. If the curve bends downwards, no step rises by more than the one before it, so the peak is at most 2 × 11.553 − 6.711 = 16.39 GPa. The strength is then 11.55 to 16.39 GPa. At step 3 the bond that has stretched most in proportion, which need not be the longest, is Ta–O, from 2.12 Å at rest to 2.64.

### The shear on (0 0 1) along [0 −1 0]

In Cartesian axes the plane's normal is (0.00, 0.00, 1.00), and the side that it faces slides along (0.00, -1.00, 0.00). Each step adds a strain of 5.3% to the last cell. Step 4, where the stress falls, started without a guess.

Step 1:

```
point 1
DAV:  24    -0.681640462436E+03   -0.12312E-05   -0.84101E-06  5992   0.164E-02
   1 F= -.68164046E+03 E0= -.68164046E+03  d E =-.740421-105  mag=    -0.0000
  in kB      -3.60419    -2.85410    -3.48315     0.00000    64.79393     0.00000
  largest force 91.5 meV/Å
point 2
DAV:  10    -0.681646794324E+03   -0.29198E-06   -0.81383E-06  5920   0.218E-02
   1 F= -.68164679E+03 E0= -.68164679E+03  d E =-.197547E-20  mag=     0.0000
  in kB      -3.61730    -3.25755    -2.86371     0.00000    61.83539     0.00000
  largest force 17.4 meV/Å
point 3
DAV:   7    -0.681646987823E+03    0.11981E-05   -0.31629E-06  4424   0.112E-02
   1 F= -.68164699E+03 E0= -.68164699E+03  d E =-.572253-111  mag=     0.0000
  in kB      -3.59421    -3.77467    -3.72755     0.00000    61.35859     0.00000
  largest force 5.1 meV/Å
```

The last point's cell, positions and forces are:

```
  volume of cell :      384.61
      direct lattice vectors                 reciprocal lattice vectors
    -0.000000000 -3.192251524  0.000000000    -0.000000000 -0.313258524 -0.016649339
    -7.244058486  0.000000000  0.000000000    -0.138044164  0.000000000  0.000000000
     0.000000000  0.883963039-16.631828647    -0.000000000  0.000000000 -0.060125680

 POSITION                                       TOTAL-FORCE (eV/Angst)
 -----------------------------------------------------------------------------------
     -6.54483     -1.95709     -7.60156         0.001972     -0.000552     -0.000450
     -2.92280     -2.38931     -0.71436         0.001972      0.000552      0.000450
     -1.94973     -0.55635     -5.28010        -0.000644     -0.000648      0.002937
     -2.90405     -0.61383     -2.87384         0.001502     -0.000332     -0.002722
     -0.61090     -2.17810     -3.49524        -0.000225     -0.000085      0.005121
     -4.32126      0.08102    -15.91747        -0.001972     -0.000552     -0.000450
     -5.32293     -2.27303     -1.18556        -0.000855      0.000797      0.000272
     -6.52607     -0.54032     -5.44207         0.001502      0.000332      0.002722
     -5.57176     -0.59779     -3.03581        -0.000644      0.000648     -0.002937
     -4.23293     -2.16830     -4.82068        -0.000225      0.000085     -0.005121
     -1.92113     -0.03526    -15.44627         0.000855     -0.000797     -0.000272
     -5.54316     -0.23493     -9.50148         0.000855      0.000797      0.000272
     -4.34001     -1.69446    -13.75799        -0.001502      0.000332      0.002722
     -5.29432     -1.75194    -11.35173         0.000644      0.000648     -0.002937
     -3.01113     -0.13999    -11.81115         0.000225     -0.000085      0.005121
     -1.70090     -2.07336     -7.13035        -0.000855     -0.000797     -0.000272
     -0.69923     -0.35120     -9.03027        -0.001972      0.000552      0.000450
     -1.67229     -1.71049    -13.59601         0.000644     -0.000648      0.002937
     -0.71798     -1.76797    -11.18976        -0.001502     -0.000332     -0.002722
     -6.63316     -0.13019    -13.13659         0.000225      0.000085     -0.005121
     -2.42682     -2.17675     -4.13171        -0.001939     -0.000489      0.000544
     -6.04885     -2.16965     -4.18420        -0.001939      0.000489     -0.000544
     -4.81723     -0.13154    -12.50012         0.001939      0.000489     -0.000544
     -1.19521     -0.13864    -12.44762         0.001939     -0.000489      0.000544
     -0.61175     -0.48821     -6.92936        -0.001130     -0.003785      0.000483
     -4.23378     -0.66593     -1.38655        -0.001130      0.003785     -0.000483
     -3.01028     -1.64236    -15.24528         0.001130     -0.003785      0.000483
     -6.63231     -1.82008     -9.70247         0.001130      0.003785     -0.000483
     -0.61475     -0.65079     -1.42154         0.000233     -0.001499      0.000276
     -4.23678     -0.50336     -6.89438         0.000233      0.001499     -0.000276
     -3.00728     -1.80493     -9.73745        -0.000233     -0.001499      0.000276
     -6.62931     -1.65750    -15.21029        -0.000233      0.001499     -0.000276
 -----------------------------------------------------------------------------------
    total drift:                               -0.000000     -0.000000      0.000000
```

The levels, in eV, are:

```
on the mesh  k = 0.5000 0.3333 0.0000  spin 1  highest filled 5.9550  lowest empty 7.2190
on the mesh  k = 0.5000 0.0000 0.0000  spin 1  highest filled 5.7877  lowest empty 6.9303
```

The gap is 6.9303 − 5.9550 = 0.9753 eV.

Step 2:

```
point 1
DAV:  25    -0.680595639231E+03    0.11118E-05   -0.17077E-06  4352   0.973E-03
   1 F= -.68059564E+03 E0= -.68059564E+03  d E =-.262816E-21  mag=     0.0000
  in kB      -5.58810    -2.85285    -0.91150     0.00000    96.68606     0.00000
  largest force 133.5 meV/Å
point 2
DAV:  11    -0.680604618604E+03    0.20659E-06   -0.20071E-06  4368   0.984E-03
   1 F= -.68060462E+03 E0= -.68060462E+03  d E =-.182084E-97  mag=    -0.0000
  in kB      -3.21407    -3.02174    -3.31257     0.00000    90.93762     0.00000
  largest force 23.1 meV/Å
point 3
DAV:   7    -0.680604770717E+03   -0.66252E-06   -0.62495E-06  5792   0.137E-02
   1 F= -.68060477E+03 E0= -.68060477E+03  d E =-.262048E-71  mag=     0.0000
  in kB      -2.95742    -3.26535    -3.09053     0.00000    91.75660     0.00000
  largest force 4.7 meV/Å
```

The last point's cell, positions and forces are:

```
  volume of cell :      391.46
      direct lattice vectors                 reciprocal lattice vectors
     0.000000000 -3.225928424  0.000000000    -0.000000000 -0.309988279 -0.033125960
    -7.245758906  0.000000000  0.000000000    -0.138011768  0.000000000  0.000000000
    -0.000000000  1.789677111-16.747557522    -0.000000000 -0.000000000 -0.059710199

 POSITION                                       TOTAL-FORCE (eV/Angst)
 -----------------------------------------------------------------------------------
     -6.51974     -1.48754     -7.71894         0.001137     -0.001510      0.001248
     -2.89686     -2.45651     -0.65484         0.001137      0.001510     -0.001248
     -2.01176     -0.33509     -5.29655        -0.000971      0.000600      0.001102
     -2.95592     -0.42489     -2.90230         0.000066     -0.000719     -0.001366
     -0.66660     -1.98459     -3.52159        -0.000511      0.000173     -0.000891
     -4.34890      1.02026    -16.09272        -0.001137     -0.001510      0.001248
     -5.32107     -2.11496     -1.23944         0.001696     -0.002306     -0.000999
     -6.57880     -0.29323     -5.47148         0.000066      0.000719      0.001366
     -5.63464     -0.38303     -3.07723        -0.000971     -0.000600     -0.001102
     -4.28947     -1.95946     -4.85219        -0.000511     -0.000173      0.000891
     -1.92469      0.67871    -15.50811        -0.001696      0.002306      0.000999
     -5.54757      0.39284     -9.61322        -0.001696     -0.002306     -0.000999
     -4.28984     -1.01136    -13.84526        -0.000066      0.000719      0.001366
     -5.23400     -1.10116    -11.45101         0.000971     -0.000600     -0.001102
     -2.95628      0.52321    -11.89537         0.000511      0.000173     -0.000891
     -1.69819     -1.82909     -7.13433         0.001696      0.002306      0.000999
     -0.72602      0.05129     -9.02862        -0.001137      0.001510     -0.001248
     -1.61112     -1.05322    -13.67033         0.000971      0.000600      0.001102
     -0.66696     -1.14302    -11.27607        -0.000066     -0.000719     -0.001366
     -6.57916      0.54834    -13.22596         0.000511     -0.000173      0.000891
     -2.48390     -1.98380     -4.15962        -0.001257     -0.000039     -0.000699
     -6.10678     -1.96025     -4.21416        -0.001257      0.000039      0.000699
     -4.76186      0.54755    -12.58794         0.001257      0.000039      0.000699
     -1.13898      0.52400    -12.53340         0.001257     -0.000039     -0.000699
     -0.65230     -0.25281     -6.96408        -0.004491     -0.001032      0.001069
     -4.27518     -0.46531     -1.40970        -0.004491      0.001032     -0.001069
     -2.97058     -0.97094    -15.33786         0.004491     -0.001032      0.001069
     -6.59346     -1.18344     -9.78348         0.004491      0.001032     -0.001069
     -0.64278     -0.50493     -1.45480        -0.001313      0.002519      0.001812
     -4.26566     -0.21320     -6.91898        -0.001313     -0.002519     -0.001812
     -2.98010     -1.22305     -9.82858         0.001313      0.002519      0.001812
     -6.60298     -0.93132    -15.29276         0.001313     -0.002519     -0.001812
 -----------------------------------------------------------------------------------
    total drift:                                0.000000      0.000000     -0.000000
```

The levels, in eV, are:

```
on the mesh  k = 0.5000 0.3333 0.0000  spin 1  highest filled 5.8370  lowest empty 7.0420
on the mesh  k = 0.5000 0.0000 0.0000  spin 1  highest filled 5.6756  lowest empty 6.7444
```

The gap is 6.7444 − 5.8370 = 0.9074 eV.

Step 3:

```
point 1
DAV:  25    -0.678916162951E+03   -0.41800E-07   -0.37984E-06  4736   0.127E-02
   1 F= -.67891616E+03 E0= -.67891616E+03  d E =-.585707E-16  mag=    -0.0000
  in kB       3.64996     5.91975    29.56507     0.00000   167.01902     0.00000
  largest force 578.1 meV/Å
point 2
DAV:  15    -0.679331469572E+03   -0.11317E-05   -0.11402E-05  6016   0.195E-02
   1 F= -.67933147E+03 E0= -.67933147E+03  d E =-.786891E-67  mag=     0.0000
  in kB       1.18488     4.93692     2.41126     0.00000   107.24950     0.00000
  largest force 181.9 meV/Å
point 3
DAV:  18    -0.679319436002E+03   -0.32407E-06   -0.21207E-06  4320   0.851E-03
   1 F= -.67931944E+03 E0= -.67931944E+03  d E =-.265818E-19  mag=     0.0000
  in kB      -6.11359    -4.74817     4.99004     0.00000    91.22760     0.00000
  largest force 216.5 meV/Å
point 4
DAV:  16    -0.679363441583E+03   -0.11158E-05   -0.14394E-05  4808   0.115E-02
   1 F= -.67936344E+03 E0= -.67936344E+03  d E =-.352048E-37  mag=     0.0000
  in kB      -4.39156    -3.95318    -4.92569     0.00000   100.51724     0.00000
  largest force 98.1 meV/Å
point 5
DAV:  13    -0.679369136193E+03   -0.72976E-06   -0.29609E-06  4000   0.134E-02
   1 F= -.67936914E+03 E0= -.67936914E+03  d E =-.448079E-29  mag=     0.0000
  in kB      -3.51851    -5.83363    -3.51882     0.00000    95.03736     0.00000
  largest force 54.9 meV/Å
point 6
DAV:  11    -0.679370354226E+03   -0.95448E-06   -0.55087E-06  4192   0.135E-02
   1 F= -.67937035E+03 E0= -.67937035E+03  d E =-.794177E-26  mag=     0.0000
  in kB      -3.46200    -2.46789    -2.47064     0.00000    94.19360     0.00000
  largest force 26.8 meV/Å
point 7
DAV:   9    -0.679371713995E+03   -0.61671E-07   -0.52156E-06  4928   0.134E-02
   1 F= -.67937171E+03 E0= -.67937171E+03  d E =-.304491E-30  mag=     0.0000
  in kB      -3.01611    -3.23429    -3.54199     0.00000    95.20294     0.00000
  largest force 17.1 meV/Å
point 8
DAV:   7    -0.679371820704E+03   -0.33404E-07   -0.56734E-06  5304   0.157E-02
   1 F= -.67937182E+03 E0= -.67937182E+03  d E =-.689277E-29  mag=     0.0000
  in kB      -3.50003    -3.62997    -3.48621     0.00000    94.84725     0.00000
  largest force 5.5 meV/Å
```

The last point's cell, positions and forces are:

```
  volume of cell :      403.76
      direct lattice vectors                 reciprocal lattice vectors
     0.000000000 -3.287606627 -0.000000000    -0.000000000 -0.304172644 -0.049161633
    -7.259838747  0.000000000  0.000000000    -0.137744106  0.000000000 -0.000000000
     0.000000000  2.734175602-16.916879503     0.000000000  0.000000000 -0.059112557

 POSITION                                       TOTAL-FORCE (eV/Angst)
 -----------------------------------------------------------------------------------
     -6.45262     -0.95774     -7.88874        -0.000666      0.005358     -0.001056
     -2.82270     -2.60659     -0.56970        -0.000666     -0.005358      0.001056
     -2.06122     -0.11354     -5.30945         0.000388     -0.001744     -0.000468
     -2.98545     -0.21357     -2.94109        -0.001845      0.000095      0.001964
     -0.69992     -1.80252     -3.56522         0.001303      0.000634     -0.000898
     -4.43714      2.05315    -16.34718         0.000666      0.005358     -0.001056
     -5.27595     -1.92923     -1.35044         0.002876     -0.002107      0.000696
     -6.61537     -0.06315     -5.51735        -0.001845     -0.000095     -0.001964
     -5.69114     -0.16318     -3.14899         0.000388      0.001744      0.000468
     -4.32984     -1.76180     -4.89322         0.001303     -0.000634      0.000898
     -1.98389      1.37580    -15.56644        -0.002876      0.002107     -0.000696
     -5.61381      1.08166     -9.80888        -0.002876     -0.002107      0.000696
     -4.27439     -0.33987    -13.97579         0.001845     -0.000095     -0.001964
     -5.19861     -0.43989    -11.60743        -0.000388      0.001744      0.000468
     -2.93000      1.20837    -12.02366        -0.001303      0.000634     -0.000898
     -1.64603     -1.63509     -7.10800         0.002876      0.002107     -0.000696
     -0.80722      0.40431     -9.02814         0.000666     -0.005358      0.001056
     -1.56870     -0.39025    -13.76789        -0.000388     -0.001744     -0.000468
     -0.64447     -0.49028    -11.39953         0.001845      0.000095      0.001964
     -6.55992      1.24909    -13.35166        -0.001303     -0.000634      0.000898
     -2.52496     -1.79616     -4.19218         0.003679      0.001741     -0.003007
     -6.15488     -1.76816     -4.26626         0.003679     -0.001741      0.003007
     -4.73488      1.24273    -12.72470        -0.003679     -0.001741      0.003007
     -1.10496      1.21473    -12.65062        -0.003679      0.001741     -0.003007
     -0.67172     -0.04248     -7.00823        -0.000201     -0.000340      0.001988
     -4.30164     -0.23423     -1.45020        -0.000201      0.000340     -0.001988
     -2.95820     -0.31920    -15.46667         0.000201     -0.000340      0.001988
     -6.58812     -0.51095     -9.90864         0.000201      0.000340     -0.001988
     -0.62084     -0.32184     -1.52130         0.001078      0.001418     -0.001137
     -4.25076      0.04512     -6.93714         0.001078     -0.001418      0.001137
     -3.00908     -0.59855     -9.97974        -0.001078      0.001418     -0.001137
     -6.63899     -0.23159    -15.39558        -0.001078     -0.001418      0.001137
 -----------------------------------------------------------------------------------
    total drift:                               -0.000000     -0.000000     -0.000000
```

The levels, in eV, are:

```
on the mesh  k = 0.5000 0.3333 0.0000  spin 1  highest filled 5.5887  lowest empty 6.7205
on the mesh  k = 0.5000 0.0000 0.0000  spin 1  highest filled 5.4209  lowest empty 6.4165
```

The gap is 6.4165 − 5.5887 = 0.8278 eV.

Step 4:

```
point 1
DAV:  25    -0.677664052623E+03   -0.21712E-06   -0.41506E-06  4655   0.146E-02
   1 F= -.67766405E+03 E0= -.67766405E+03  d E =-.674015E-51  mag=    -0.0000
  in kB       2.96890     6.19551    31.02828     0.00000   158.83203     0.00000
  largest force 605.6 meV/Å
point 2
DAV:  18    -0.678058959336E+03   -0.59194E-06   -0.15173E-05  6664   0.172E-02
   1 F= -.67805896E+03 E0= -.67805896E+03  d E =-.143931E-37  mag=     0.0000
  in kB       0.19086    -2.17968     0.63597     0.00000    99.24995     0.00000
  largest force 239.8 meV/Å
point 3
DAV:  18    -0.678126345332E+03   -0.64864E-06   -0.13308E-06  3792   0.794E-03
   1 F= -.67812635E+03 E0= -.67812635E+03  d E =-.904837E-34  mag=     0.0000
  in kB     -10.32234    -2.70845    -4.31884     0.00000    89.43769     0.00000
  largest force 195.4 meV/Å
point 4
DAV:  19    -0.678220232480E+03   -0.60371E-06   -0.11217E-05  4200   0.155E-02
   1 F= -.67822023E+03 E0= -.67822023E+03  d E =-.627545E-56  mag=    -0.0000
  in kB     -18.52539   -13.20712   -22.77340     0.00000    79.45428     0.00000
  largest force 430.5 meV/Å
point 5
DAV:  14    -0.678392060990E+03   -0.76868E-06   -0.73299E-06  5720   0.226E-02
   1 F= -.67839206E+03 E0= -.67839206E+03  d E =-.124319E-36  mag=    -0.0000
  in kB     -21.66013   -14.38381   -28.61956     0.00000    60.64862     0.00000
  largest force 752.8 meV/Å
point 6
DAV:  15    -0.678579708609E+03   -0.66043E-06   -0.21720E-06  3944   0.802E-03
   1 F= -.67857971E+03 E0= -.67857971E+03  d E =-.255241E-68  mag=     0.0000
  in kB       5.15504     2.49202    -4.48800     0.00000    34.87587     0.00000
  largest force 535.4 meV/Å
point 7
DAV:  13    -0.678745453346E+03   -0.82277E-06   -0.14732E-05  7240   0.179E-02
   1 F= -.67874545E+03 E0= -.67874545E+03  d E =-.811655E-37  mag=     0.0000
  in kB     -17.32804    -2.17376   -17.74489     0.00000    18.39084     0.00000
  largest force 1046.5 meV/Å
point 8
DAV:  19    -0.678404864502E+03   -0.81996E-06   -0.67090E-06  4248   0.105E-02
   1 F= -.67840486E+03 E0= -.67840486E+03  d E =-.897458E-13  mag=    -0.0000
  in kB      -7.15445    -8.68043     1.87534     0.00000    19.44287     0.00000
  largest force 947.8 meV/Å
point 9
DAV:  18    -0.678916955129E+03   -0.46858E-06   -0.82725E-06  4168   0.115E-02
   1 F= -.67891696E+03 E0= -.67891696E+03  d E =-.427303E-16  mag=    -0.0000
  in kB      -4.79467    -8.51415    -5.44070     0.00000    16.94459     0.00000
  largest force 335.6 meV/Å
point 10
DAV:  14    -0.678998270444E+03   -0.78153E-06   -0.25916E-06  3936   0.134E-02
   1 F= -.67899827E+03 E0= -.67899827E+03  d E =-.516830E-18  mag=    -0.0000
  in kB      -4.79391    -5.09800    -3.64925     0.00000     6.43220     0.00000
  largest force 171.0 meV/Å
point 11
DAV:  12    -0.679036850955E+03   -0.43330E-06   -0.10536E-05  6759   0.271E-02
   1 F= -.67903685E+03 E0= -.67903685E+03  d E =-.133225E-11  mag=     0.0000
  in kB     -10.97626    -5.26490    -7.41354     0.00000    -8.56089     0.00000
  largest force 312.0 meV/Å
point 12
DAV:  11    -0.679048799554E+03   -0.53830E-06   -0.40469E-06  4712   0.119E-02
   1 F= -.67904880E+03 E0= -.67904880E+03  d E =-.463895E-55  mag=     0.0000
  in kB      -1.10217    -4.47604     0.52119     0.00000   -12.38893     0.00000
  largest force 193.1 meV/Å
point 13
DAV:  11    -0.679055844182E+03   -0.54680E-06   -0.34308E-06  4416   0.107E-02
   1 F= -.67905584E+03 E0= -.67905584E+03  d E =-.801872E-12  mag=     0.0000
  in kB      -1.70202    -2.59147    -2.84975     0.00000    -9.61112     0.00000
  largest force 79.8 meV/Å
point 14
DAV:  10    -0.679056520407E+03   -0.10274E-06   -0.24527E-06  4224   0.141E-02
   1 F= -.67905652E+03 E0= -.67905652E+03  d E =-.269132E-55  mag=    -0.0000
  in kB      -4.58889    -3.52061    -3.70489     0.00000   -11.34617     0.00000
  largest force 91.7 meV/Å
point 15
DAV:  10    -0.679058155965E+03    0.49543E-06   -0.12625E-06  3784   0.112E-02
   1 F= -.67905816E+03 E0= -.67905816E+03  d E =-.255634E-56  mag=     0.0000
  in kB      -3.22578    -3.70438    -2.66962     0.00000   -12.17413     0.00000
  largest force 24.0 meV/Å
point 16
DAV:   9    -0.679058898404E+03   -0.77440E-06   -0.29611E-06  4400   0.144E-02
   1 F= -.67905890E+03 E0= -.67905890E+03  d E =-.446491E-58  mag=     0.0000
  in kB      -2.61644    -2.48831    -2.54478     0.00000   -12.34823     0.00000
  largest force 34.2 meV/Å
point 17
DAV:  10    -0.679060061958E+03    0.41404E-06   -0.18422E-06  4000   0.155E-02
   1 F= -.67906006E+03 E0= -.67906006E+03  d E =-.389882E-62  mag=     0.0000
  in kB      -2.41009    -2.56151    -2.50222     0.00000   -13.70419     0.00000
  largest force 34.0 meV/Å
point 18
DAV:  10    -0.679060669058E+03    0.15718E-05   -0.19323E-06  3840   0.169E-02
   1 F= -.67906067E+03 E0= -.67906067E+03  d E =-.607179E-67  mag=     0.0000
  in kB      -3.05573    -3.07715    -3.27963     0.00000   -14.94327     0.00000
  largest force 9.8 meV/Å
```

The last point's cell, positions and forces are:

```
  volume of cell :      425.43
      direct lattice vectors                 reciprocal lattice vectors
    -0.000000000 -3.417898882  0.000000000    -0.000000000 -0.292577409 -0.064629334
    -7.272947417  0.000000000  0.000000000    -0.137495838  0.000000000  0.000000000
     0.000000000  3.780524999-17.114460885    -0.000000000 -0.000000000 -0.058430120

 POSITION                                       TOTAL-FORCE (eV/Angst)
 -----------------------------------------------------------------------------------
     -6.11864      0.33448     -8.17917        -0.002967      0.004958      0.001017
     -2.48216     -0.15317     -0.37807        -0.002967     -0.004958     -0.001017
     -1.73938      0.11358     -5.31030        -0.001829     -0.001553      0.005781
     -2.60122      0.12918     -2.98880        -0.005285      0.002258      0.007878
     -0.34243     -1.60064     -3.63229        -0.002457      0.001439      0.003588
     -4.79079      0.51579    -16.73640         0.002967      0.004958      0.001017
     -4.75005     -1.63634     -1.57889        -0.002820     -0.002532      0.006268
     -6.23770      0.05213     -5.56843        -0.005285     -0.002258     -0.007878
     -5.37585      0.06773     -3.24694        -0.001829      0.001553     -0.005781
     -3.97890     -1.63594     -4.92494        -0.002457     -0.001439     -0.003588
     -2.52290      1.99896    -15.53557         0.002820      0.002532     -0.006268
     -6.15938      1.96288    -10.13612         0.002820     -0.002532      0.006268
     -4.67172      0.23345    -14.12566         0.005285     -0.002258     -0.007878
     -5.53357      0.24905    -11.80417         0.001829      0.001553     -0.005781
     -3.29405      1.99857    -12.18952         0.002457      0.001439      0.003588
     -1.11357     -1.60025     -6.97834        -0.002820      0.002532     -0.006268
     -1.15431      0.02815     -8.93530         0.002967     -0.004958     -0.001017
     -1.89710      0.29489    -13.86753         0.001829     -0.001553      0.005781
     -1.03525      0.31049    -11.54603         0.005285      0.002258      0.007878
     -6.93052      1.96327    -13.48217         0.002457     -0.001439     -0.003588
     -2.17950     -1.60248     -4.21937         0.000525     -0.003656     -0.003810
     -5.81597     -1.63411     -4.33786         0.000525      0.003656      0.003810
     -5.09345      1.96511    -12.89509        -0.000525      0.003656      0.003810
     -1.45698      1.99673    -12.77660        -0.000525     -0.003656     -0.003810
     -0.34883      0.12167     -7.01593        -0.002567     -0.006308      0.000163
     -3.98530      0.05964     -1.54130        -0.002567      0.006308     -0.000163
     -3.28764      0.30298    -15.57316         0.002567     -0.006308      0.000163
     -6.92412      0.24096    -10.09853         0.002567      0.006308     -0.000163
     -0.24796      0.18559     -1.63315         0.000050      0.001700     -0.009382
     -3.88443     -0.00428     -6.92408         0.000050     -0.001700      0.009382
     -3.38851      0.36690    -10.19038        -0.000050      0.001700     -0.009382
     -7.02499      0.17704    -15.48131        -0.000050     -0.001700      0.009382
 -----------------------------------------------------------------------------------
    total drift:                                0.000000      0.000000     -0.000000
```

The levels, in eV, are:

```
on the mesh  k = 0.5000 0.3333 0.0000  spin 1  highest filled 4.9862  lowest empty 6.1113
on the mesh  k = 0.5000 0.0000 0.0000  spin 1  highest filled 4.8719  lowest empty 5.8234
```

The gap is 5.8234 − 4.9862 = 0.8372 eV.

The table follows the longest of each kind of bond that the unstrained crystal has, which are the contacts within 1.2 times an atom's nearest distance and under 1 Å longer than the sum of the covalent radii, or else under 1.1 times that sum, counting only a cation's distances to anions. Together, the steps are:

| strain (%) | stress (GPa) | energy (meV/atom) | volume (Å³/atom) | space group | gap on the mesh (eV) | cell's moment (μB) | largest atom's moment (μB) | longest Ru–O (Å) | longest Ta–O (Å) | longest Tl–O (Å) |
| --- | --- | --- | --- | --- | --- | --- | --- | --- | --- | --- |
| 0.00 | 0.000 | 0.00 | 11.973 | Pnma | 0.991 | 0.00 | 1.07 | 2.084 | 2.160 | 3.000 |
| 5.33 | 6.136 | 12.63 | 12.019 | P21/c | 0.975 | 0.00 | 1.07 | 2.113 | 2.267 | 3.020 |
| 10.80 | 9.176 | 45.20 | 12.233 | P21/c | 0.907 | 0.00 | 1.08 | 2.141 | 2.537 | 3.087 |
| 16.50 | 9.485 | 83.73 | 12.618 | P21/c | 0.828 | 0.00 | 1.09 | 2.164 | 2.931 | 3.344 |
| 22.82 | -1.494 | 93.46 | 13.295 | P21/c | 0.837 | 0.00 | 1.09 | 2.166 | 4.098 | 4.547 |

In the relaxed steps the other five stresses stay within 0.035 GPa of the unstrained cell's. The first step's rise in stress over its strain is 115.0 GPa, where the elastic tensor, calculated separately, gives 122.5 for a very small one. The work of a step is the mean of stress times volume at its two ends, times its logarithmic strain, summed over the components. Up to step 3 that comes to 81.9 meV per atom, against a rise in energy of 83.7.

The highest stress is 9.48 GPa, at step 3, so the peak lies at a strain between 10.8 and 22.8%. If the curve bends downwards, no step rises by more than the one before it, so the peak is at most 2 × 9.176 − 6.136 = 12.22 GPa. The strength is then 9.48 to 12.22 GPa. At step 4 the bond that has stretched most in proportion, which need not be the longest, is Ta–O, from 2.16 Å at rest to 4.10.

### All the loads

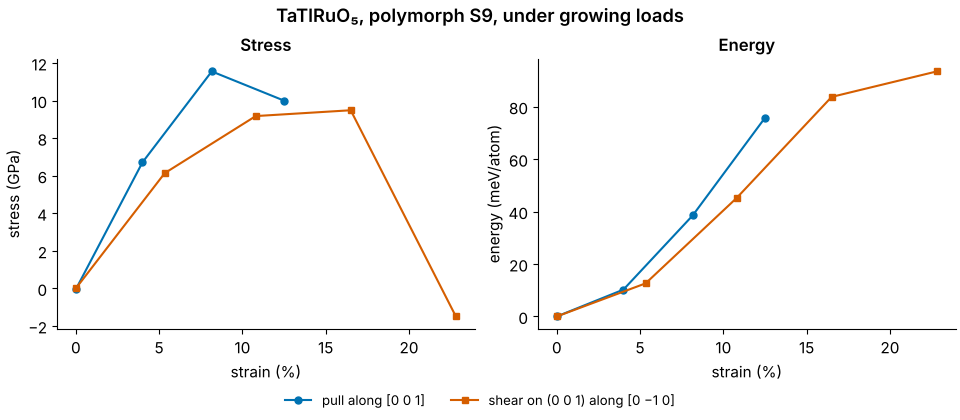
The stress (left) and the energy (right) of polymorph S9 along each load, with the other strains and the atoms relaxed at every step. A curve's peak, which lies near its highest point, is its ideal strength.

In the shear on (0 0 1) along [0 −1 0], step 4 stopped short of the limits, with a force of 10 meV/Å. These strengths are for a perfect crystal at 0 K, with its symmetry kept, and along these loads alone. The weakest direction may be another, and vibrations and flaws would lower them all. Their ranges come from the steps' size alone, and leave out the k-mesh and the functional's error.

## Vibrations at the zone centre, in DFT: polymorph S9 of TaTlRuO5

### The relaxed cell

A calculation with spin can converge on a state that isn't the lowest. With a U, here 3.64 eV on Ru, several fillings of a partly filled shell can each be self-consistent too. So a single point in r²SCAN+rVV10+U came before the relaxation, on a coarse k-mesh and with scf.lower_state_search set to standard. At that setting our DFT code can try other magnetic orders of the same cell and keep a lower one. It doesn't always try any, and no setting proves that a state is the lowest.

That run ended at an energy of -120508.1678 eV, with a net moment of 0.00 μB in its cell. It left the order that it started from, going from parallel moments on 4 Ru to opposed moments (2 Ru up, 2 Ru down). The relaxed cell has a net moment of 0.00 μB, with opposed moments (2 Ru up, 2 Ru down). The table has each atom that was given a starting moment or ended either run with at least 0.3 μB. These moments needn't add up to the cell's.

| Atom | Start (μB) | After the single point (μB) | Relaxed (μB) |
|---|---:|---:|---:|
| Ru1 | 1.04 | -1.09 | -1.10 |
| Ru2 | 1.04 | 1.09 | 1.10 |
| Ru3 | 1.04 | -1.09 | -1.10 |
| Ru4 | 1.04 | 1.09 | 1.10 |

Frequencies are curvatures of the energy at its minimum, and a low one moves a lot with a small error in the structure. So the cell and the atoms were relaxed again with the settings that give the forces: r²SCAN+rVV10 with a Hubbard U of 3.64 eV on Ru in our DFT code, with projector-augmented waves up to 500 eV and a mesh of 9×4×2 k-points through Γ. All the runs here are without spin–orbit coupling. Our DFT code's steps follow, between which the energy can also shift slightly as the basis follows the cell. The aim was forces under 0.004 eV/Å and stresses under 0.01 GPa.

| Step | Energy above the lowest (meV/atom) | Largest force component (eV/Å) | Pressure (GPa) |
| --- | --- | --- | --- |
| 1 | 1.153 | 0.2706 | 0.921 |
| 2 | 0.278 | 0.1498 | 0.620 |
| 3 | 0.086 | 0.0877 | -0.005 |
| 4 | 0.028 | 0.0408 | -0.110 |
| 5 | 0.001 | 0.0068 | -0.005 |
| 6 | 0.000 | 0.0033 | 0.006 |

The volume went from 11.888 to 11.969 Å³ per atom. The total energy at rest is -3765.8813 eV per atom, which compares only with runs of the same build and settings and the same U. The space group is Pnma and the point group mmm. The gap on this mesh is 1.06 eV. The primitive cell that it returned, averaged over that symmetry, has these vectors, as rows in Å. They fix the Cartesian axes x, y and z of every tensor below:

```
  0.0000   -3.1875    0.0000
 -7.2441    0.0000    0.0000
  0.0000    0.0000  -16.5866
```

The conventional cell, to whose axes a, b and c the modes' labels refer, is:

```
 7.2441   0.0000   0.0000
 0.0000   3.1875   0.0000
 0.0000   0.0000  16.5866
```

| Atom | Fractional coordinates in the primitive cell | Moment (μB) |
| --- | --- | --- |
| O1 | 0.75000 0.40335 0.95635 | 0.00 |
| O2 | 0.75000 0.90335 0.54365 | 0.00 |
| O3 | 0.25000 0.76666 0.81752 | -0.03 |
| O4 | 0.25000 0.89906 0.67243 | -0.01 |
| O5 | 0.75000 0.58239 0.70898 | 0.00 |
| O6 | 0.25000 0.09665 0.45635 | 0.00 |
| O7 | 0.75000 0.23389 0.57117 | -0.01 |
| O8 | 0.25000 0.39906 0.82757 | 0.01 |
| O9 | 0.25000 0.26666 0.68248 | 0.03 |
| O10 | 0.75000 0.08239 0.79102 | 0.00 |
| O11 | 0.25000 0.76611 0.42883 | -0.01 |
| O12 | 0.25000 0.26611 0.07117 | 0.01 |
| O13 | 0.75000 0.10094 0.32757 | -0.01 |
| O14 | 0.75000 0.23334 0.18248 | -0.03 |
| O15 | 0.25000 0.91761 0.20898 | 0.00 |
| O16 | 0.75000 0.73389 0.92883 | 0.01 |
| O17 | 0.25000 0.59665 0.04365 | 0.00 |
| O18 | 0.75000 0.73334 0.31752 | 0.03 |
| O19 | 0.75000 0.60094 0.17243 | 0.01 |
| O20 | 0.25000 0.41761 0.29102 | 0.00 |
| Ru1 | 0.75000 0.83300 0.74819 | -1.10 |
| Ru2 | 0.75000 0.33300 0.75181 | 1.10 |
| Ru3 | 0.25000 0.16700 0.25181 | -1.10 |
| Ru4 | 0.25000 0.66700 0.24819 | 1.10 |
| Ta1 | 0.25000 0.58313 0.91695 | 0.00 |
| Ta2 | 0.25000 0.08313 0.58305 | 0.00 |
| Ta3 | 0.75000 0.91687 0.41695 | 0.00 |
| Ta4 | 0.75000 0.41687 0.08305 | 0.00 |
| Tl1 | 0.25000 0.58296 0.58534 | 0.00 |
| Tl2 | 0.25000 0.08296 0.91466 | 0.00 |
| Tl3 | 0.75000 0.91704 0.08534 | 0.00 |
| Tl4 | 0.75000 0.41704 0.41466 | 0.00 |

The spins are collinear and not all parallel, with 0.0 μB in the cell: opposed moments (2 Ru up, 2 Ru down), reached from a parallel start; the lowest order of the magnetic calculations needs a larger cell.

The U is the same as in the magnetic calculations, where it is calculated by linear response. A U belongs to its program's projectors, so this one is our DFT code's alone.

The tensors are averaged over the crystal's symmetry without its spins, which this order may break slightly.

### Displaced cells and force constants

Each atom that symmetry doesn't relate to an earlier one was moved by 0.015 Å, in as many directions as its site's symmetry needs, and in both senses unless symmetry turns one into the other. That takes 32 cells, where there would be 192 without symmetry. Our DFT code returned these energies in eV (at zero smearing) and forces along x, y and z in eV/Å, with the shifts in Å:

```
at rest; energy -120508.200560
O1 -0.00100 0.00000 0.00035
O2 -0.00100 0.00000 -0.00035
O3 0.00047 0.00000 -0.00067
O4 -0.00227 0.00000 0.00068
O5 0.00255 0.00000 -0.00138
O6 0.00100 0.00000 0.00035
O7 -0.00149 0.00000 -0.00015
O8 -0.00227 0.00000 -0.00068
O9 0.00048 0.00000 0.00067
O10 0.00255 0.00000 0.00138
O11 0.00149 0.00000 0.00015
O12 0.00149 0.00000 -0.00015
O13 0.00227 0.00000 -0.00068
O14 -0.00047 0.00000 0.00067
O15 -0.00255 0.00000 -0.00138
O16 -0.00149 0.00000 0.00015
O17 0.00100 0.00000 -0.00035
O18 -0.00048 0.00000 -0.00067
O19 0.00227 0.00000 0.00068
O20 -0.00255 0.00000 0.00138
Ru1 -0.00097 0.00000 0.00012
Ru2 -0.00097 0.00000 -0.00012
Ru3 0.00097 0.00000 -0.00012
Ru4 0.00097 0.00000 0.00012
Ta1 0.00241 0.00000 0.00330
Ta2 0.00241 0.00000 -0.00330
Ta3 -0.00241 0.00000 0.00330
Ta4 -0.00241 0.00000 -0.00330
Tl1 -0.00119 0.00000 0.00113
Tl2 -0.00119 0.00000 -0.00113
Tl3 0.00119 0.00000 0.00113
Tl4 0.00119 0.00000 -0.00113

O1 moved by -0.01373 -0.00604 0.00000; energy -120508.199037
O1 0.20003 0.05409 -0.01774
O2 -0.00087 0.00001 0.00066
O3 -0.00712 0.00244 0.00469
O4 -0.00345 0.00022 0.00249
O5 0.00288 -0.00009 -0.00131
O6 0.00111 -0.00001 0.00127
O7 -0.00157 -0.00009 0.00027
O8 0.00817 -0.01033 0.00279
O9 0.00064 -0.00065 0.00106
O10 0.00231 -0.00041 -0.00342
O11 0.00151 -0.00002 0.00062
O12 0.00515 -0.01065 0.02536
O13 0.00176 -0.00019 0.00038
O14 -0.00029 -0.00159 0.00131
O15 -0.00227 -0.00014 -0.00190
O16 -0.09452 -0.01139 0.00874
O17 -0.00702 -0.02031 -0.04131
O18 -0.00033 -0.00011 -0.00002
O19 0.00857 -0.00156 0.00351
O20 -0.00256 0.00000 0.00195
Ru1 0.00315 -0.00078 -0.00183
Ru2 -0.00240 0.00130 -0.00034
Ru3 0.00208 0.00032 -0.00147
Ru4 0.00154 0.00020 -0.00067
Ta1 -0.07219 0.00070 0.02615
Ta2 0.00269 0.00002 -0.00523
Ta3 -0.00257 -0.00001 0.00129
Ta4 -0.05869 -0.00090 -0.01726
Tl1 -0.00117 0.00000 0.00058
Tl2 0.00662 -0.00008 0.00730
Tl3 0.00751 0.00002 0.00386
Tl4 0.00132 0.00000 -0.00179

O1 moved by 0.01373 0.00604 0.00000; energy -120508.199038
O1 -0.19721 -0.05083 0.01584
O2 -0.00113 -0.00001 -0.00131
O3 0.00809 -0.00235 -0.00602
O4 -0.00113 -0.00022 -0.00105
O5 0.00223 0.00009 -0.00140
O6 0.00090 0.00001 -0.00050
O7 -0.00142 0.00009 -0.00054
O8 -0.01271 0.01021 -0.00411
O9 0.00032 0.00064 0.00031
O10 0.00275 0.00044 0.00622
O11 0.00148 0.00002 -0.00029
O12 -0.00230 0.01099 -0.02596
O13 0.00275 0.00021 -0.00167
O14 -0.00083 0.00161 0.00019
O15 -0.00283 0.00014 -0.00090
O16 0.08870 0.01127 -0.00799
O17 0.00925 0.01935 0.04017
O18 -0.00060 0.00011 -0.00128
O19 -0.00385 0.00153 -0.00204
O20 -0.00252 0.00000 0.00085
Ru1 -0.00513 0.00075 0.00196
Ru2 0.00053 -0.00127 0.00014
Ru3 -0.00012 -0.00033 0.00116
Ru4 0.00038 -0.00020 0.00082
Ta1 0.07407 -0.00332 -0.01675
Ta2 0.00213 -0.00002 -0.00151
Ta3 -0.00225 0.00001 0.00518
Ta4 0.05424 0.00093 0.01035
Tl1 -0.00121 0.00000 0.00163
Tl2 -0.00854 0.00017 -0.00953
Tl3 -0.00513 -0.00002 -0.00147
Tl4 0.00107 0.00000 -0.00051

O1 moved by 0.00000 0.00000 -0.01500; energy -120508.198721
O1 -0.01883 0.00000 0.24672
O2 -0.00208 0.00000 -0.00946
O3 0.00268 0.00000 -0.00513
O4 0.00019 0.00000 -0.00660
O5 0.00513 0.00000 -0.00833
O6 0.00002 0.00000 -0.00930
O7 -0.00154 0.00000 -0.00572
O8 -0.01113 0.00000 -0.05054
O9 -0.00489 0.00000 -0.00919
O10 -0.00092 0.00000 0.00461
O11 0.00168 0.00000 -0.00480
O12 0.01598 0.00000 -0.02570
O13 0.00651 0.00000 -0.01093
O14 0.01519 0.00000 -0.01748
O15 -0.00208 0.00000 0.00153
O16 0.03832 0.00000 0.02388
O17 -0.04396 0.00000 -0.00100
O18 -0.00338 0.00000 -0.00776
O19 -0.02208 0.00000 -0.02155
O20 -0.00294 0.00000 -0.00545
Ru1 -0.00247 0.00000 0.00582
Ru2 0.00795 0.00000 0.01842
Ru3 -0.00123 0.00000 0.01003
Ru4 0.00300 0.00000 0.01036
Ta1 0.00739 0.00000 -0.08888
Ta2 0.00604 0.00000 0.01763
Ta3 -0.00146 0.00000 0.02417
Ta4 0.01285 0.00000 -0.06821
Tl1 -0.00272 0.00000 0.00835
Tl2 -0.00208 0.00000 -0.01395
Tl3 0.00070 0.00000 -0.00773
Tl4 0.00017 0.00000 0.00620

O1 moved by 0.00000 0.00000 0.01500; energy -120508.198787
O1 0.01777 0.00000 -0.23487
O2 0.00007 0.00000 0.00864
O3 -0.00166 0.00000 0.00352
O4 -0.00466 0.00000 0.00782
O5 -0.00010 0.00000 0.00549
O6 0.00196 0.00000 0.00990
O7 -0.00145 0.00000 0.00538
O8 0.00670 0.00000 0.04995
O9 0.00584 0.00000 0.01055
O10 0.00613 0.00000 -0.00195
O11 0.00132 0.00000 0.00505
O12 -0.01240 0.00000 0.02480
O13 -0.00192 0.00000 0.00943
O14 -0.01573 0.00000 0.01845
O15 -0.00300 0.00000 -0.00419
O16 -0.04080 0.00000 -0.02390
O17 0.04507 0.00000 0.00076
O18 0.00240 0.00000 0.00633
O19 0.02600 0.00000 0.02247
O20 -0.00216 0.00000 0.00811
Ru1 0.00053 0.00000 -0.00537
Ru2 -0.00997 0.00000 -0.01861
Ru3 0.00313 0.00000 -0.01015
Ru4 -0.00102 0.00000 -0.01004
Ta1 -0.00383 0.00000 0.09527
Ta2 -0.00126 0.00000 -0.02401
Ta3 -0.00336 0.00000 -0.01733
Ta4 -0.01763 0.00000 0.05136
Tl1 0.00033 0.00000 -0.00602
Tl2 -0.00017 0.00000 0.01168
Tl3 0.00163 0.00000 0.00984
Tl4 0.00221 0.00000 -0.00837

O3 moved by -0.01373 -0.00604 0.00000; energy -120508.199213
O1 -0.00859 0.00235 0.00234
O2 -0.00085 -0.00065 0.00451
O3 0.14712 0.11068 -0.08639
O4 -0.00204 -0.00762 0.01742
O5 0.00041 -0.00646 -0.01798
O6 0.00113 -0.00011 0.00296
O7 -0.00271 0.00061 0.00004
O8 -0.04653 0.00222 -0.01127
O9 -0.00288 -0.00020 -0.00129
O10 -0.02772 -0.00281 0.00384
O11 0.00193 0.00000 0.00109
O12 -0.00227 -0.00003 -0.00133
O13 0.00124 -0.00001 0.00158
O14 -0.00122 0.00001 0.00254
O15 -0.00250 0.00000 -0.00066
O16 0.00806 -0.02858 0.01362
O17 0.00127 -0.00157 0.01371
O18 0.00038 0.00001 0.00116
O19 0.00403 0.00001 0.00434
O20 -0.00253 -0.00001 0.00275
Ru1 -0.07483 -0.06232 0.05061
Ru2 0.01861 -0.00036 0.00895
Ru3 0.00069 0.00001 -0.00217
Ru4 0.00078 -0.00002 -0.00252
Ta1 -0.02202 -0.00305 0.01518
Ta2 0.01153 -0.00132 -0.01164
Ta3 -0.00307 -0.00007 -0.00259
Ta4 0.00422 -0.00009 -0.01076
Tl1 -0.00306 0.00003 0.00162
Tl2 0.00094 -0.00055 0.00301
Tl3 -0.00109 -0.00006 -0.00018
Tl4 0.00158 -0.00001 -0.00249

O3 moved by 0.01373 0.00604 0.00000; energy -120508.199227
O1 0.00662 -0.00243 -0.00163
O2 -0.00117 0.00065 -0.00531
O3 -0.14715 -0.10755 0.08521
O4 -0.00224 0.00734 -0.01620
O5 0.00469 0.00676 0.01549
O6 0.00086 0.00011 -0.00232
O7 -0.00026 -0.00060 -0.00034
O8 0.04321 -0.00237 0.01011
O9 0.00388 0.00022 0.00273
O10 0.03222 0.00261 -0.00078
O11 0.00106 -0.00001 -0.00080
O12 0.00525 0.00003 0.00100
O13 0.00333 0.00002 -0.00300
O14 0.00029 0.00000 -0.00124
O15 -0.00260 0.00000 -0.00213
O16 -0.01143 0.02872 -0.01353
O17 0.00072 0.00163 -0.01458
O18 -0.00135 -0.00001 -0.00255
O19 0.00049 -0.00001 -0.00305
O20 -0.00256 0.00001 -0.00003
Ru1 0.07240 0.05969 -0.04831
Ru2 -0.02045 0.00023 -0.00941
Ru3 0.00127 -0.00001 0.00198
Ru4 0.00115 0.00002 0.00281
Ta1 0.02814 0.00290 -0.01084
Ta2 -0.00692 0.00130 0.00522
Ta3 -0.00174 0.00007 0.00933
Ta4 -0.00905 0.00010 0.00425
Tl1 0.00073 -0.00003 0.00067
Tl2 -0.00366 0.00055 -0.00551
Tl3 0.00348 0.00007 0.00247
Tl4 0.00080 0.00001 0.00028

O3 moved by 0.00000 0.00000 -0.01500; energy -120508.198325
O1 0.00491 0.00000 -0.00402
O2 -0.00141 0.00000 -0.01025
O3 -0.09330 0.00000 0.29847
O4 0.01425 0.00000 -0.02011
O5 -0.02133 0.00000 -0.01814
O6 0.00031 0.00000 -0.00672
O7 -0.00016 0.00000 -0.00144
O8 0.01779 0.00000 0.03037
O9 0.00271 0.00000 0.00432
O10 0.01854 0.00000 0.01503
O11 0.00145 0.00000 -0.00362
O12 0.00440 0.00000 -0.00348
O13 0.00503 0.00000 -0.00789
O14 0.00161 0.00000 -0.00541
O15 -0.00233 0.00000 -0.00570
O16 0.00502 0.00000 -0.05556
O17 0.00160 0.00000 -0.01846
O18 -0.00251 0.00000 -0.00614
O19 -0.00169 0.00000 -0.00791
O20 -0.00269 0.00000 -0.00402
Ru1 0.04587 0.00000 -0.17001
Ru2 0.00305 0.00000 -0.01780
Ru3 0.00301 0.00000 0.00729
Ru4 -0.00070 0.00000 0.00781
Ta1 0.01285 0.00000 -0.05291
Ta2 -0.01035 0.00000 0.01439
Ta3 -0.00158 0.00000 0.01978
Ta4 -0.00812 0.00000 0.01763
Tl1 0.00051 0.00000 0.00705
Tl2 -0.00120 0.00000 -0.01357
Tl3 0.00403 0.00000 0.00671
Tl4 0.00046 0.00000 0.00432

O3 moved by 0.00000 0.00000 0.01500; energy -120508.198300
O1 -0.00680 0.00000 0.00463
O2 -0.00059 0.00000 0.00948
O3 0.09428 0.00000 -0.30077
O4 -0.01888 0.00000 0.02199
O5 0.02718 0.00000 0.01560
O6 0.00169 0.00000 0.00738
O7 -0.00283 0.00000 0.00115
O8 -0.02248 0.00000 -0.03130
O9 -0.00168 0.00000 -0.00295
O10 -0.01319 0.00000 -0.01253
O11 0.00154 0.00000 0.00389
O12 -0.00132 0.00000 0.00318
O13 -0.00046 0.00000 0.00647
O14 -0.00253 0.00000 0.00670
O15 -0.00276 0.00000 0.00293
O16 -0.00808 0.00000 0.05445
O17 0.00037 0.00000 0.01746
O18 0.00154 0.00000 0.00474
O19 0.00616 0.00000 0.00918
O20 -0.00240 0.00000 0.00673
Ru1 -0.05197 0.00000 0.17631
Ru2 -0.00530 0.00000 0.01757
Ru3 -0.00106 0.00000 -0.00747
Ru4 0.00264 0.00000 -0.00751
Ta1 -0.00396 0.00000 0.05534
Ta2 0.01502 0.00000 -0.02091
Ta3 -0.00323 0.00000 -0.01304
Ta4 0.00320 0.00000 -0.02397
Tl1 -0.00286 0.00000 -0.00478
Tl2 -0.00157 0.00000 0.01098
Tl3 -0.00159 0.00000 -0.00442
Tl4 0.00192 0.00000 -0.00653

O4 moved by -0.01373 -0.00604 0.00000; energy -120508.199220
O1 -0.00218 0.00022 0.00260
O2 0.00957 -0.01024 0.00776
O3 0.00041 -0.00736 0.01457
O4 0.16441 0.07519 -0.09648
O5 -0.02683 -0.00227 -0.00004
O6 0.00725 -0.00157 0.02254
O7 -0.01642 0.00696 -0.00079
O8 -0.00684 -0.00009 -0.00519
O9 -0.04495 0.00237 -0.01796
O10 0.00637 -0.00407 -0.00869
O11 0.00614 -0.00002 0.00046
O12 0.00125 0.00000 0.00140
O13 -0.00145 -0.00017 0.00528
O14 -0.00153 -0.00001 0.00322
O15 -0.00238 -0.00001 0.00082
O16 -0.00240 -0.00280 0.00488
O17 0.00051 -0.00020 0.00355
O18 0.00130 0.00001 0.00294
O19 0.00352 0.00001 0.00380
O20 -0.00236 0.00002 0.00132
Ru1 -0.04922 -0.04182 0.01843
Ru2 0.01573 -0.00021 0.01306
Ru3 0.00154 0.00004 -0.00395
Ru4 0.00066 -0.00001 -0.00289
Ta1 0.01354 -0.00050 -0.00651
Ta2 -0.06450 -0.01213 0.05460
Ta3 -0.00974 -0.00059 -0.00958
Ta4 -0.00134 0.00001 -0.01038
Tl1 -0.00116 -0.00074 0.00625
Tl2 -0.00325 -0.00001 -0.00201
Tl3 0.00059 -0.00002 -0.00127
Tl4 0.00377 0.00001 -0.00175

O4 moved by 0.01373 0.00604 0.00000; energy -120508.199161
O1 0.00014 -0.00023 -0.00184
O2 -0.01131 0.01029 -0.00855
O3 0.00021 0.00760 -0.01574
O4 -0.16681 -0.07850 0.09537
O5 0.03240 0.00242 -0.00308
O6 -0.00516 0.00153 -0.02147
O7 0.01319 -0.00682 0.00046
O8 0.00220 0.00009 0.00369
O9 0.04478 -0.00222 0.01891
O10 -0.00114 0.00387 0.01130
O11 -0.00313 0.00001 -0.00015
O12 0.00174 0.00000 -0.00166
O13 0.00597 0.00018 -0.00656
O14 0.00056 0.00002 -0.00181
O15 -0.00272 0.00000 -0.00351
O16 -0.00061 0.00281 -0.00448
O17 0.00149 0.00020 -0.00416
O18 -0.00224 -0.00001 -0.00424
O19 0.00105 -0.00001 -0.00236
O20 -0.00274 -0.00002 0.00151
Ru1 0.04818 0.04403 -0.02003
Ru2 -0.01783 0.00030 -0.01301
Ru3 0.00037 -0.00004 0.00362
Ru4 0.00132 0.00001 0.00304
Ta1 -0.00843 0.00051 0.01293
Ta2 0.06660 0.01262 -0.05680
Ta3 0.00485 0.00060 0.01612
Ta4 -0.00346 -0.00001 0.00358
Tl1 -0.00071 0.00074 -0.00362
Tl2 0.00080 0.00001 -0.00030
Tl3 0.00178 0.00002 0.00346
Tl4 -0.00135 -0.00002 -0.00060

O4 moved by 0.00000 0.00000 -0.01500; energy -120508.198435
O1 0.00093 0.00000 -0.00683
O2 -0.00471 0.00000 -0.05001
O3 0.01895 0.00000 -0.02193
O4 -0.10550 0.00000 0.28246
O5 0.02274 0.00000 0.01233
O6 -0.00203 0.00000 -0.02149
O7 0.01249 0.00000 0.00532
O8 0.00257 0.00000 0.00439
O9 0.01230 0.00000 0.03142
O10 -0.01966 0.00000 -0.01303
O11 -0.00383 0.00000 -0.00257
O12 0.00146 0.00000 -0.00512
O13 0.00869 0.00000 -0.01283
O14 0.00201 0.00000 -0.00647
O15 -0.00261 0.00000 -0.00860
O16 -0.00022 0.00000 -0.00954
O17 0.00212 0.00000 -0.01050
O18 -0.00449 0.00000 -0.00918
O19 -0.00109 0.00000 -0.00879
O20 -0.00272 0.00000 -0.00392
Ru1 0.02086 0.00000 -0.11616
Ru2 0.00183 0.00000 -0.01588
Ru3 0.00309 0.00000 0.01021
Ru4 -0.00141 0.00000 0.00986
Ta1 -0.01684 0.00000 0.02631
Ta2 0.05190 0.00000 -0.11211
Ta3 0.00435 0.00000 0.03555
Ta4 -0.00413 0.00000 0.01739
Tl1 -0.00090 0.00000 -0.01952
Tl2 0.00310 0.00000 0.00613
Tl3 0.00245 0.00000 0.00872
Tl4 -0.00172 0.00000 0.00438

O4 moved by 0.00000 0.00000 0.01500; energy -120508.198449
O1 -0.00293 0.00000 0.00759
O2 0.00282 0.00000 0.05048
O3 -0.01778 0.00000 0.02016
O4 0.10420 0.00000 -0.28235
O5 -0.01780 0.00000 -0.01490
O6 0.00403 0.00000 0.02252
O7 -0.01594 0.00000 -0.00573
O8 -0.00713 0.00000 -0.00574
O9 -0.01106 0.00000 -0.03024
O10 0.02426 0.00000 0.01554
O11 0.00694 0.00000 0.00287
O12 0.00155 0.00000 0.00487
O13 -0.00424 0.00000 0.01160
O14 -0.00298 0.00000 0.00789
O15 -0.00248 0.00000 0.00592
O16 -0.00279 0.00000 0.00983
O17 -0.00013 0.00000 0.00986
O18 0.00359 0.00000 0.00792
O19 0.00564 0.00000 0.01023
O20 -0.00238 0.00000 0.00667
Ru1 -0.01994 0.00000 0.11072
Ru2 -0.00353 0.00000 0.01558
Ru3 -0.00114 0.00000 -0.01054
Ru4 0.00336 0.00000 -0.00970
Ta1 0.02168 0.00000 -0.01976
Ta2 -0.05339 0.00000 0.11169
Ta3 -0.00929 0.00000 -0.02932
Ta4 -0.00068 0.00000 -0.02417
Tl1 -0.00106 0.00000 0.02212
Tl2 -0.00550 0.00000 -0.00840
Tl3 -0.00007 0.00000 -0.00653
Tl4 0.00417 0.00000 -0.00668

O5 moved by -0.01373 -0.00604 0.00000; energy -120508.198293
O1 -0.00064 -0.00009 0.00265
O2 -0.00114 -0.00041 0.00296
O3 -0.00141 -0.00676 -0.02304
O4 -0.03208 -0.00250 0.01954
O5 0.31334 0.03320 0.01132
O6 0.00130 -0.00014 0.00005
O7 -0.00405 -0.00046 -0.00447
O8 0.00128 -0.00387 0.01924
O9 -0.02920 -0.00254 -0.01358
O10 -0.13540 0.00407 0.00023
O11 0.00213 0.00012 -0.00067
O12 0.00139 0.00001 -0.00041
O13 0.00244 0.00003 -0.00085
O14 -0.00044 0.00000 0.00051
O15 -0.00311 -0.00001 -0.00152
O16 -0.00029 -0.00023 -0.00305
O17 0.00099 0.00000 -0.00081
O18 -0.00042 0.00000 -0.00089
O19 0.00241 -0.00001 0.00068
O20 -0.00304 -0.00009 0.00151
Ru1 -0.06957 -0.00713 -0.01589
Ru2 -0.04346 -0.00899 0.00539
Ru3 0.00136 0.00001 0.00012
Ru4 0.00148 0.00001 0.00010
Ta1 -0.01521 0.00001 0.00320
Ta2 0.02701 -0.00003 -0.00372
Ta3 -0.00269 0.00006 0.00340
Ta4 -0.00272 -0.00001 -0.00329
Tl1 -0.01364 -0.00397 0.00173
Tl2 0.00109 -0.00021 -0.00114
Tl3 0.00125 -0.00001 0.00132
Tl4 0.00105 -0.00005 -0.00064

O5 moved by 0.01373 0.00604 0.00000; energy -120508.198368
O1 -0.00129 0.00009 -0.00213
O2 -0.00069 0.00043 -0.00348
O3 0.00286 0.00646 0.02135
O4 0.02714 0.00219 -0.01757
O5 -0.30704 -0.03320 -0.00491
O6 0.00074 0.00014 0.00089
O7 0.00091 0.00046 0.00438
O8 -0.00623 0.00406 -0.02095
O9 0.03073 0.00288 0.01547
O10 0.14061 -0.00403 0.00223
O11 0.00100 -0.00012 0.00088
O12 0.00165 -0.00001 0.00009
O13 0.00206 -0.00002 -0.00054
O14 -0.00048 0.00001 0.00077
O15 -0.00198 0.00001 -0.00127
O16 -0.00274 0.00021 0.00321
O17 0.00103 0.00001 -0.00009
O18 -0.00052 0.00000 -0.00049
O19 0.00207 0.00000 0.00057
O20 -0.00205 0.00009 0.00114
Ru1 0.05473 0.00777 0.01124
Ru2 0.05290 0.00836 -0.01042
Ru3 0.00063 -0.00001 -0.00030
Ru4 0.00043 -0.00001 0.00022
Ta1 0.02000 -0.00001 0.00380
Ta2 -0.02221 0.00002 -0.00382
Ta3 -0.00228 -0.00006 0.00313
Ta4 -0.00217 0.00001 -0.00304
Tl1 0.01112 0.00398 0.00121
Tl2 -0.00349 0.00021 -0.00103
Tl3 0.00116 0.00001 0.00099
Tl4 0.00139 0.00005 -0.00152

O5 moved by 0.00000 0.00000 -0.01500; energy -120508.199686
O1 -0.00096 0.00000 -0.00655
O2 0.00425 0.00000 0.00290
O3 -0.01809 0.00000 -0.01771
O4 -0.00062 0.00000 0.01423
O5 0.01137 0.00000 0.11759
O6 0.00155 0.00000 0.00318
O7 -0.00541 0.00000 0.00495
O8 0.00887 0.00000 -0.01512
O9 -0.00209 0.00000 0.01442
O10 0.00368 0.00000 0.00670
O11 0.00673 0.00000 -0.00588
O12 0.00116 0.00000 -0.00415
O13 0.00217 0.00000 -0.00598
O14 0.00105 0.00000 -0.00469
O15 -0.00241 0.00000 -0.00743
O16 -0.00080 0.00000 -0.00244
O17 0.00160 0.00000 -0.00712
O18 -0.00128 0.00000 -0.00499
O19 -0.00010 0.00000 -0.00657
O20 -0.00234 0.00000 -0.00663
Ru1 -0.04092 0.00000 -0.05100
Ru2 0.03791 0.00000 -0.04942
Ru3 0.00526 0.00000 0.00741
Ru4 -0.00309 0.00000 0.00799
Ta1 0.00185 0.00000 0.01992
Ta2 0.00303 0.00000 -0.02330
Ta3 -0.00709 0.00000 0.01015
Ta4 -0.00296 0.00000 0.01284
Tl1 -0.00688 0.00000 -0.02037
Tl2 -0.00020 0.00000 0.00394
Tl3 0.00190 0.00000 0.00695
Tl4 0.00287 0.00000 0.00619

O5 moved by 0.00000 0.00000 0.01500; energy -120508.199635
O1 -0.00105 0.00000 0.00727
O2 -0.00627 0.00000 -0.00366
O3 0.01848 0.00000 0.01603
O4 -0.00394 0.00000 -0.01300
O5 -0.00636 0.00000 -0.12219
O6 0.00046 0.00000 -0.00254
O7 0.00246 0.00000 -0.00530
O8 -0.01299 0.00000 0.01345
O9 0.00296 0.00000 -0.01314
O10 0.00150 0.00000 -0.00382
O11 -0.00376 0.00000 0.00619
O12 0.00184 0.00000 0.00386
O13 0.00238 0.00000 0.00461
O14 -0.00199 0.00000 0.00606
O15 -0.00268 0.00000 0.00471
O16 -0.00219 0.00000 0.00277
O17 0.00040 0.00000 0.00644
O18 0.00033 0.00000 0.00363
O19 0.00464 0.00000 0.00795
O20 -0.00275 0.00000 0.00940
Ru1 0.03860 0.00000 0.05199
Ru2 -0.03928 0.00000 0.04958
Ru3 -0.00334 0.00000 -0.00767
Ru4 0.00505 0.00000 -0.00778
Ta1 0.00301 0.00000 -0.01337
Ta2 0.00175 0.00000 0.01692
Ta3 0.00230 0.00000 -0.00348
Ta4 -0.00185 0.00000 -0.01950
Tl1 0.00456 0.00000 0.02413
Tl2 -0.00220 0.00000 -0.00627
Tl3 0.00048 0.00000 -0.00472
Tl4 -0.00054 0.00000 -0.00853

O7 moved by -0.01373 -0.00604 0.00000; energy -120508.198547
O1 -0.00108 -0.00010 0.00031
O2 -0.09172 -0.01132 -0.03630
O3 -0.00074 0.00060 0.00053
O4 -0.01707 0.00684 0.01360
O5 0.00007 -0.00047 -0.00503
O6 0.00461 -0.01068 -0.01275
O7 0.24269 0.11327 0.00402
O8 -0.00314 -0.00281 -0.00182
O9 0.01034 -0.02864 -0.00528
O10 0.00375 -0.00022 0.00073
O11 -0.00254 -0.00140 -0.00234
O12 0.00146 0.00000 -0.00013
O13 0.00692 -0.00001 -0.00564
O14 -0.00003 0.00001 0.00063
O15 -0.00268 0.00001 -0.00107
O16 -0.00164 0.00019 0.00054
O17 0.00101 -0.00001 -0.00019
O18 -0.00424 -0.00003 -0.00331
O19 0.00202 0.00000 0.00071
O20 -0.00198 0.00012 0.00620
Ru1 0.00433 -0.00229 -0.00372
Ru2 -0.00001 0.00473 0.00290
Ru3 -0.00216 0.00002 0.00039
Ru4 0.00362 -0.00001 -0.00065
Ta1 0.00357 -0.00021 0.00310
Ta2 -0.15852 -0.06694 0.02348
Ta3 -0.00466 0.00033 0.02928
Ta4 -0.00242 -0.00001 -0.00364
Tl1 0.00924 -0.00094 0.00035
Tl2 -0.00138 0.00000 -0.00115
Tl3 0.00117 0.00000 0.00098
Tl4 0.00122 -0.00003 -0.00474

O7 moved by 0.01373 0.00604 0.00000; energy -120508.198448
O1 -0.00093 0.00009 0.00040
O2 0.09147 0.01134 0.03613
O3 0.00171 -0.00061 -0.00191
O4 0.01255 -0.00693 -0.01243
O5 0.00504 0.00045 0.00218
O6 -0.00284 0.01095 0.01322
O7 -0.25406 -0.12333 -0.00276
O8 -0.00136 0.00280 0.00053
O9 -0.00915 0.02867 0.00671
O10 0.00130 0.00022 0.00200
O11 0.00543 0.00143 0.00266
O12 0.00153 0.00000 -0.00017
O13 -0.00235 0.00002 0.00422
O14 -0.00091 0.00000 0.00071
O15 -0.00242 -0.00001 -0.00169
O16 -0.00134 -0.00019 -0.00025
O17 0.00099 0.00002 -0.00052
O18 0.00327 0.00003 0.00193
O19 0.00251 0.00000 0.00063
O20 -0.00311 -0.00012 -0.00341
Ru1 -0.00621 0.00231 0.00401
Ru2 -0.00201 -0.00474 -0.00330
Ru3 0.00408 -0.00002 -0.00060
Ru4 -0.00165 0.00001 0.00089
Ta1 0.00120 0.00021 0.00352
Ta2 0.17002 0.07677 -0.03185
Ta3 0.00012 -0.00032 -0.02252
Ta4 -0.00240 0.00001 -0.00296
Tl1 -0.01182 0.00089 0.00196
Tl2 -0.00099 0.00000 -0.00110
Tl3 0.00121 0.00000 0.00128
Tl4 0.00111 0.00004 0.00251

O7 moved by 0.00000 0.00000 -0.01500; energy -120508.199590
O1 -0.00056 0.00000 -0.00519
O2 -0.01040 0.00000 0.02327
O3 0.00067 0.00000 -0.00194
O4 -0.00301 0.00000 0.00634
O5 -0.00233 0.00000 0.00379
O6 -0.02671 0.00000 -0.02463
O7 0.00321 0.00000 0.12938
O8 -0.00740 0.00000 -0.01039
O9 -0.01446 0.00000 -0.05488
O10 0.00600 0.00000 -0.00121
O11 -0.00123 0.00000 0.00437
O12 0.00148 0.00000 -0.00272
O13 0.00262 0.00000 -0.00344
O14 0.00056 0.00000 -0.00308
O15 -0.00228 0.00000 -0.00537
O16 -0.00193 0.00000 -0.00183
O17 0.00150 0.00000 -0.00526
O18 0.00076 0.00000 -0.00401
O19 0.00060 0.00000 -0.00431
O20 -0.00338 0.00000 -0.00463
Ru1 -0.00234 0.00000 -0.00209
Ru2 0.00636 0.00000 0.00894
Ru3 0.00406 0.00000 0.00485
Ru4 -0.00206 0.00000 0.00584
Ta1 0.00519 0.00000 0.01418
Ta2 0.03950 0.00000 -0.06888
Ta3 0.00892 0.00000 -0.00304
Ta4 -0.00296 0.00000 0.00791
Tl1 -0.00120 0.00000 -0.00737
Tl2 -0.00130 0.00000 0.00253
Tl3 0.00173 0.00000 0.00497
Tl4 0.00039 0.00000 -0.00211

O7 moved by 0.00000 0.00000 0.01500; energy -120508.199583
O1 -0.00144 0.00000 0.00591
O2 0.00787 0.00000 -0.02451
O3 0.00025 0.00000 0.00065
O4 -0.00163 0.00000 -0.00471
O5 0.00735 0.00000 -0.00646
O6 0.02936 0.00000 0.02587
O7 -0.00427 0.00000 -0.13012
O8 0.00283 0.00000 0.00898
O9 0.01519 0.00000 0.05513
O10 -0.00084 0.00000 0.00400
O11 0.00423 0.00000 -0.00420
O12 0.00152 0.00000 0.00243
O13 0.00194 0.00000 0.00200
O14 -0.00151 0.00000 0.00444
O15 -0.00282 0.00000 0.00264
O16 -0.00107 0.00000 0.00215
O17 0.00050 0.00000 0.00458
O18 -0.00178 0.00000 0.00265
O19 0.00394 0.00000 0.00569
O20 -0.00169 0.00000 0.00744
Ru1 0.00037 0.00000 0.00224
Ru2 -0.00833 0.00000 -0.00944
Ru3 -0.00216 0.00000 -0.00509
Ru4 0.00404 0.00000 -0.00564
Ta1 -0.00031 0.00000 -0.00762
Ta2 -0.03622 0.00000 0.06326
Ta3 -0.01380 0.00000 0.01011
Ta4 -0.00186 0.00000 -0.01457
Tl1 -0.00106 0.00000 0.00960
Tl2 -0.00110 0.00000 -0.00480
Tl3 0.00065 0.00000 -0.00274
Tl4 0.00184 0.00000 0.00013

Ru1 moved by -0.01373 -0.00604 0.00000; energy -120508.197413
O1 0.00317 -0.00077 -0.00111
O2 -0.00239 0.00130 -0.00848
O3 -0.07316 -0.05965 0.04350
O4 -0.05109 -0.04404 0.01989
O5 -0.05281 -0.00769 -0.03574
O6 0.00158 0.00020 -0.00144
O7 0.00372 -0.00230 -0.00127
O8 0.01429 -0.00026 -0.00337
O9 0.02018 -0.00029 -0.00297
O10 -0.05167 -0.00846 -0.03628
O11 -0.00160 0.00002 0.00299
O12 0.00416 -0.00001 0.00266
O13 0.00284 0.00005 0.00126
O14 -0.00076 0.00001 0.00253
O15 -0.00202 0.00001 0.00236
O16 -0.00058 0.00476 -0.00666
O17 0.00212 0.00033 -0.00238
O18 -0.00065 -0.00002 0.00086
O19 0.00192 -0.00001 0.00285
O20 -0.00218 0.00001 0.00530
Ru1 0.40905 0.11386 -0.01504
Ru2 -0.18654 0.00011 0.04612
Ru3 -0.00209 -0.00002 -0.00360
Ru4 0.00325 0.00002 -0.00317
Ta1 -0.01590 0.00110 0.03023
Ta2 -0.02286 0.00274 0.02473
Ta3 0.00025 0.00013 0.00297
Ta4 -0.00504 0.00001 -0.00616
Tl1 0.00422 -0.00076 -0.02717
Tl2 -0.00197 -0.00044 -0.02632
Tl3 0.00235 0.00003 -0.00206
Tl4 0.00020 0.00003 -0.00503

Ru1 moved by 0.01373 0.00604 0.00000; energy -120508.197380
O1 -0.00511 0.00077 0.00165
O2 0.00054 -0.00127 0.00792
O3 0.07407 0.06238 -0.04602
O4 0.04631 0.04182 -0.01742
O5 0.07152 0.00721 0.03722
O6 0.00042 -0.00020 0.00223
O7 -0.00681 0.00230 0.00121
O8 -0.01927 0.00025 0.00153
O9 -0.01888 0.00030 0.00466
O10 0.04472 0.00890 0.03452
O11 0.00465 -0.00002 -0.00271
O12 -0.00111 0.00001 -0.00292
O13 0.00167 -0.00004 -0.00261
O14 -0.00018 -0.00001 -0.00119
O15 -0.00307 -0.00001 -0.00510
O16 -0.00258 -0.00470 0.00678
O17 -0.00008 -0.00031 0.00161
O18 -0.00029 0.00002 -0.00220
O19 0.00259 0.00001 -0.00151
O20 -0.00291 -0.00001 -0.00258
Ru1 -0.41220 -0.11444 0.01580
Ru2 0.18461 -0.00012 -0.04631
Ru3 0.00405 0.00002 0.00336
Ru4 -0.00131 -0.00001 0.00340
Ta1 0.02107 -0.00102 -0.02355
Ta2 0.02741 -0.00283 -0.03153
Ta3 -0.00514 -0.00013 0.00354
Ta4 0.00018 -0.00001 -0.00038
Tl1 -0.00644 0.00079 0.02999
Tl2 -0.00067 0.00042 0.02356
Tl3 0.00004 -0.00003 0.00430
Tl4 0.00221 -0.00003 0.00278

Ru1 moved by 0.00000 0.00000 -0.01500; energy -120508.197019
O1 -0.00306 0.00000 0.00595
O2 -0.00066 0.00000 0.01830
O3 0.05637 0.00000 -0.17668
O4 0.01746 0.00000 -0.10991
O5 -0.01175 0.00000 -0.05308
O6 0.00182 0.00000 0.01060
O7 -0.00584 0.00000 -0.00223
O8 -0.01651 0.00000 -0.01644
O9 -0.00955 0.00000 -0.01700
O10 -0.00656 0.00000 -0.04815
O11 0.00206 0.00000 0.00512
O12 0.00236 0.00000 0.00561
O13 -0.00188 0.00000 0.00971
O14 -0.00274 0.00000 0.00807
O15 -0.00248 0.00000 0.00653
O16 -0.00496 0.00000 0.00907
O17 -0.00043 0.00000 0.00971
O18 0.00244 0.00000 0.00699
O19 0.00550 0.00000 0.01047
O20 -0.00232 0.00000 0.00891
Ru1 -0.01855 0.00000 0.47217
Ru2 -0.05147 0.00000 0.03192
Ru3 -0.00283 0.00000 -0.01069
Ru4 0.00456 0.00000 -0.01020
Ta1 0.04500 0.00000 -0.03314
Ta2 0.04709 0.00000 -0.04064
Ta3 -0.00342 0.00000 -0.02119
Ta4 -0.00144 0.00000 -0.02418
Tl1 -0.01972 0.00000 -0.01680
Tl2 -0.02079 0.00000 -0.02277
Tl3 0.00009 0.00000 -0.00747
Tl4 0.00220 0.00000 -0.00855

Ru1 moved by 0.00000 0.00000 0.01500; energy -120508.197027
O1 0.00108 0.00000 -0.00524
O2 -0.00119 0.00000 -0.01872
O3 -0.05173 0.00000 0.16962
O4 -0.02460 0.00000 0.11694
O5 0.01772 0.00000 0.04990
O6 0.00020 0.00000 -0.00980
O7 0.00259 0.00000 0.00210
O8 0.01197 0.00000 0.01504
O9 0.01051 0.00000 0.01838
O10 0.01058 0.00000 0.05084
O11 0.00098 0.00000 -0.00482
O12 0.00067 0.00000 -0.00587
O13 0.00638 0.00000 -0.01104
O14 0.00179 0.00000 -0.00669
O15 -0.00261 0.00000 -0.00924
O16 0.00182 0.00000 -0.00931
O17 0.00244 0.00000 -0.01047
O18 -0.00338 0.00000 -0.00832
O19 -0.00098 0.00000 -0.00910
O20 -0.00277 0.00000 -0.00617
Ru1 0.01554 0.00000 -0.47092
Ru2 0.04952 0.00000 -0.03212
Ru3 0.00477 0.00000 0.01043
Ru4 -0.00261 0.00000 0.01041
Ta1 -0.03968 0.00000 0.03975
Ta2 -0.04231 0.00000 0.03371
Ta3 -0.00144 0.00000 0.02772
Ta4 -0.00341 0.00000 0.01752
Tl1 0.01760 0.00000 0.01954
Tl2 0.01806 0.00000 0.01997
Tl3 0.00230 0.00000 0.00968
Tl4 0.00021 0.00000 0.00629

Ta1 moved by -0.01373 -0.00604 0.00000; energy -120508.196984
O1 -0.07290 0.00342 0.00499
O2 -0.00072 0.00002 -0.00370
O3 -0.02536 -0.00262 0.00817
O4 0.00872 -0.00050 -0.01695
O5 -0.01506 0.00002 -0.00194
O6 0.00084 -0.00001 -0.00052
O7 -0.00032 -0.00021 0.00237
O8 -0.06605 -0.01286 -0.04618
O9 0.00971 -0.00133 0.01229
O10 0.02717 -0.00002 0.00062
O11 0.00149 -0.00001 -0.00037
O12 -0.00074 0.00036 -0.01041
O13 0.00333 0.00001 -0.00227
O14 0.00616 -0.00009 -0.00450
O15 -0.00276 0.00006 0.00295
O16 -0.16908 -0.07695 -0.03534
O17 -0.05539 -0.00098 0.01308
O18 -0.00115 -0.00007 -0.00145
O19 -0.00505 -0.00060 -0.00567
O20 -0.00281 -0.00001 0.00085
Ru1 -0.01945 0.00100 0.03922
Ru2 -0.02614 0.00289 -0.04067
Ru3 -0.00165 0.00001 0.00078
Ru4 0.00371 0.00013 0.00108
Ta1 0.48064 0.08802 0.03064
Ta2 -0.01114 -0.00008 -0.00081
Ta3 -0.00265 0.00000 0.00608
Ta4 0.01669 -0.00024 0.06709
Tl1 0.00116 -0.00001 0.00196
Tl2 -0.07437 0.00084 -0.00508
Tl3 -0.00801 -0.00016 -0.01589
Tl4 0.00118 0.00000 -0.00046

Ta1 moved by 0.01373 0.00604 0.00000; energy -120508.197076
O1 0.07335 -0.00058 -0.00532
O2 -0.00127 -0.00001 0.00298
O3 0.02481 0.00331 -0.00718
O4 -0.01325 0.00051 0.01832
O5 0.02017 0.00000 -0.00088
O6 0.00117 0.00001 0.00122
O7 -0.00269 0.00021 -0.00267
O8 0.06505 0.01187 0.05015
O9 -0.00874 0.00128 -0.01094
O10 -0.02206 0.00003 0.00180
O11 0.00151 0.00001 0.00064
O12 0.00404 -0.00029 0.01039
O13 0.00121 0.00000 0.00089
O14 -0.00711 0.00011 0.00586
O15 -0.00235 -0.00006 -0.00565
O16 0.15946 0.06675 0.03403
O17 0.05753 0.00084 -0.01481
O18 0.00017 0.00007 0.00006
O19 0.00954 0.00059 0.00681
O20 -0.00226 0.00001 0.00187
Ru1 0.01751 -0.00111 -0.03828
Ru2 0.02413 -0.00267 0.04118
Ru3 0.00357 -0.00001 -0.00102
Ru4 -0.00169 -0.00012 -0.00074
Ta1 -0.47353 -0.08046 -0.02866
Ta2 0.01595 0.00008 -0.00580
Ta3 -0.00216 0.00001 0.00059
Ta4 -0.02264 0.00036 -0.07428
Tl1 -0.00355 0.00001 0.00031
Tl2 0.07236 -0.00084 0.00281
Tl3 0.01056 0.00014 0.01808
Tl4 0.00121 0.00000 -0.00177

Ta1 moved by 0.00000 0.00000 -0.01500; energy -120508.197083
O1 0.02313 0.00000 -0.09185
O2 0.00107 0.00000 0.02054
O3 0.01272 0.00000 -0.05230
O4 -0.01292 0.00000 0.02384
O5 0.00224 0.00000 0.01536
O6 0.00312 0.00000 0.02117
O7 -0.00175 0.00000 0.01081
O8 -0.05945 0.00000 -0.10895
O9 0.00970 0.00000 0.01843
O10 0.00251 0.00000 -0.01882
O11 0.00115 0.00000 0.01140
O12 -0.02698 0.00000 -0.00680
O13 -0.00540 0.00000 0.02014
O14 -0.00870 0.00000 0.02158
O15 -0.00272 0.00000 0.00547
O16 -0.03112 0.00000 -0.06536
O17 -0.01434 0.00000 -0.06510
O18 0.00606 0.00000 0.01574
O19 0.01632 0.00000 0.03323
O20 -0.00267 0.00000 0.01754
Ru1 0.02815 0.00000 -0.03619
Ru2 -0.03150 0.00000 -0.03739
Ru3 -0.00216 0.00000 -0.02103
Ru4 0.00127 0.00000 -0.02440
Ta1 0.03163 0.00000 0.45981
Ta2 -0.00032 0.00000 -0.04837
Ta3 -0.00541 0.00000 -0.04329
Ta4 0.07558 0.00000 -0.07978
Tl1 0.00128 0.00000 -0.01586
Tl2 0.00497 0.00000 0.04818
Tl3 -0.01902 0.00000 -0.01030
Tl4 0.00358 0.00000 -0.01745

Ta1 moved by 0.00000 0.00000 0.01500; energy -120508.197166
O1 -0.02367 0.00000 0.09229
O2 -0.00301 0.00000 -0.02109
O3 -0.01577 0.00000 0.05595
O4 0.00832 0.00000 -0.02224
O5 0.00290 0.00000 -0.01793
O6 -0.00114 0.00000 -0.02032
O7 -0.00129 0.00000 -0.01100
O8 0.06233 0.00000 0.11483
O9 -0.00872 0.00000 -0.01687
O10 0.00263 0.00000 0.02140
O11 0.00189 0.00000 -0.01107
O12 0.02962 0.00000 0.00635
O13 0.00986 0.00000 -0.02142
O14 0.00770 0.00000 -0.02001
O15 -0.00242 0.00000 -0.00817
O16 0.02926 0.00000 0.06676
O17 0.01583 0.00000 0.05447
O18 -0.00697 0.00000 -0.01708
O19 -0.01176 0.00000 -0.03165
O20 -0.00240 0.00000 -0.01480
Ru1 -0.03061 0.00000 0.03671
Ru2 0.02997 0.00000 0.03697
Ru3 0.00416 0.00000 0.02068
Ru4 0.00065 0.00000 0.02452
Ta1 -0.03314 0.00000 -0.45641
Ta2 0.00513 0.00000 0.04138
Ta3 0.00058 0.00000 0.04964
Ta4 -0.07889 0.00000 0.07261
Tl1 -0.00365 0.00000 0.01800
Tl2 -0.00730 0.00000 -0.05029
Tl3 0.02112 0.00000 0.01268
Tl4 -0.00119 0.00000 0.01512

Tl1 moved by -0.01373 -0.00604 0.00000; energy -120508.200117
O1 -0.00098 -0.00001 -0.00104
O2 0.00627 -0.00016 0.00052
O3 -0.00145 0.00003 0.00087
O4 -0.00282 -0.00074 0.00068
O5 -0.00982 -0.00400 -0.00681
O6 0.00732 0.00002 0.00069
O7 0.00922 -0.00088 -0.00022
O8 -0.00427 -0.00001 -0.00460
O9 0.00296 -0.00055 0.00048
O10 0.00482 -0.00021 0.00046
O11 0.00149 -0.00004 -0.00048
O12 0.00148 0.00000 -0.00064
O13 0.00486 0.00002 -0.00340
O14 -0.00008 -0.00001 0.00001
O15 -0.00250 -0.00001 -0.00202
O16 -0.00169 0.00000 0.00024
O17 0.00112 0.00000 -0.00128
O18 -0.00277 -0.00007 -0.00326
O19 0.00167 -0.00002 -0.00047
O20 -0.00272 -0.00005 0.00297
Ru1 0.00456 -0.00079 -0.01703
Ru2 -0.00180 -0.00041 0.01760
Ru3 -0.00005 0.00003 0.00079
Ru4 0.00214 0.00003 0.00113
Ta1 0.00476 -0.00001 0.00556
Ta2 -0.07096 0.00084 -0.00894
Ta3 -0.01167 -0.00015 0.02186
Ta4 -0.00242 0.00000 -0.00113
Tl1 0.06213 0.00824 0.00656
Tl2 -0.00148 0.00001 -0.00033
Tl3 0.00127 0.00000 0.00184
Tl4 0.00139 -0.00110 -0.01060

Tl1 moved by 0.01373 0.00604 0.00000; energy -120508.200087
O1 -0.00103 0.00000 0.00175
O2 -0.00889 0.00008 -0.00123
O3 0.00234 -0.00004 -0.00222
O4 -0.00237 0.00074 0.00053
O5 0.01496 0.00395 0.00366
O6 -0.00532 -0.00002 -0.00016
O7 -0.01184 0.00095 -0.00009
O8 -0.00022 0.00001 0.00328
O9 -0.00165 0.00055 0.00082
O10 0.00024 0.00021 0.00230
O11 0.00138 0.00003 0.00085
O12 0.00151 0.00000 0.00034
O13 -0.00026 -0.00001 0.00199
O14 -0.00086 0.00002 0.00134
O15 -0.00259 0.00001 -0.00072
O16 -0.00130 0.00000 0.00006
O17 0.00088 0.00001 0.00058
O18 0.00179 0.00006 0.00188
O19 0.00287 0.00002 0.00183
O20 -0.00238 0.00005 -0.00015
Ru1 -0.00611 0.00075 0.01714
Ru2 -0.00050 0.00045 -0.01797
Ru3 0.00196 -0.00003 -0.00103
Ru4 -0.00017 -0.00003 -0.00090
Ta1 0.00005 0.00001 0.00105
Ta2 0.07579 -0.00085 0.00230
Ta3 0.00690 0.00014 -0.01487
Ta4 -0.00239 0.00000 -0.00549
Tl1 -0.06391 -0.00819 -0.00371
Tl2 -0.00090 -0.00001 -0.00193
Tl3 0.00111 0.00000 0.00041
Tl4 0.00088 0.00114 0.00837

Tl1 moved by 0.00000 0.00000 -0.01500; energy -120508.199860
O1 -0.00157 0.00000 0.00750
O2 -0.01016 0.00000 -0.01303
O3 0.00101 0.00000 0.00522
O4 0.00298 0.00000 -0.02022
O5 0.00283 0.00000 -0.02451
O6 -0.00189 0.00000 -0.00832
O7 -0.00236 0.00000 -0.00860
O8 -0.00136 0.00000 0.00655
O9 -0.00409 0.00000 -0.01168
O10 0.00261 0.00000 0.00643
O11 -0.00247 0.00000 -0.00084
O12 0.00166 0.00000 0.00369
O13 0.00164 0.00000 0.00483
O14 -0.00198 0.00000 0.00608
O15 -0.00273 0.00000 0.00444
O16 -0.00147 0.00000 0.00379
O17 0.00030 0.00000 0.00689
O18 0.00097 0.00000 0.00485
O19 0.00483 0.00000 0.00826
O20 -0.00207 0.00000 0.00869
Ru1 -0.03241 0.00000 -0.01817
Ru2 0.02646 0.00000 -0.02161
Ru3 -0.00327 0.00000 -0.00750
Ru4 0.00443 0.00000 -0.00841
Ta1 0.00330 0.00000 -0.01354
Ta2 0.00668 0.00000 0.04580
Ta3 0.01594 0.00000 -0.00822
Ta4 -0.00170 0.00000 -0.01950
Tl1 0.00451 0.00000 0.09251
Tl2 -0.00206 0.00000 -0.00643
Tl3 0.00042 0.00000 -0.00455
Tl4 -0.00900 0.00000 -0.02038

Tl1 moved by 0.00000 0.00000 0.01500; energy -120508.199903
O1 -0.00042 0.00000 -0.00687
O2 0.00822 0.00000 0.01260
O3 -0.00002 0.00000 -0.00661
O4 -0.00781 0.00000 0.02143
O5 0.00227 0.00000 0.02000
O6 0.00393 0.00000 0.00925
O7 -0.00060 0.00000 0.00837
O8 -0.00322 0.00000 -0.00798
O9 0.00522 0.00000 0.01288
O10 0.00249 0.00000 -0.00378
O11 0.00544 0.00000 0.00140
O12 0.00133 0.00000 -0.00402
O13 0.00289 0.00000 -0.00624
O14 0.00105 0.00000 -0.00478
O15 -0.00236 0.00000 -0.00724
O16 -0.00152 0.00000 -0.00354
O17 0.00171 0.00000 -0.00768
O18 -0.00193 0.00000 -0.00627
O19 -0.00033 0.00000 -0.00699
O20 -0.00303 0.00000 -0.00602
Ru1 0.03006 0.00000 0.01817
Ru2 -0.02804 0.00000 0.02113
Ru3 0.00526 0.00000 0.00733
Ru4 -0.00252 0.00000 0.00874
Ta1 0.00150 0.00000 0.02032
Ta2 -0.00193 0.00000 -0.05266
Ta3 -0.02118 0.00000 0.01476
Ta4 -0.00313 0.00000 0.01307
Tl1 -0.00671 0.00000 -0.08844
Tl2 -0.00032 0.00000 0.00426
Tl3 0.00197 0.00000 0.00687
Tl4 0.01172 0.00000 0.01856
```

The force constants are Φ(iα, jβ) = −ΔF(jβ)/Δu(iα), with the forces at rest taken off. In the first cell the force on O1 changes by -0.20579 eV/Å along its shift, so its spring that way is 0.20579/0.015 = 13.719 eV/Å² from this one sense. The two senses are averaged, and symmetry supplies the other atoms.

An exact Φ is symmetric, and each row sums to zero over the atoms, since moving the whole crystal costs nothing. The raw one is asymmetric by 0.00058 eV/Å² in root mean square and 0.013 at most, and its sums miss zero by up to 0.00043. Both faults were taken out. That repair, weighted by the masses and applied to a mode's eigenvector, measures the mode's noise, which is taken as no less than the root-mean-square asymmetry divided by the mode's mean mass, weighted by the squared displacements. For the lowest mode its size is 2.91e-06 eV/Å²/amu, which is worth 521.47 × √2.91e-06 = 0.9 cm⁻¹. A mode whose frequency is under its own noise can't be told from zero.

Each site's own block of Φ gives the springs that hold it when all other atoms stand still, and the frequencies at which it would rattle alone:

| Site | Atoms | Principal springs (eV/Å²) | Lone frequencies (cm⁻¹) |
| --- | --- | --- | --- |
| O1 | 4 | 8.68 13.80 16.72 | 384 484 533 |
| O3 | 4 | 7.57 18.06 23.12 | 359 554 627 |
| O4 | 4 | 7.68 12.72 23.21 | 361 465 628 |
| O5 | 4 | 5.50 7.97 22.62 | 306 368 620 |
| O7 | 4 | 8.64 18.10 19.58 | 383 555 577 |
| Ru1 | 4 | 18.90 29.31 32.04 | 225 281 294 |
| Ta1 | 4 | 13.94 29.63 35.66 | 145 211 231 |
| Tl1 | 4 | 1.36 4.50 6.12 | 43 77 90 |

### The modes

Dividing Φ by the square roots of the two masses gives the dynamical matrix, whose eigenvalues are the squared frequencies. Three are the crystal's rigid translations, which leaves 93 optical modes. The matrix was first split by the point group's representations, so that each mode has a label however close two frequencies lie. By symmetry the optical modes are 16Ag + 8B1g + 16B2g + 8B3g, allowed in Raman spectra alone; 15B1u + 7B2u + 15B3u, allowed in infrared spectra alone; 8Au, allowed in neither.

For the highest mode the eigenvalue is 2.1761 eV/Å²/amu, and 521.47 × √2.1761 = 769.3 cm⁻¹. These are transverse frequencies, without the field of a long polar wave. The number of atoms that take part is the inverse of the sum of the squares of their shares of the kinetic energy.

| Mode | cm⁻¹ | THz | Symmetry | Allowed in | Atoms taking part | Kinetic energy and motion |
| --- | --- | --- | --- | --- | --- | --- |
| 1 | 38.0 | 1.14 | Au | silent | 4.0 | Tl 100% |
| 2 | 40.0 | 1.20 | B1g | Raman | 4.8 | Tl 92% |
| 3 | 44.1 | 1.32 | B3g | Raman | 4.0 | Tl 100% |
| 4 | 46.3 | 1.39 | B2u | infrared | 8.6 | Tl 63%, Ta 25% |
| 5 | 47.2 | 1.41 | Ag | Raman | 11.8 | Tl 51%, Ru 24% |
| 6 | 51.9 | 1.56 | B1u | infrared | 7.1 | Tl 71%, Ta 24% |
| 7 | 63.7 | 1.91 | B2g | Raman | 4.5 | Tl 94% |
| 8 | 70.5 | 2.11 | B1g | Raman | 9.8 | Ta 59%, Ru 22% |
| 9 | 73.1 | 2.19 | B1u | infrared | 8.9 | Tl 59%, Ta 31% |
| 10 | 74.3 | 2.23 | B3u | infrared | 4.3 | Tl 97% |
| 11 | 78.3 | 2.35 | B2g | Raman | 5.2 | Tl 88% |
| 12 | 78.3 | 2.35 | Ag | Raman | 7.8 | Tl 69%, Ru 17% |
| 13 | 81.4 | 2.44 | Au | silent | 4.9 | Ta 90% |
| 14 | 89.1 | 2.67 | B3u | infrared | 9.2 | Tl 63%, Ru 17% |
| 15 | 91.7 | 2.75 | B3g | Raman | 4.9 | Ta 90% |
| 16 | 100.5 | 3.01 | Ag | Raman | 6.8 | Tl 75%, Ru 18% |
| 17 | 105.7 | 3.17 | B3u | infrared | 12.6 | Ta 44%, Ru 33%, O 20% |
| 18 | 112.0 | 3.36 | B1u | infrared | 10.8 | Ta 52%, Tl 29%, O 18% |
| 19 | 116.0 | 3.48 | B2g | Raman | 10.2 | Ta 58%, Ru 22%, O 16% |
| 20 | 122.2 | 3.66 | B3u | infrared | 8.3 | Ta 67%, O 17%, Ru 15% |
| 21 | 124.4 | 3.73 | B1g | Raman | 10.0 | Ru 53%, Ta 34% |
| 22 | 124.9 | 3.75 | B2u | infrared | 10.0 | Ru 52%, Ta 35% |
| 23 | 134.5 | 4.03 | Au | silent | 5.6 | Ru 84% |
| 24 | 136.2 | 4.08 | B3g | Raman | 6.0 | Ru 81% |
| 25 | 146.7 | 4.40 | Ag | Raman | 9.7 | Ta 57%, Ru 28% |
| 26 | 168.2 | 5.04 | B2g | Raman | 11.0 | Ta 57%, O 19%, Ru 16% |
| 27 | 197.3 | 5.91 | B1u | infrared | 14.9 | Ru 39%, O 32%, Ta 25% |
| 28 | 199.4 | 5.98 | Ag | Raman | 8.2 | Ta 67%, Ru 18% |
| 29 | 215.9 | 6.47 | Ag | Raman | 15.0 | Ru 40%, O 29%, Ta 29% |
| 30 | 223.6 | 6.70 | B3u | infrared | 7.8 | Ru 70%, O 21% |
| 31 | 236.8 | 7.10 | B2g | Raman | 13.8 | Ru 37%, Ta 35%, O 23% |
| 32 | 264.8 | 7.94 | B1u | infrared | 13.3 | O 66%, Ru 31% |
| 33 | 270.8 | 8.12 | B2g | Raman | 13.9 | O 44%, Ru 41% |
| 34 | 273.9 | 8.21 | Au | silent | 5.0 | O 95%; stretches Ta–O |
| 35 | 274.0 | 8.22 | B2u | infrared | 5.3 | O 91%; stretches Ta–O |
| 36 | 285.1 | 8.55 | Au | silent | 4.0 | O 100% |
| 37 | 285.9 | 8.57 | B3g | Raman | 4.0 | O 100% |
| 38 | 289.3 | 8.67 | B3u | infrared | 10.0 | O 96% |
| 39 | 290.4 | 8.71 | B1u | infrared | 15.9 | O 58%, Ru 38% |
| 40 | 291.5 | 8.74 | B2g | Raman | 20.2 | O 76% |
| 41 | 295.3 | 8.85 | Ag | Raman | 11.5 | O 94% |
| 42 | 320.0 | 9.59 | B3u | infrared | 18.0 | O 80%, Ru 20% |
| 43 | 321.6 | 9.64 | Ag | Raman | 14.5 | O 78% |
| 44 | 325.0 | 9.74 | B2g | Raman | 14.0 | O 77%, Ru 22% |
| 45 | 327.6 | 9.82 | Ag | Raman | 13.6 | O 74%, Ru 22% |
| 46 | 332.0 | 9.95 | B2u | infrared | 4.9 | O 91% |
| 47 | 332.3 | 9.96 | B1g | Raman | 4.9 | O 90% |
| 48 | 333.2 | 9.99 | B1u | infrared | 10.1 | O 84% |
| 49 | 341.8 | 10.25 | B3u | infrared | 15.1 | O 88% |
| 50 | 395.1 | 11.85 | B1u | infrared | 15.1 | O 69%, Ru 26% |
| 51 | 412.0 | 12.35 | B1u | infrared | 14.6 | O 93% |
| 52 | 412.4 | 12.36 | B2g | Raman | 20.1 | O 95% |
| 53 | 419.7 | 12.58 | Ag | Raman | 11.5 | O 91%; stretches Ta–O |
| 54 | 425.2 | 12.75 | B3u | infrared | 13.7 | O 99% |
| 55 | 427.6 | 12.82 | B3g | Raman | 9.0 | O 93%; stretches Ta–O and Ru–O |
| 56 | 432.5 | 12.97 | Ag | Raman | 13.7 | O 99% |
| 57 | 434.4 | 13.02 | B1g | Raman | 6.9 | O 99%; stretches Ta–O |
| 58 | 437.5 | 13.12 | B2g | Raman | 18.7 | O 95% |
| 59 | 452.7 | 13.57 | B1u | infrared | 17.7 | O 85% |
| 60 | 460.1 | 13.79 | Au | silent | 9.5 | O 87%; stretches Ru–O |
| 61 | 461.6 | 13.84 | B2g | Raman | 15.7 | O 64%, Ru 36% |
| 62 | 466.5 | 13.99 | B1u | infrared | 15.6 | O 83%; stretches Ta–O |
| 63 | 468.0 | 14.03 | B3u | infrared | 13.5 | O 81%, Ta 16%; stretches Ta–O |
| 64 | 475.4 | 14.25 | B2u | infrared | 6.3 | O 98%; stretches Ru–O |
| 65 | 483.0 | 14.48 | B3g | Raman | 13.9 | O 93%; stretches Ru–O and Ta–O |
| 66 | 490.7 | 14.71 | B1g | Raman | 8.7 | O 98%; stretches Ru–O |
| 67 | 492.8 | 14.77 | B3u | infrared | 6.4 | O 94%; stretches Ru–O |
| 68 | 496.3 | 14.88 | Ag | Raman | 5.7 | O 95%; stretches Ru–O |
| 69 | 507.4 | 15.21 | B3u | infrared | 10.5 | O 93%; stretches Ta–O |
| 70 | 515.6 | 15.46 | B1g | Raman | 11.5 | O 90%; stretches Ru–O |
| 71 | 523.7 | 15.70 | B2u | infrared | 13.1 | O 90%; stretches Ru–O |
| 72 | 524.2 | 15.72 | B3g | Raman | 12.2 | O 98%; stretches Ru–O |
| 73 | 531.7 | 15.94 | Au | silent | 12.4 | O 98%; stretches Ru–O |
| 74 | 549.7 | 16.48 | Ag | Raman | 7.5 | O 98%; stretches Ta–O |
| 75 | 554.1 | 16.61 | B2g | Raman | 6.0 | O 99%; stretches Ta–O |
| 76 | 582.2 | 17.45 | B3u | infrared | 13.4 | O 90%; stretches Ta–O and Ru–O |
| 77 | 590.9 | 17.72 | B1u | infrared | 14.5 | O 97%; stretches Ta–O and Ru–O |
| 78 | 595.3 | 17.85 | Ag | Raman | 13.6 | O 92%; stretches Ta–O and Ru–O |
| 79 | 605.5 | 18.15 | B2g | Raman | 13.1 | O 99%; stretches Ta–O and Ru–O |
| 80 | 640.0 | 19.19 | B1u | infrared | 12.0 | O 96%; stretches Ta–O and Ru–O |
| 81 | 641.2 | 19.22 | B2g | Raman | 9.0 | O 98%; stretches Ta–O |
| 82 | 641.3 | 19.23 | Ag | Raman | 9.3 | O 98%; stretches Ta–O |
| 83 | 644.0 | 19.31 | B1g | Raman | 8.3 | O 97%; stretches Ta–O and Ru–O |
| 84 | 646.2 | 19.37 | B2u | infrared | 8.6 | O 98%; stretches Ta–O and Ru–O |
| 85 | 647.0 | 19.40 | B3g | Raman | 8.4 | O 97%; stretches Ta–O and Ru–O |
| 86 | 649.5 | 19.47 | Au | silent | 8.7 | O 97%; stretches Ta–O and Ru–O |
| 87 | 666.3 | 19.97 | B3u | infrared | 13.7 | O 96%; stretches Ta–O |
| 88 | 708.9 | 21.25 | Ag | Raman | 9.5 | O 98%; stretches Ta–O and Ru–O |
| 89 | 713.5 | 21.39 | B3u | infrared | 13.2 | O 100%; stretches Ta–O |
| 90 | 715.6 | 21.45 | B1u | infrared | 15.6 | O 96%; stretches Ta–O |
| 91 | 721.5 | 21.63 | B2g | Raman | 10.9 | O 92%; stretches Ta–O and Ru–O |
| 92 | 769.2 | 23.06 | B1u | infrared | 5.6 | O 100%; stretches Ru–O |
| 93 | 769.3 | 23.06 | B2g | Raman | 5.5 | O 100%; stretches Ru–O |

The eigenvectors of the lowest and highest modes follow, weighted by mass and of unit length, with one partner of any degenerate set:

| Atom | 38 cm⁻¹ (Au) | 40 cm⁻¹ (B1g) | 44 cm⁻¹ (B3g) | 769 cm⁻¹ (B1u) | 769 cm⁻¹ (B2g) |
| --- | --- | --- | --- | --- | --- |
| O1 | 0.000 0.003 0.000 | 0.000 -0.002 0.000 | 0.000 -0.001 0.000 | 0.018 0.000 -0.027 | 0.000 0.000 -0.001 |
| O2 | 0.000 -0.003 0.000 | 0.000 -0.002 0.000 | 0.000 0.001 0.000 | -0.018 0.000 -0.027 | 0.000 0.000 -0.001 |
| O3 | 0.000 0.000 0.000 | 0.000 -0.035 0.000 | 0.000 0.001 0.000 | 0.059 0.000 -0.108 | -0.052 0.000 0.090 |
| O4 | 0.000 -0.002 0.000 | 0.000 -0.033 0.000 | 0.000 0.002 0.000 | -0.084 0.000 0.126 | 0.093 0.000 -0.139 |
| O5 | 0.000 -0.019 0.000 | 0.000 -0.047 0.000 | 0.000 0.018 0.000 | 0.458 0.000 0.008 | -0.458 0.000 -0.015 |
| O6 | 0.000 -0.003 0.000 | 0.000 0.002 0.000 | 0.000 -0.001 0.000 | -0.018 0.000 -0.027 | 0.000 0.000 0.001 |
| O7 | 0.000 -0.002 0.000 | 0.000 -0.022 0.000 | 0.000 -0.001 0.000 | 0.009 0.000 0.007 | 0.000 0.000 -0.007 |
| O8 | 0.000 0.002 0.000 | 0.000 -0.033 0.000 | 0.000 -0.002 0.000 | 0.084 0.000 0.126 | -0.093 0.000 -0.139 |
| O9 | 0.000 0.000 0.000 | 0.000 -0.035 0.000 | 0.000 -0.001 0.000 | -0.059 0.000 -0.108 | 0.052 0.000 0.090 |
| O10 | 0.000 0.019 0.000 | 0.000 -0.047 0.000 | 0.000 -0.018 0.000 | -0.458 0.000 0.008 | 0.458 0.000 -0.015 |
| O11 | 0.000 -0.002 0.000 | 0.000 0.022 0.000 | 0.000 0.001 0.000 | 0.009 0.000 0.007 | 0.000 0.000 0.007 |
| O12 | 0.000 0.002 0.000 | 0.000 0.022 0.000 | 0.000 -0.001 0.000 | -0.009 0.000 0.007 | 0.000 0.000 0.007 |
| O13 | 0.000 -0.002 0.000 | 0.000 0.033 0.000 | 0.000 -0.002 0.000 | -0.084 0.000 0.126 | -0.093 0.000 0.139 |
| O14 | 0.000 0.000 0.000 | 0.000 0.035 0.000 | 0.000 -0.001 0.000 | 0.059 0.000 -0.108 | 0.052 0.000 -0.090 |
| O15 | 0.000 0.019 0.000 | 0.000 0.047 0.000 | 0.000 0.018 0.000 | -0.458 0.000 0.008 | -0.458 0.000 0.015 |
| O16 | 0.000 0.002 0.000 | 0.000 -0.022 0.000 | 0.000 0.001 0.000 | -0.009 0.000 0.007 | 0.000 0.000 -0.007 |
| O17 | 0.000 0.003 0.000 | 0.000 0.002 0.000 | 0.000 0.001 0.000 | 0.018 0.000 -0.027 | 0.000 0.000 0.001 |
| O18 | 0.000 0.000 0.000 | 0.000 0.035 0.000 | 0.000 0.001 0.000 | -0.059 0.000 -0.108 | -0.052 0.000 -0.090 |
| O19 | 0.000 0.002 0.000 | 0.000 0.033 0.000 | 0.000 0.002 0.000 | 0.084 0.000 0.126 | 0.093 0.000 0.139 |
| O20 | 0.000 -0.019 0.000 | 0.000 0.047 0.000 | 0.000 -0.018 0.000 | 0.458 0.000 0.008 | 0.458 0.000 0.015 |
| Ru1 | 0.000 -0.002 0.000 | 0.000 -0.098 0.000 | 0.000 0.004 0.000 | -0.009 0.000 0.002 | 0.009 0.000 0.007 |
| Ru2 | 0.000 0.002 0.000 | 0.000 -0.098 0.000 | 0.000 -0.004 0.000 | 0.009 0.000 0.002 | -0.009 0.000 0.007 |
| Ru3 | 0.000 -0.002 0.000 | 0.000 0.098 0.000 | 0.000 -0.004 0.000 | -0.009 0.000 0.002 | -0.009 0.000 -0.007 |
| Ru4 | 0.000 0.002 0.000 | 0.000 0.098 0.000 | 0.000 0.004 0.000 | 0.009 0.000 0.002 | 0.009 0.000 -0.007 |
| Ta1 | 0.000 0.003 0.000 | 0.000 -0.080 0.000 | 0.000 0.007 0.000 | -0.028 0.000 -0.003 | 0.026 0.000 0.012 |
| Ta2 | 0.000 -0.003 0.000 | 0.000 -0.080 0.000 | 0.000 -0.007 0.000 | 0.028 0.000 -0.003 | -0.026 0.000 0.012 |
| Ta3 | 0.000 -0.003 0.000 | 0.000 0.080 0.000 | 0.000 0.007 0.000 | 0.028 0.000 -0.003 | 0.026 0.000 -0.012 |
| Ta4 | 0.000 0.003 0.000 | 0.000 0.080 0.000 | 0.000 -0.007 0.000 | -0.028 0.000 -0.003 | -0.026 0.000 -0.012 |
| Tl1 | 0.000 -0.500 0.000 | 0.000 -0.479 0.000 | 0.000 0.500 0.000 | -0.005 0.000 0.000 | 0.005 0.000 0.002 |
| Tl2 | 0.000 0.500 0.000 | 0.000 -0.479 0.000 | 0.000 -0.500 0.000 | 0.005 0.000 0.000 | -0.005 0.000 0.002 |
| Tl3 | 0.000 0.500 0.000 | 0.000 0.479 0.000 | 0.000 0.500 0.000 | 0.005 0.000 0.000 | 0.005 0.000 -0.002 |
| Tl4 | 0.000 -0.500 0.000 | 0.000 0.479 0.000 | 0.000 -0.500 0.000 | -0.005 0.000 0.000 | -0.005 0.000 -0.002 |

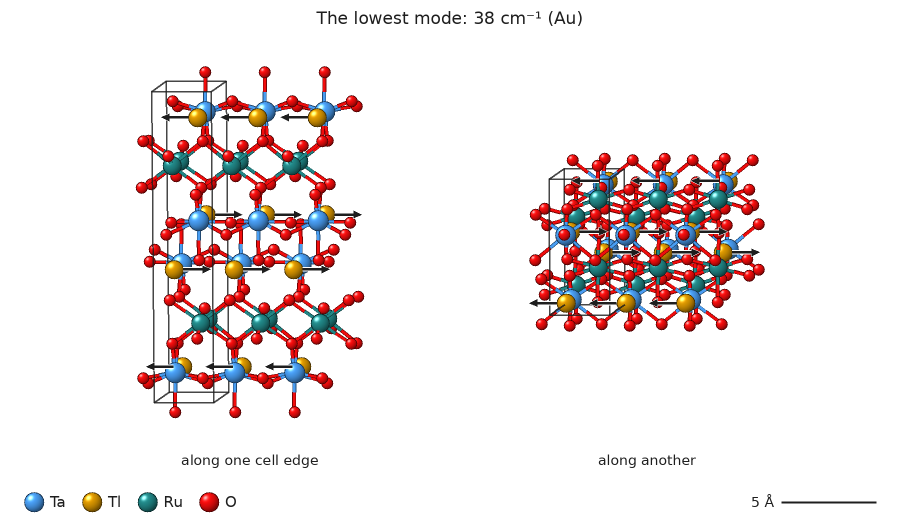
The lowest mode of polymorph S9 of TaTlRuO5, at 38 cm⁻¹ (Au). Its kinetic energy and motion: Tl 100%. The arrows give the atoms' displacements, much enlarged and seen along two edges of the cell. Those under 15% of the largest are left out.

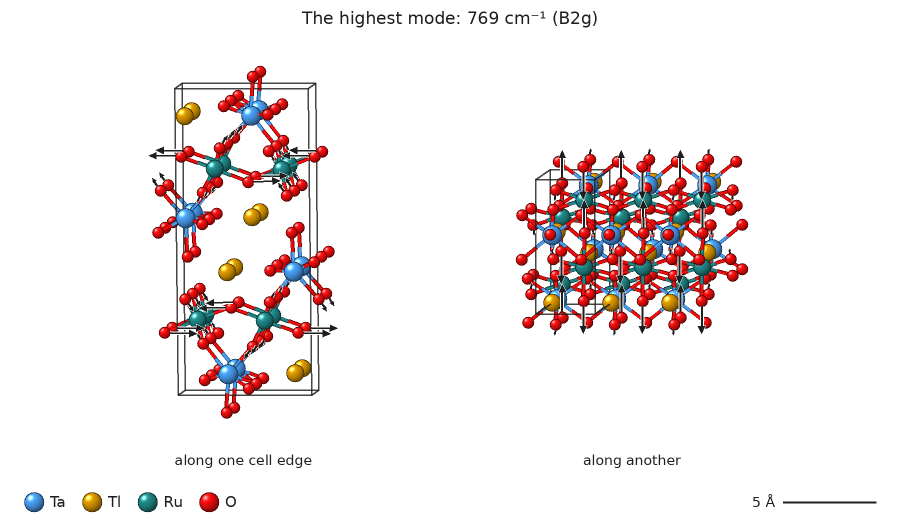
The highest mode of polymorph S9 of TaTlRuO5, at 769 cm⁻¹ (B2g). Its kinetic energy and motion: O 100%; stretches Ru–O. The arrows give the atoms' displacements, much enlarged and seen along two edges of the cell. Those under 15% of the largest are left out.

### Convergence and error bars

To test the settings, a mode was frozen in, by 0.03 Å for the atom that moves most, in both senses. The table has its normal coordinate Q in Å √amu, and the returned forces projected on it, in eV/(Å √amu). The frequency is 521.47 times the root of (F₋ − F₊)/2Q.

| Mode | k-mesh | Cutoff (eV) | Q | F₊ | F₋ | cm⁻¹ |
| --- | --- | --- | --- | --- | --- | --- |
| 274 cm⁻¹ (B2u) | 9×4×2 | 500 | 0.25788 | -0.071247 | 0.071247 | 274.10 |
| 274 cm⁻¹ (B2u) | 14×6×3 | 500 | 0.25788 | -0.071243 | 0.071243 | 274.09 |
| 274 cm⁻¹ (B2u) | 9×4×2 | 650 | 0.25788 | -0.071206 | 0.071206 | 274.02 |
| 769 cm⁻¹ (B2g) | 9×4×2 | 500 | 0.26176 | -0.569753 | 0.569754 | 769.35 |
| 769 cm⁻¹ (B2g) | 14×6×3 | 500 | 0.26176 | -0.569676 | 0.569676 | 769.29 |
| 769 cm⁻¹ (B2g) | 9×4×2 | 650 | 0.26176 | -0.569512 | 0.569512 | 769.18 |

So the mode at 274 cm⁻¹ (B2u) moves by 0.01 for the finer mesh, 0.08 for the higher cutoff, 0.06 for freezing the mode in place of single atoms and 0.02 for the noise in the force constants, which add in quadrature to ±0.2 cm⁻¹.

So the mode at 769 cm⁻¹ (B2g) moves by 0.05 for the finer mesh, 0.16 for the higher cutoff, 0.09 for freezing the mode in place of single atoms and 0.01 for the noise in the force constants, which add in quadrature to ±0.2 cm⁻¹.

The error bars are numerical, and rounded up. They leave out the functional's own error, which is usually the larger, and all effects of temperature.

### Against the learned potential

The search for structures calculated the same modes in its learned interatomic potential, which is neither PET-MAD nor PET-OMat, and returned the frequencies in the last column.

| Place | DFT (cm⁻¹) | Potential (cm⁻¹) |
| --- | --- | --- |
| 1 | 38 | 35 |
| 2 | 40 | 38 |
| 3 | 44 | 39 |
| 4 | 46 | 45 |
| 5 | 47 | 47 |
| 6 | 52 | 51 |
| 7 | 64 | 62 |
| 8 | 71 | 68 |
| 9 | 73 | 69 |
| 10 | 74 | 74 |
| 11 | 78 | 75 |
| 12 | 78 | 77 |
| 13 | 81 | 81 |
| 14 | 89 | 88 |
| 15 | 92 | 95 |
| 16 | 100 | 97 |
| 17 | 106 | 104 |
| 18 | 112 | 111 |
| 19 | 116 | 114 |
| 20 | 122 | 122 |
| 21 | 124 | 125 |
| 22 | 125 | 126 |
| 23 | 135 | 129 |
| 24 | 136 | 130 |
| 25 | 147 | 149 |
| 26 | 168 | 167 |
| 27 | 197 | 184 |
| 28 | 199 | 198 |
| 29 | 216 | 219 |
| 30 | 224 | 222 |
| 31 | 237 | 227 |
| 32 | 265 | 232 |
| 33 | 271 | 238 |
| 34 | 274 | 275 |
| 35 | 274 | 278 |
| 36 | 285 | 291 |
| 37 | 286 | 293 |
| 38 | 289 | 293 |
| 39 | 290 | 295 |
| 40 | 292 | 297 |
| 41 | 295 | 299 |
| 42 | 320 | 315 |
| 43 | 322 | 320 |
| 44 | 325 | 321 |
| 45 | 328 | 327 |
| 46 | 332 | 348 |
| 47 | 332 | 357 |
| 48 | 333 | 360 |
| 49 | 342 | 360 |
| 50 | 395 | 360 |
| 51 | 412 | 382 |
| 52 | 412 | 405 |
| 53 | 420 | 411 |
| 54 | 425 | 414 |
| 55 | 428 | 423 |
| 56 | 433 | 432 |
| 57 | 434 | 436 |
| 58 | 437 | 437 |
| 59 | 453 | 448 |
| 60 | 460 | 455 |
| 61 | 462 | 459 |
| 62 | 467 | 467 |
| 63 | 468 | 468 |
| 64 | 475 | 470 |
| 65 | 483 | 472 |
| 66 | 491 | 495 |
| 67 | 493 | 498 |
| 68 | 496 | 513 |
| 69 | 507 | 521 |
| 70 | 516 | 522 |
| 71 | 524 | 531 |
| 72 | 524 | 548 |
| 73 | 532 | 551 |
| 74 | 550 | 557 |
| 75 | 554 | 560 |
| 76 | 582 | 574 |
| 77 | 591 | 591 |
| 78 | 595 | 596 |
| 79 | 605 | 612 |
| 80 | 640 | 637 |
| 81 | 641 | 638 |
| 82 | 641 | 640 |
| 83 | 644 | 642 |
| 84 | 646 | 642 |
| 85 | 647 | 644 |
| 86 | 649 | 644 |
| 87 | 666 | 648 |
| 88 | 709 | 705 |
| 89 | 714 | 706 |
| 90 | 716 | 707 |
| 91 | 721 | 710 |
| 92 | 769 | 713 |
| 93 | 769 | 715 |

Paired in order of frequency, the learned potential's 93 optical modes differ from DFT's by 13 cm⁻¹ in root mean square, and by 56 at most. Above 100 cm⁻¹ the potential is 0.4% lower at the median. Its lowest is 35 cm⁻¹ and its highest 715. Each method is on its own relaxed cell.

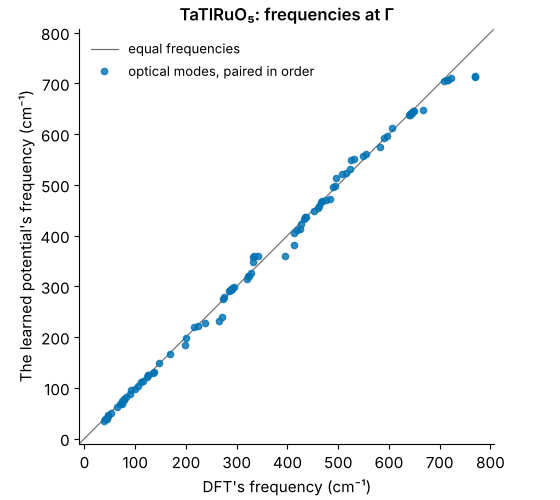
The optical frequencies at Γ of polymorph S9 of TaTlRuO5, in the learned potential against DFT, paired in order of frequency and not by symmetry. An imaginary frequency is drawn as negative.

```
Our DFT code, r²SCAN+rVV10+U with spin, the search for a lower electronic state: 32 atoms (Pnma at rest), 5×3×1 k-points, 500 eV, 32 s on one NVIDIA H100 GPU
Our DFT code, r²SCAN+rVV10+U with spin, a relaxation of the cell and the atoms: 32 atoms (Pnma at rest), 9×4×2 k-points, 500 eV, 10 s on one NVIDIA H100 GPU
Our DFT code, r²SCAN+rVV10+U with spin, the forces and stress at rest: 32 atoms (Pnma at rest), 9×4×2 k-points, 500 eV, 4 s on one NVIDIA H100 GPU
Our DFT code, r²SCAN+rVV10+U with spin, the forces of a displaced cell: 32 atoms (Pnma at rest), 9×4×2 k-points, 500 eV, 6 s (median of 32 runs) on one NVIDIA H100 GPU
Our DFT code, r²SCAN+rVV10+U with spin, the forces of a frozen mode: 32 atoms (Pnma at rest), 9×4×2 k-points, 500 eV, 5 s (median of 4 runs) on one NVIDIA H100 GPU
Our DFT code, r²SCAN+rVV10+U with spin, the forces of a frozen mode: 32 atoms (Pnma at rest), 14×6×3 k-points, 500 eV, 7 s (median of 4 runs) on one NVIDIA H100 GPU
Our DFT code, r²SCAN+rVV10+U with spin, the forces of a frozen mode: 32 atoms (Pnma at rest), 9×4×2 k-points, 650 eV, 5 s (median of 4 runs) on one NVIDIA H100 GPU
```

### Limits

Only Γ was calculated, so these modes say nothing of distortions that enlarge the cell. They are harmonic, at 0 K.

## The vibrations under pressure: polymorph S9 of TaTlRuO5

The modes are from r²SCAN+rVV10 with a Hubbard U of 3.64 eV on Ru, in our DFT code. The log of the vibrations tells of the spins and the U.

Pressure shortens bonds and usually raises their frequencies, and a mode that falls instead may point to a coming distortion. The elastic constants and the atoms' shifts under strain, from strained cells, gave the cell and the atoms for a small pressure of each sign. Each of those cells then had its force constants calculated as the relaxed one had, by displacements of 0.015 Å in r²SCAN+rVV10 with a Hubbard U of 3.64 eV on Ru, in our DFT code.

### The squeezed cell

Its vectors, as rows in Å, are:

```
  0.0000   -3.1771    0.0000
 -7.2106    0.0000    0.0000
  0.0000    0.0000  -16.5185
```

It returned this stress in GPa, positive in tension:

```
-2.0729   0.0000   0.0000
 0.0000  -2.0701   0.0000
 0.0000   0.0000  -2.0738
```

So its pressure is +2.0664 GPa from the relaxed cell's 0.0058, at a volume -1.20% from it. The largest force left on an atom is 5.0 meV/Å. Its displaced cells returned these forces in eV/Å, with the shifts in Å:

```
at rest
O1 -0.00128 0.00000 -0.00098
O2 -0.00128 0.00000 0.00099
O3 -0.00179 0.00000 0.00128
O4 -0.00278 0.00000 0.00247
O5 0.00218 0.00000 -0.00049
O6 0.00128 0.00000 -0.00099
O7 0.00105 0.00000 -0.00137
O8 -0.00278 0.00000 -0.00247
O9 -0.00179 0.00000 -0.00127
O10 0.00218 0.00000 0.00049
O11 -0.00105 0.00000 0.00137
O12 -0.00106 0.00000 -0.00137
O13 0.00278 0.00000 -0.00247
O14 0.00179 0.00000 -0.00128
O15 -0.00218 0.00000 -0.00049
O16 0.00106 0.00000 0.00137
O17 0.00128 0.00000 0.00098
O18 0.00179 0.00000 0.00127
O19 0.00278 0.00000 0.00247
O20 -0.00218 0.00000 0.00049
Ru1 -0.00041 0.00000 0.00015
Ru2 -0.00041 0.00000 -0.00015
Ru3 0.00041 0.00000 -0.00015
Ru4 0.00041 0.00000 0.00015
Ta1 0.00495 0.00000 0.00091
Ta2 0.00495 0.00000 -0.00091
Ta3 -0.00495 0.00000 0.00091
Ta4 -0.00495 0.00000 -0.00091
Tl1 -0.00181 0.00000 -0.00199
Tl2 -0.00181 0.00000 0.00199
Tl3 0.00181 0.00000 -0.00199
Tl4 0.00181 0.00000 0.00199

O1 moved by -0.01373 -0.00605 0.00000
O1 0.20328 0.05664 -0.01967
O2 -0.00115 0.00001 0.00201
O3 -0.00953 0.00259 0.00700
O4 -0.00395 0.00025 0.00429
O5 0.00249 -0.00009 -0.00042
O6 0.00140 -0.00001 -0.00006
O7 0.00097 -0.00010 -0.00093
O8 0.00771 -0.01078 0.00094
O9 -0.00164 -0.00069 -0.00085
O10 0.00193 -0.00042 -0.00414
O11 -0.00106 -0.00002 0.00186
O12 0.00199 -0.01078 0.02457
O13 0.00226 -0.00020 -0.00139
O14 0.00191 -0.00164 -0.00046
O15 -0.00193 -0.00014 -0.00106
O16 -0.09333 -0.01168 0.00903
O17 -0.00639 -0.02018 -0.04003
O18 0.00195 -0.00011 0.00195
O19 0.00915 -0.00155 0.00538
O20 -0.00219 0.00000 0.00109
Ru1 0.00371 -0.00084 -0.00197
Ru2 -0.00168 0.00135 -0.00040
Ru3 0.00159 0.00033 -0.00158
Ru4 0.00093 0.00020 -0.00066
Ta1 -0.07174 -0.00124 0.02495
Ta2 0.00522 0.00002 -0.00287
Ta3 -0.00511 -0.00001 -0.00114
Ta4 -0.06110 -0.00078 -0.01527
Tl1 -0.00177 0.00000 -0.00255
Tl2 0.00585 -0.00014 0.01020
Tl3 0.00829 0.00002 0.00087
Tl4 0.00193 0.00000 0.00130

O1 moved by 0.01373 0.00605 0.00000
O1 -0.20094 -0.05322 0.01505
O2 -0.00141 -0.00001 0.00002
O3 0.00598 -0.00250 -0.00442
O4 -0.00164 -0.00023 0.00073
O5 0.00190 0.00010 -0.00052
O6 0.00117 0.00002 -0.00185
O7 0.00113 0.00009 -0.00178
O8 -0.01327 0.01064 -0.00586
O9 -0.00194 0.00067 -0.00167
O10 0.00240 0.00044 0.00517
O11 -0.00105 0.00002 0.00091
O12 -0.00424 0.01112 -0.02762
O13 0.00327 0.00020 -0.00349
O14 0.00148 0.00167 -0.00192
O15 -0.00245 0.00015 0.00004
O16 0.09257 0.01155 -0.00588
O17 0.00917 0.01922 0.04158
O18 0.00165 0.00011 0.00064
O19 -0.00340 0.00153 -0.00031
O20 -0.00217 0.00000 -0.00006
Ru1 -0.00457 0.00080 0.00216
Ru2 0.00092 -0.00132 0.00014
Ru3 -0.00074 -0.00033 0.00120
Ru4 -0.00013 -0.00020 0.00088
Ta1 0.07859 -0.00155 -0.02029
Ta2 0.00468 -0.00002 0.00092
Ta3 -0.00479 0.00001 0.00282
Ta4 0.05160 0.00081 0.01316
Tl1 -0.00183 0.00000 -0.00147
Tl2 -0.00897 0.00024 -0.00619
Tl3 -0.00467 -0.00002 -0.00471
Tl4 0.00169 0.00000 0.00263

O1 moved by 0.00000 0.00000 -0.01500
O1 -0.01978 0.00000 0.24961
O2 -0.00237 0.00000 -0.00782
O3 0.00045 0.00000 -0.00323
O4 -0.00044 0.00000 -0.00456
O5 0.00475 0.00000 -0.00737
O6 0.00029 0.00000 -0.01036
O7 0.00112 0.00000 -0.00693
O8 -0.01184 0.00000 -0.05361
O9 -0.00726 0.00000 -0.01120
O10 -0.00130 0.00000 0.00383
O11 -0.00076 0.00000 -0.00356
O12 0.01431 0.00000 -0.02708
O13 0.00692 0.00000 -0.01252
O14 0.01801 0.00000 -0.02010
O15 -0.00168 0.00000 0.00249
O16 0.04049 0.00000 0.02568
O17 -0.04377 0.00000 -0.00075
O18 -0.00114 0.00000 -0.00581
O19 -0.02138 0.00000 -0.01965
O20 -0.00259 0.00000 -0.00630
Ru1 -0.00193 0.00000 0.00573
Ru2 0.00859 0.00000 0.01841
Ru3 -0.00185 0.00000 0.01009
Ru4 0.00248 0.00000 0.01038
Ta1 0.01145 0.00000 -0.09117
Ta2 0.00858 0.00000 0.01958
Ta3 -0.00404 0.00000 0.02131
Ta4 0.00913 0.00000 -0.06729
Tl1 -0.00331 0.00000 0.00514
Tl2 -0.00317 0.00000 -0.01118
Tl3 0.00120 0.00000 -0.01101
Tl4 0.00080 0.00000 0.00923

O1 moved by 0.00000 0.00000 0.01500
O1 0.01808 0.00000 -0.24027
O2 -0.00020 0.00000 0.00969
O3 -0.00395 0.00000 0.00551
O4 -0.00505 0.00000 0.00937
O5 -0.00045 0.00000 0.00631
O6 0.00225 0.00000 0.00828
O7 0.00098 0.00000 0.00416
O8 0.00639 0.00000 0.04945
O9 0.00367 0.00000 0.00867
O10 0.00579 0.00000 -0.00294
O11 -0.00133 0.00000 0.00624
O12 -0.01580 0.00000 0.02375
O13 -0.00131 0.00000 0.00744
O14 -0.01400 0.00000 0.01716
O15 -0.00267 0.00000 -0.00337
O16 -0.03785 0.00000 -0.02326
O17 0.04542 0.00000 0.00316
O18 0.00470 0.00000 0.00827
O19 0.02633 0.00000 0.02418
O20 -0.00179 0.00000 0.00718
Ru1 0.00111 0.00000 -0.00521
Ru2 -0.00949 0.00000 -0.01867
Ru3 0.00263 0.00000 -0.01028
Ru4 -0.00162 0.00000 -0.00999
Ta1 -0.00277 0.00000 0.09272
Ta2 0.00127 0.00000 -0.02118
Ta3 -0.00586 0.00000 -0.01926
Ta4 -0.01902 0.00000 0.05511
Tl1 -0.00030 0.00000 -0.00905
Tl2 -0.00032 0.00000 0.01513
Tl3 0.00236 0.00000 0.00689
Tl4 0.00280 0.00000 -0.00517

O3 moved by -0.01373 -0.00605 0.00000
O1 -0.00901 0.00251 0.00103
O2 -0.00114 -0.00069 0.00594
O3 0.14924 0.11363 -0.08988
O4 -0.00258 -0.00796 0.01974
O5 0.00031 -0.00648 -0.01689
O6 0.00143 -0.00011 0.00165
O7 -0.00017 0.00061 -0.00118
O8 -0.04834 0.00230 -0.01336
O9 -0.00520 -0.00022 -0.00335
O10 -0.02868 -0.00289 0.00283
O11 -0.00063 0.00001 0.00233
O12 -0.00494 -0.00004 -0.00268
O13 0.00175 -0.00002 -0.00018
O14 0.00101 0.00001 0.00067
O15 -0.00213 0.00000 0.00030
O16 0.01108 -0.02877 0.01467
O17 0.00149 -0.00163 0.01554
O18 0.00268 0.00001 0.00318
O19 0.00456 0.00001 0.00623
O20 -0.00215 -0.00001 0.00193
Ru1 -0.07402 -0.06486 0.05100
Ru2 0.01913 -0.00035 0.00922
Ru3 0.00008 0.00001 -0.00229
Ru4 0.00025 -0.00002 -0.00259
Ta1 -0.02269 -0.00294 0.01722
Ta2 0.01425 -0.00133 -0.00931
Ta3 -0.00563 -0.00007 -0.00511
Ta4 0.00192 -0.00010 -0.00860
Tl1 -0.00370 0.00001 -0.00155
Tl2 0.00019 -0.00054 0.00628
Tl3 -0.00055 -0.00007 -0.00339
Tl4 0.00219 -0.00002 0.00057

O3 moved by 0.01373 0.00605 0.00000
O1 0.00650 -0.00258 -0.00300
O2 -0.00144 0.00068 -0.00407
O3 -0.15385 -0.11030 0.09266
O4 -0.00271 0.00769 -0.01494
O5 0.00406 0.00677 0.01618
O6 0.00113 0.00012 -0.00369
O7 0.00230 -0.00061 -0.00156
O8 0.04404 -0.00248 0.00861
O9 0.00168 0.00023 0.00090
O10 0.03243 0.00268 -0.00154
O11 -0.00148 -0.00001 0.00038
O12 0.00282 0.00003 -0.00009
O13 0.00384 0.00002 -0.00483
O14 0.00258 0.00000 -0.00327
O15 -0.00224 0.00001 -0.00132
O16 -0.00937 0.02889 -0.01215
O17 0.00105 0.00168 -0.01375
O18 0.00089 -0.00001 -0.00068
O19 0.00098 0.00000 -0.00134
O20 -0.00221 0.00001 -0.00098
Ru1 0.07269 0.06211 -0.04855
Ru2 -0.01985 0.00022 -0.00975
Ru3 0.00077 -0.00001 0.00204
Ru4 0.00056 0.00002 0.00295
Ta1 0.03391 0.00276 -0.01781
Ta2 -0.00457 0.00131 0.00768
Ta3 -0.00425 0.00007 0.00706
Ta4 -0.01182 0.00011 0.00689
Tl1 0.00014 -0.00002 -0.00238
Tl2 -0.00415 0.00054 -0.00256
Tl3 0.00417 0.00007 -0.00055
Tl4 0.00141 0.00002 0.00344

O3 moved by 0.00000 0.00000 -0.01500
O1 0.00503 0.00000 -0.00541
O2 -0.00173 0.00000 -0.00898
O3 -0.10166 0.00000 0.31125
O4 0.01425 0.00000 -0.01907
O5 -0.02162 0.00000 -0.01748
O6 0.00056 0.00000 -0.00805
O7 0.00241 0.00000 -0.00268
O8 0.01759 0.00000 0.02910
O9 0.00057 0.00000 0.00247
O10 0.01841 0.00000 0.01425
O11 -0.00103 0.00000 -0.00250
O12 0.00202 0.00000 -0.00468
O13 0.00552 0.00000 -0.00971
O14 0.00396 0.00000 -0.00755
O15 -0.00195 0.00000 -0.00489
O16 0.00662 0.00000 -0.05596
O17 0.00206 0.00000 -0.01780
O18 -0.00032 0.00000 -0.00433
O19 -0.00124 0.00000 -0.00623
O20 -0.00233 0.00000 -0.00505
Ru1 0.04749 0.00000 -0.17219
Ru2 0.00359 0.00000 -0.01802
Ru3 0.00252 0.00000 0.00742
Ru4 -0.00131 0.00000 0.00803
Ta1 0.02005 0.00000 -0.06161
Ta2 -0.00807 0.00000 0.01680
Ta3 -0.00409 0.00000 0.01752
Ta4 -0.01102 0.00000 0.02049
Tl1 -0.00009 0.00000 0.00404
Tl2 -0.00207 0.00000 -0.01054
Tl3 0.00482 0.00000 0.00380
Tl4 0.00107 0.00000 0.00754

O3 moved by 0.00000 0.00000 0.01500
O1 -0.00745 0.00000 0.00333
O2 -0.00083 0.00000 0.01089
O3 0.09792 0.00000 -0.30943
O4 -0.01990 0.00000 0.02453
O5 0.02675 0.00000 0.01673
O6 0.00200 0.00000 0.00602
O7 -0.00030 0.00000 -0.00004
O8 -0.02332 0.00000 -0.03360
O9 -0.00408 0.00000 -0.00499
O10 -0.01378 0.00000 -0.01354
O11 -0.00108 0.00000 0.00520
O12 -0.00404 0.00000 0.00194
O13 0.00006 0.00000 0.00470
O14 -0.00035 0.00000 0.00494
O15 -0.00242 0.00000 0.00391
O16 -0.00461 0.00000 0.05722
O17 0.00046 0.00000 0.01945
O18 0.00389 0.00000 0.00683
O19 0.00675 0.00000 0.01110
O20 -0.00203 0.00000 0.00597
Ru1 -0.05256 0.00000 0.17869
Ru2 -0.00473 0.00000 0.01772
Ru3 -0.00168 0.00000 -0.00767
Ru4 0.00214 0.00000 -0.00766
Ta1 -0.00580 0.00000 0.05896
Ta2 0.01782 0.00000 -0.01852
Ta3 -0.00580 0.00000 -0.01557
Ta4 0.00102 0.00000 -0.02202
Tl1 -0.00349 0.00000 -0.00800
Tl2 -0.00193 0.00000 0.01417
Tl3 -0.00115 0.00000 -0.00774
Tl4 0.00253 0.00000 -0.00353

O4 moved by -0.01373 -0.00605 0.00000
O1 -0.00245 0.00024 0.00115
O2 0.00934 -0.01069 0.00929
O3 -0.00189 -0.00770 0.01699
O4 0.16787 0.07867 -0.09878
O5 -0.02767 -0.00235 0.00091
O6 0.00760 -0.00155 0.02102
O7 -0.01393 0.00708 -0.00208
O8 -0.00732 -0.00011 -0.00700
O9 -0.04857 0.00247 -0.02020
O10 0.00600 -0.00410 -0.00960
O11 0.00358 -0.00002 0.00166
O12 -0.00127 -0.00001 0.00016
O13 -0.00090 -0.00019 0.00340
O14 0.00074 -0.00001 0.00125
O15 -0.00200 0.00000 0.00169
O16 0.00024 -0.00276 0.00610
O17 0.00077 -0.00020 0.00480
O18 0.00359 0.00000 0.00495
O19 0.00398 0.00001 0.00550
O20 -0.00197 0.00002 0.00044
Ru1 -0.04926 -0.04480 0.01992
Ru2 0.01633 -0.00021 0.01330
Ru3 0.00094 0.00004 -0.00395
Ru4 0.00010 -0.00001 -0.00285
Ta1 0.01610 -0.00053 -0.00888
Ta2 -0.06349 -0.01195 0.05954
Ta3 -0.01228 -0.00060 -0.01205
Ta4 -0.00387 0.00001 -0.00779
Tl1 -0.00207 -0.00073 0.00295
Tl2 -0.00382 -0.00002 0.00116
Tl3 0.00120 -0.00003 -0.00435
Tl4 0.00437 0.00001 0.00136

O4 moved by 0.01373 0.00605 0.00000
O1 -0.00013 -0.00024 -0.00307
O2 -0.01164 0.01073 -0.00739
O3 -0.00202 0.00794 -0.01426
O4 -0.17125 -0.08214 0.10124
O5 0.03253 0.00251 -0.00226
O6 -0.00495 0.00152 -0.02263
O7 0.01579 -0.00693 -0.00068
O8 0.00165 0.00010 0.00191
O9 0.04381 -0.00231 0.01724
O10 -0.00150 0.00390 0.01042
O11 -0.00567 0.00001 0.00108
O12 -0.00084 0.00000 -0.00285
O13 0.00644 0.00018 -0.00826
O14 0.00282 0.00002 -0.00374
O15 -0.00237 0.00001 -0.00260
O16 0.00185 0.00277 -0.00326
O17 0.00178 0.00020 -0.00273
O18 0.00001 0.00000 -0.00236
O19 0.00161 -0.00001 -0.00047
O20 -0.00240 -0.00002 0.00061
Ru1 0.04933 0.04711 -0.02151
Ru2 -0.01732 0.00031 -0.01331
Ru3 -0.00014 -0.00004 0.00355
Ru4 0.00076 0.00001 0.00306
Ta1 -0.00591 0.00054 0.01049
Ta2 0.07064 0.01245 -0.05687
Ta3 0.00230 0.00061 0.01380
Ta4 -0.00600 -0.00001 0.00579
Tl1 -0.00103 0.00074 -0.00653
Tl2 0.00015 0.00002 0.00276
Tl3 0.00240 0.00002 0.00031
Tl4 -0.00072 -0.00002 0.00251

O4 moved by 0.00000 0.00000 -0.01500
O1 0.00067 0.00000 -0.00792
O2 -0.00494 0.00000 -0.04992
O3 0.01728 0.00000 -0.02074
O4 -0.11051 0.00000 0.29282
O5 0.02229 0.00000 0.01314
O6 -0.00183 0.00000 -0.02273
O7 0.01496 0.00000 0.00392
O8 0.00207 0.00000 0.00263
O9 0.01035 0.00000 0.02998
O10 -0.01977 0.00000 -0.01400
O11 -0.00647 0.00000 -0.00122
O12 -0.00120 0.00000 -0.00635
O13 0.00910 0.00000 -0.01449
O14 0.00432 0.00000 -0.00844
O15 -0.00226 0.00000 -0.00774
O16 0.00212 0.00000 -0.00835
O17 0.00242 0.00000 -0.00897
O18 -0.00231 0.00000 -0.00735
O19 -0.00047 0.00000 -0.00683
O20 -0.00236 0.00000 -0.00488
Ru1 0.02353 0.00000 -0.12127
Ru2 0.00232 0.00000 -0.01611
Ru3 0.00260 0.00000 0.01021
Ru4 -0.00203 0.00000 0.00994
Ta1 -0.01437 0.00000 0.02385
Ta2 0.05635 0.00000 -0.11185
Ta3 0.00209 0.00000 0.03326
Ta4 -0.00665 0.00000 0.01947
Tl1 -0.00169 0.00000 -0.02248
Tl2 0.00245 0.00000 0.00922
Tl3 0.00305 0.00000 0.00560
Tl4 -0.00112 0.00000 0.00759

O4 moved by 0.00000 0.00000 0.01500
O1 -0.00322 0.00000 0.00601
O2 0.00249 0.00000 0.05313
O3 -0.02062 0.00000 0.02285
O4 0.10815 0.00000 -0.28901
O5 -0.01808 0.00000 -0.01392
O6 0.00439 0.00000 0.02109
O7 -0.01333 0.00000 -0.00674
O8 -0.00766 0.00000 -0.00758
O9 -0.01365 0.00000 -0.03271
O10 0.02363 0.00000 0.01472
O11 0.00450 0.00000 0.00394
O12 -0.00090 0.00000 0.00367
O13 -0.00364 0.00000 0.00968
O14 -0.00076 0.00000 0.00596
O15 -0.00211 0.00000 0.00684
O16 -0.00002 0.00000 0.01107
O17 0.00012 0.00000 0.01099
O18 0.00596 0.00000 0.00998
O19 0.00606 0.00000 0.01186
O20 -0.00201 0.00000 0.00586
Ru1 -0.02139 0.00000 0.11575
Ru2 -0.00289 0.00000 0.01574
Ru3 -0.00177 0.00000 -0.01060
Ru4 0.00286 0.00000 -0.00971
Ta1 0.02429 0.00000 -0.02208
Ta2 -0.05283 0.00000 0.11622
Ta3 -0.01212 0.00000 -0.03183
Ta4 -0.00324 0.00000 -0.02145
Tl1 -0.00150 0.00000 0.01885
Tl2 -0.00608 0.00000 -0.00526
Tl3 0.00055 0.00000 -0.00963
Tl4 0.00481 0.00000 -0.00367

O5 moved by -0.01373 -0.00605 0.00000
O1 -0.00095 -0.00009 0.00130
O2 -0.00143 -0.00043 0.00433
O3 -0.00341 -0.00678 -0.02102
O4 -0.03309 -0.00259 0.02125
O5 0.32482 0.03350 0.01171
O6 0.00157 -0.00014 -0.00133
O7 -0.00141 -0.00050 -0.00574
O8 0.00075 -0.00391 0.01720
O9 -0.03205 -0.00261 -0.01573
O10 -0.13686 0.00415 -0.00089
O11 -0.00040 0.00013 0.00049
O12 -0.00117 0.00000 -0.00164
O13 0.00297 0.00002 -0.00264
O14 0.00184 0.00000 -0.00145
O15 -0.00283 -0.00001 -0.00063
O16 0.00210 -0.00023 -0.00179
O17 0.00127 0.00000 0.00052
O18 0.00185 0.00000 0.00105
O19 0.00294 0.00000 0.00250
O20 -0.00272 -0.00010 0.00065
Ru1 -0.07379 -0.00698 -0.01776
Ru2 -0.04835 -0.00893 0.00818
Ru3 0.00085 0.00001 0.00010
Ru4 0.00099 0.00001 0.00011
Ta1 -0.01244 0.00001 0.00094
Ta2 0.02968 -0.00002 -0.00109
Ta3 -0.00524 0.00006 0.00100
Ta4 -0.00526 -0.00001 -0.00091
Tl1 -0.01408 -0.00428 -0.00142
Tl2 0.00035 -0.00022 0.00201
Tl3 0.00186 -0.00001 -0.00180
Tl4 0.00165 -0.00005 0.00247

O5 moved by 0.01373 0.00605 0.00000
O1 -0.00153 0.00010 -0.00346
O2 -0.00096 0.00044 -0.00216
O3 0.00034 0.00648 0.02323
O4 0.02710 0.00227 -0.01569
O5 -0.31928 -0.03348 -0.00313
O6 0.00104 0.00015 -0.00042
O7 0.00336 0.00050 0.00321
O8 -0.00674 0.00409 -0.02252
O9 0.02905 0.00296 0.01373
O10 0.14133 -0.00412 0.00155
O11 -0.00156 -0.00014 0.00214
O12 -0.00089 -0.00001 -0.00112
O13 0.00255 -0.00003 -0.00232
O14 0.00177 0.00001 -0.00117
O15 -0.00154 0.00002 -0.00038
O16 -0.00003 0.00023 0.00437
O17 0.00130 0.00000 0.00125
O18 0.00174 0.00000 0.00147
O19 0.00257 0.00001 0.00236
O20 -0.00164 0.00010 0.00022
Ru1 0.05988 0.00766 0.01302
Ru2 0.05918 0.00826 -0.01351
Ru3 0.00003 -0.00001 -0.00034
Ru4 -0.00019 -0.00001 0.00027
Ta1 0.02231 -0.00001 0.00129
Ta2 -0.01980 0.00002 -0.00167
Ta3 -0.00481 -0.00006 0.00073
Ta4 -0.00471 0.00001 -0.00063
Tl1 0.01032 0.00429 -0.00185
Tl2 -0.00399 0.00022 0.00205
Tl3 0.00178 0.00001 -0.00211
Tl4 0.00202 0.00005 0.00159

O5 moved by 0.00000 0.00000 -0.01500
O1 -0.00122 0.00000 -0.00782
O2 0.00380 0.00000 0.00434
O3 -0.02015 0.00000 -0.01600
O4 -0.00106 0.00000 0.01594
O5 0.01024 0.00000 0.12094
O6 0.00188 0.00000 0.00191
O7 -0.00301 0.00000 0.00366
O8 0.00837 0.00000 -0.01700
O9 -0.00422 0.00000 0.01259
O10 0.00356 0.00000 0.00526
O11 0.00438 0.00000 -0.00492
O12 -0.00150 0.00000 -0.00549
O13 0.00269 0.00000 -0.00785
O14 0.00338 0.00000 -0.00678
O15 -0.00205 0.00000 -0.00673
O16 0.00171 0.00000 -0.00130
O17 0.00190 0.00000 -0.00574
O18 0.00091 0.00000 -0.00314
O19 0.00044 0.00000 -0.00481
O20 -0.00195 0.00000 -0.00766
Ru1 -0.04355 0.00000 -0.05111
Ru2 0.04198 0.00000 -0.05014
Ru3 0.00477 0.00000 0.00758
Ru4 -0.00375 0.00000 0.00820
Ta1 0.00430 0.00000 0.01746
Ta2 0.00573 0.00000 -0.02102
Ta3 -0.00972 0.00000 0.00778
Ta4 -0.00549 0.00000 0.01534
Tl1 -0.00759 0.00000 -0.02411
Tl2 -0.00080 0.00000 0.00719
Tl3 0.00251 0.00000 0.00397
Tl4 0.00353 0.00000 0.00942

O5 moved by 0.00000 0.00000 0.01500
O1 -0.00134 0.00000 0.00586
O2 -0.00637 0.00000 -0.00243
O3 0.01600 0.00000 0.01821
O4 -0.00452 0.00000 -0.01112
O5 -0.00598 0.00000 -0.12386
O6 0.00068 0.00000 -0.00395
O7 0.00515 0.00000 -0.00644
O8 -0.01351 0.00000 0.01172
O9 0.00056 0.00000 -0.01520
O10 0.00090 0.00000 -0.00418
O11 -0.00650 0.00000 0.00766
O12 -0.00060 0.00000 0.00276
O13 0.00288 0.00000 0.00289
O14 0.00020 0.00000 0.00424
O15 -0.00232 0.00000 0.00579
O16 0.00040 0.00000 0.00405
O17 0.00064 0.00000 0.00773
O18 0.00268 0.00000 0.00566
O19 0.00513 0.00000 0.00978
O20 -0.00242 0.00000 0.00864
Ru1 0.04233 0.00000 0.05221
Ru2 -0.04217 0.00000 0.05027
Ru3 -0.00396 0.00000 -0.00790
Ru4 0.00458 0.00000 -0.00791
Ta1 0.00563 0.00000 -0.01570
Ta2 0.00413 0.00000 0.01942
Ta3 -0.00015 0.00000 -0.00589
Ta4 -0.00440 0.00000 -0.01720
Tl1 0.00405 0.00000 0.02167
Tl2 -0.00282 0.00000 -0.00329
Tl3 0.00109 0.00000 -0.00796
Tl4 0.00004 0.00000 -0.00553

O7 moved by -0.01373 -0.00605 0.00000
O1 -0.00136 -0.00009 -0.00091
O2 -0.09332 -0.01160 -0.03460
O3 -0.00301 0.00060 0.00250
O4 -0.01763 0.00697 0.01532
O5 -0.00020 -0.00051 -0.00427
O6 0.00427 -0.01080 -0.01488
O7 0.24690 0.11488 0.00082
O8 -0.00357 -0.00277 -0.00342
O9 0.00855 -0.02881 -0.00636
O10 0.00322 -0.00023 -0.00012
O11 -0.00552 -0.00140 -0.00102
O12 -0.00109 0.00000 -0.00130
O13 0.00742 -0.00002 -0.00752
O14 0.00222 0.00001 -0.00126
O15 -0.00233 0.00001 -0.00008
O16 0.00092 0.00019 0.00179
O17 0.00128 -0.00002 0.00124
O18 -0.00209 -0.00003 -0.00152
O19 0.00256 0.00000 0.00261
O20 -0.00160 0.00014 0.00549
Ru1 0.00491 -0.00230 -0.00355
Ru2 0.00048 0.00461 0.00270
Ru3 -0.00283 0.00002 0.00029
Ru4 0.00318 -0.00002 -0.00070
Ta1 0.00604 -0.00020 0.00048
Ta2 -0.15543 -0.06786 0.02695
Ta3 -0.00659 0.00030 0.02725
Ta4 -0.00495 -0.00001 -0.00147
Tl1 0.00806 -0.00107 -0.00301
Tl2 -0.00199 0.00000 0.00190
Tl3 0.00178 0.00000 -0.00223
Tl4 0.00172 0.00001 -0.00115

O7 moved by 0.01373 0.00605 0.00000
O1 -0.00120 0.00009 -0.00105
O2 0.09256 0.01162 0.03710
O3 -0.00055 -0.00062 0.00002
O4 0.01209 -0.00705 -0.01057
O5 0.00457 0.00049 0.00320
O6 -0.00195 0.01110 0.01267
O7 -0.25323 -0.12503 -0.00188
O8 -0.00196 0.00276 -0.00147
O9 -0.01190 0.02885 0.00391
O10 0.00109 0.00023 0.00108
O11 0.00332 0.00144 0.00377
O12 -0.00102 0.00000 -0.00144
O13 -0.00183 0.00002 0.00252
O14 0.00137 0.00000 -0.00130
O15 -0.00204 0.00000 -0.00090
O16 0.00119 -0.00018 0.00093
O17 0.00128 0.00002 0.00072
O18 0.00566 0.00004 0.00402
O19 0.00300 0.00001 0.00233
O20 -0.00276 -0.00013 -0.00448
Ru1 -0.00568 0.00231 0.00391
Ru2 -0.00138 -0.00462 -0.00318
Ru3 0.00363 -0.00002 -0.00058
Ru4 -0.00233 0.00002 0.00101
Ta1 0.00381 0.00020 0.00134
Ta2 0.17207 0.07775 -0.03065
Ta3 -0.00301 -0.00028 -0.02529
Ta4 -0.00495 0.00001 -0.00034
Tl1 -0.01190 0.00101 -0.00092
Tl2 -0.00162 0.00000 0.00208
Tl3 0.00183 0.00000 -0.00175
Tl4 0.00184 0.00000 0.00516

O7 moved by 0.00000 0.00000 -0.01500
O1 -0.00082 0.00000 -0.00652
O2 -0.00970 0.00000 0.02520
O3 -0.00160 0.00000 -0.00001
O4 -0.00360 0.00000 0.00794
O5 -0.00275 0.00000 0.00461
O6 -0.02690 0.00000 -0.02613
O7 0.00351 0.00000 0.13053
O8 -0.00791 0.00000 -0.01222
O9 -0.01655 0.00000 -0.05843
O10 0.00558 0.00000 -0.00217
O11 -0.00367 0.00000 0.00585
O12 -0.00113 0.00000 -0.00400
O13 0.00311 0.00000 -0.00509
O14 0.00286 0.00000 -0.00512
O15 -0.00191 0.00000 -0.00460
O16 0.00058 0.00000 -0.00067
O17 0.00179 0.00000 -0.00391
O18 0.00317 0.00000 -0.00205
O19 0.00114 0.00000 -0.00252
O20 -0.00307 0.00000 -0.00577
Ru1 -0.00164 0.00000 -0.00210
Ru2 0.00704 0.00000 0.00925
Ru3 0.00366 0.00000 0.00492
Ru4 -0.00278 0.00000 0.00602
Ta1 0.00773 0.00000 0.01181
Ta2 0.04300 0.00000 -0.06643
Ta3 0.00640 0.00000 -0.00599
Ta4 -0.00550 0.00000 0.01038
Tl1 -0.00187 0.00000 -0.01041
Tl2 -0.00190 0.00000 0.00569
Tl3 0.00234 0.00000 0.00194
Tl4 0.00137 0.00000 0.00000

O7 moved by 0.00000 0.00000 0.01500
O1 -0.00174 0.00000 0.00456
O2 0.00659 0.00000 -0.02375
O3 -0.00201 0.00000 0.00262
O4 -0.00206 0.00000 -0.00272
O5 0.00703 0.00000 -0.00550
O6 0.03013 0.00000 0.02470
O7 0.00049 0.00000 -0.13379
O8 0.00232 0.00000 0.00721
O9 0.01275 0.00000 0.05475
O10 -0.00115 0.00000 0.00319
O11 0.00156 0.00000 -0.00325
O12 -0.00098 0.00000 0.00128
O13 0.00247 0.00000 0.00007
O14 0.00073 0.00000 0.00259
O15 -0.00247 0.00000 0.00365
O16 0.00152 0.00000 0.00343
O17 0.00076 0.00000 0.00590
O18 0.00034 0.00000 0.00457
O19 0.00443 0.00000 0.00750
O20 -0.00127 0.00000 0.00681
Ru1 0.00079 0.00000 0.00231
Ru2 -0.00788 0.00000 -0.00981
Ru3 -0.00288 0.00000 -0.00523
Ru4 0.00364 0.00000 -0.00575
Ta1 0.00222 0.00000 -0.01004
Ta2 -0.03460 0.00000 0.06564
Ta3 -0.01635 0.00000 0.00828
Ta4 -0.00439 0.00000 -0.01225
Tl1 -0.00161 0.00000 0.00641
Tl2 -0.00172 0.00000 -0.00174
Tl3 0.00127 0.00000 -0.00593
Tl4 0.00206 0.00000 0.00429

Ru1 moved by -0.01373 -0.00605 0.00000
O1 0.00289 -0.00082 -0.00246
O2 -0.00250 0.00134 -0.00721
O3 -0.07517 -0.06207 0.04643
O4 -0.05217 -0.04712 0.02358
O5 -0.05776 -0.00759 -0.03765
O6 0.00181 0.00020 -0.00283
O7 0.00630 -0.00231 -0.00235
O8 0.01382 -0.00027 -0.00510
O9 0.01787 -0.00028 -0.00490
O10 -0.05776 -0.00836 -0.04047
O11 -0.00425 0.00002 0.00435
O12 0.00173 -0.00002 0.00159
O13 0.00331 0.00004 -0.00047
O14 0.00145 0.00001 0.00064
O15 -0.00159 0.00001 0.00333
O16 0.00189 0.00465 -0.00555
O17 0.00246 0.00034 -0.00109
O18 0.00164 -0.00002 0.00285
O19 0.00244 -0.00001 0.00471
O20 -0.00177 0.00001 0.00447
Ru1 0.42222 0.11911 -0.01240
Ru2 -0.18727 0.00027 0.04668
Ru3 -0.00272 -0.00002 -0.00374
Ru4 0.00266 0.00002 -0.00322
Ta1 -0.01387 0.00112 0.02851
Ta2 -0.02055 0.00271 0.02732
Ta3 -0.00219 0.00013 0.00054
Ta4 -0.00766 0.00001 -0.00382
Tl1 0.00366 -0.00076 -0.03067
Tl2 -0.00272 -0.00043 -0.02380
Tl3 0.00301 0.00004 -0.00524
Tl4 0.00082 0.00003 -0.00199

Ru1 moved by 0.01373 0.00605 0.00000
O1 -0.00538 0.00083 0.00032
O2 0.00010 -0.00132 0.00934
O3 0.07154 0.06491 -0.04509
O4 0.04642 0.04480 -0.01751
O5 0.07594 0.00705 0.04112
O6 0.00075 -0.00020 0.00093
O7 -0.00429 0.00230 -0.00013
O8 -0.01983 0.00025 -0.00034
O9 -0.02111 0.00029 0.00271
O10 0.04979 0.00884 0.03669
O11 0.00220 -0.00002 -0.00164
O12 -0.00378 0.00001 -0.00428
O13 0.00222 -0.00004 -0.00447
O14 0.00214 -0.00001 -0.00320
O15 -0.00278 -0.00001 -0.00429
O16 0.00003 -0.00458 0.00810
O17 0.00013 -0.00032 0.00300
O18 0.00195 0.00002 -0.00030
O19 0.00310 0.00001 0.00023
O20 -0.00259 -0.00001 -0.00353
Ru1 -0.42418 -0.11969 0.01330
Ru2 0.18648 -0.00027 -0.04696
Ru3 0.00356 0.00003 0.00344
Ru4 -0.00184 -0.00002 0.00352
Ta1 0.02413 -0.00104 -0.02663
Ta2 0.03018 -0.00280 -0.02933
Ta3 -0.00777 -0.00013 0.00119
Ta4 -0.00227 -0.00001 0.00208
Tl1 -0.00710 0.00078 0.02727
Tl2 -0.00117 0.00041 0.02726
Tl3 0.00061 -0.00004 0.00125
Tl4 0.00282 -0.00003 0.00596

Ru1 moved by 0.00000 0.00000 -0.01500
O1 -0.00352 0.00000 0.00449
O2 -0.00091 0.00000 0.01968
O3 0.05451 0.00000 -0.17707
O4 0.01854 0.00000 -0.11313
O5 -0.01409 0.00000 -0.05237
O6 0.00213 0.00000 0.00924
O7 -0.00315 0.00000 -0.00348
O8 -0.01732 0.00000 -0.01842
O9 -0.01215 0.00000 -0.01913
O10 -0.01018 0.00000 -0.04974
O11 -0.00056 0.00000 0.00644
O12 -0.00010 0.00000 0.00454
O13 -0.00134 0.00000 0.00795
O14 -0.00058 0.00000 0.00629
O15 -0.00209 0.00000 0.00759
O16 -0.00224 0.00000 0.01061
O17 -0.00024 0.00000 0.01115
O18 0.00483 0.00000 0.00912
O19 0.00601 0.00000 0.01231
O20 -0.00194 0.00000 0.00822
Ru1 -0.01517 0.00000 0.48307
Ru2 -0.05157 0.00000 0.03224
Ru3 -0.00352 0.00000 -0.01095
Ru4 0.00410 0.00000 -0.01039
Ta1 0.04911 0.00000 -0.03670
Ta2 0.05018 0.00000 -0.03825
Ta3 -0.00603 0.00000 -0.02382
Ta4 -0.00393 0.00000 -0.02192
Tl1 -0.02058 0.00000 -0.02080
Tl2 -0.02165 0.00000 -0.02036
Tl3 0.00067 0.00000 -0.01078
Tl4 0.00280 0.00000 -0.00561

Ru1 moved by 0.00000 0.00000 0.01500
O1 0.00099 0.00000 -0.00645
O2 -0.00150 0.00000 -0.01739
O3 -0.05431 0.00000 0.17378
O4 -0.02677 0.00000 0.12386
O5 0.01938 0.00000 0.05094
O6 0.00045 0.00000 -0.01113
O7 0.00499 0.00000 0.00093
O8 0.01176 0.00000 0.01343
O9 0.00857 0.00000 0.01661
O10 0.01338 0.00000 0.05066
O11 -0.00151 0.00000 -0.00371
O12 -0.00197 0.00000 -0.00723
O13 0.00686 0.00000 -0.01286
O14 0.00415 0.00000 -0.00881
O15 -0.00227 0.00000 -0.00852
O16 0.00419 0.00000 -0.00844
O17 0.00280 0.00000 -0.00923
O18 -0.00123 0.00000 -0.00656
O19 -0.00045 0.00000 -0.00734
O20 -0.00242 0.00000 -0.00726
Ru1 0.01332 0.00000 -0.48174
Ru2 0.05075 0.00000 -0.03251
Ru3 0.00434 0.00000 0.01062
Ru4 -0.00327 0.00000 0.01066
Ta1 -0.03871 0.00000 0.03853
Ta2 -0.04032 0.00000 0.03610
Ta3 -0.00391 0.00000 0.02556
Ta4 -0.00599 0.00000 0.02006
Tl1 0.01724 0.00000 0.01734
Tl2 0.01767 0.00000 0.02376
Tl3 0.00295 0.00000 0.00676
Tl4 0.00084 0.00000 0.00958

Ta1 moved by -0.01373 -0.00605 0.00000
O1 -0.07516 0.00167 0.00500
O2 -0.00101 0.00002 -0.00237
O3 -0.03087 -0.00246 0.01435
O4 0.00823 -0.00052 -0.01522
O5 -0.01519 0.00002 -0.00112
O6 0.00112 -0.00001 -0.00182
O7 0.00216 -0.00021 0.00116
O8 -0.06805 -0.01271 -0.04971
O9 0.00762 -0.00135 0.01058
O10 0.02694 -0.00002 -0.00042
O11 -0.00105 -0.00001 0.00084
O12 -0.00268 0.00032 -0.01163
O13 0.00385 0.00000 -0.00404
O14 0.00866 -0.00009 -0.00678
O15 -0.00241 0.00006 0.00393
O16 -0.16603 -0.07794 -0.03502
O17 -0.05498 -0.00085 0.01334
O18 0.00109 -0.00007 0.00047
O19 -0.00454 -0.00061 -0.00413
O20 -0.00245 -0.00001 -0.00003
Ru1 -0.01940 0.00101 0.04069
Ru2 -0.02580 0.00286 -0.04119
Ru3 -0.00229 0.00001 0.00079
Ru4 0.00324 0.00013 0.00118
Ta1 0.49246 0.09044 0.02582
Ta2 -0.00863 -0.00008 0.00144
Ta3 -0.00518 -0.00001 0.00366
Ta4 0.01328 -0.00031 0.07073
Tl1 0.00051 -0.00001 -0.00115
Tl2 -0.07732 0.00089 -0.00213
Tl3 -0.00790 -0.00019 -0.01985
Tl4 0.00179 0.00000 0.00265

Ta1 moved by 0.01373 0.00605 0.00000
O1 0.07516 0.00137 -0.00806
O2 -0.00154 -0.00002 0.00433
O3 0.02573 0.00322 -0.00926
O4 -0.01377 0.00054 0.02017
O5 0.01957 0.00000 0.00009
O6 0.00144 0.00001 -0.00016
O7 -0.00007 0.00020 -0.00388
O8 0.06606 0.01168 0.05016
O9 -0.01119 0.00129 -0.01312
O10 -0.02255 0.00002 0.00105
O11 -0.00104 0.00001 0.00186
O12 0.00089 -0.00026 0.00920
O13 0.00172 -0.00001 -0.00092
O14 -0.00508 0.00012 0.00424
O15 -0.00198 -0.00006 -0.00484
O16 0.16149 0.06767 0.03605
O17 0.05771 0.00072 -0.01242
O18 0.00246 0.00007 0.00203
O19 0.01005 0.00060 0.00887
O20 -0.00190 0.00001 0.00097
Ru1 0.01859 -0.00114 -0.03967
Ru2 0.02492 -0.00264 0.04164
Ru3 0.00310 -0.00001 -0.00110
Ru4 -0.00234 -0.00012 -0.00077
Ta1 -0.48037 -0.08307 -0.02874
Ta2 0.01852 0.00009 -0.00326
Ta3 -0.00471 0.00001 -0.00178
Ta4 -0.02432 0.00043 -0.07312
Tl1 -0.00414 0.00001 -0.00282
Tl2 0.07408 -0.00089 0.00608
Tl3 0.01169 0.00016 0.01581
Tl4 0.00182 0.00000 0.00136

Ta1 moved by 0.00000 0.00000 -0.01500
O1 0.02414 0.00000 -0.09303
O2 0.00082 0.00000 0.02144
O3 0.01522 0.00000 -0.05635
O4 -0.01339 0.00000 0.02556
O5 0.00201 0.00000 0.01620
O6 0.00344 0.00000 0.01936
O7 0.00056 0.00000 0.00962
O8 -0.06266 0.00000 -0.11287
O9 0.00750 0.00000 0.01651
O10 0.00189 0.00000 -0.01984
O11 -0.00164 0.00000 0.01269
O12 -0.02993 0.00000 -0.00857
O13 -0.00469 0.00000 0.01803
O14 -0.00669 0.00000 0.02009
O15 -0.00235 0.00000 0.00638
O16 -0.02985 0.00000 -0.06410
O17 -0.01451 0.00000 -0.06524
O18 0.00846 0.00000 0.01782
O19 0.01692 0.00000 0.03514
O20 -0.00233 0.00000 0.01675
Ru1 0.02946 0.00000 -0.03732
Ru2 -0.03116 0.00000 -0.03743
Ru3 -0.00279 0.00000 -0.02120
Ru4 0.00075 0.00000 -0.02460
Ta1 0.03172 0.00000 0.46971
Ta2 0.00238 0.00000 -0.04532
Ta3 -0.00793 0.00000 -0.04510
Ta4 0.07441 0.00000 -0.07909
Tl1 0.00062 0.00000 -0.01893
Tl2 0.00451 0.00000 0.05178
Tl3 -0.01903 0.00000 -0.01378
Tl4 0.00416 0.00000 -0.01431

Ta1 moved by 0.00000 0.00000 0.01500
O1 -0.02522 0.00000 0.09085
O2 -0.00332 0.00000 -0.01931
O3 -0.02313 0.00000 0.06422
O4 0.00778 0.00000 -0.02037
O5 0.00239 0.00000 -0.01696
O6 -0.00090 0.00000 -0.02120
O7 0.00150 0.00000 -0.01223
O8 0.06462 0.00000 0.11518
O9 -0.01106 0.00000 -0.01882
O10 0.00252 0.00000 0.02060
O11 -0.00041 0.00000 -0.00993
O12 0.02749 0.00000 0.00569
O13 0.01016 0.00000 -0.02289
O14 0.01023 0.00000 -0.02242
O15 -0.00206 0.00000 -0.00730
O16 0.03302 0.00000 0.06796
O17 0.01656 0.00000 0.05717
O18 -0.00484 0.00000 -0.01527
O19 -0.01134 0.00000 -0.02996
O20 -0.00202 0.00000 -0.01580
Ru1 -0.03081 0.00000 0.03791
Ru2 0.03074 0.00000 0.03694
Ru3 0.00366 0.00000 0.02078
Ru4 0.00005 0.00000 0.02479
Ta1 -0.02788 0.00000 -0.47145
Ta2 0.00751 0.00000 0.04311
Ta3 -0.00198 0.00000 0.04667
Ta4 -0.08280 0.00000 0.07671
Tl1 -0.00422 0.00000 0.01483
Tl2 -0.00807 0.00000 -0.04763
Tl3 0.02236 0.00000 0.00993
Tl4 -0.00055 0.00000 0.01822

Tl1 moved by -0.01373 -0.00605 0.00000
O1 -0.00125 0.00000 -0.00236
O2 0.00580 -0.00024 0.00229
O3 -0.00374 0.00001 0.00284
O4 -0.00363 -0.00073 0.00230
O5 -0.01000 -0.00431 -0.00601
O6 0.00776 0.00003 -0.00054
O7 0.01125 -0.00100 -0.00149
O8 -0.00474 -0.00002 -0.00637
O9 0.00056 -0.00054 -0.00123
O10 0.00434 -0.00023 -0.00044
O11 -0.00118 0.00000 0.00109
O12 -0.00108 0.00000 -0.00186
O13 0.00536 0.00001 -0.00521
O14 0.00218 -0.00001 -0.00195
O15 -0.00214 -0.00001 -0.00114
O16 0.00087 0.00000 0.00145
O17 0.00140 0.00000 0.00007
O18 -0.00058 -0.00007 -0.00148
O19 0.00219 -0.00002 0.00133
O20 -0.00237 -0.00005 0.00212
Ru1 0.00516 -0.00079 -0.01721
Ru2 -0.00136 -0.00039 0.01777
Ru3 -0.00061 0.00003 0.00075
Ru4 0.00163 0.00004 0.00119
Ta1 0.00727 -0.00001 0.00312
Ta2 -0.07075 0.00088 -0.00669
Ta3 -0.01471 -0.00018 0.02005
Ta4 -0.00496 0.00000 0.00124
Tl1 0.06545 0.00881 0.00309
Tl2 -0.00209 0.00001 0.00279
Tl3 0.00189 0.00000 -0.00128
Tl4 0.00208 -0.00121 -0.00825

Tl1 moved by 0.01373 0.00605 0.00000
O1 -0.00131 0.00000 0.00040
O2 -0.00901 0.00014 -0.00032
O3 0.00011 -0.00002 -0.00028
O4 -0.00259 0.00074 0.00248
O5 0.01441 0.00426 0.00464
O6 -0.00520 -0.00002 -0.00161
O7 -0.00872 0.00108 -0.00125
O8 -0.00077 0.00002 0.00145
O9 -0.00378 0.00054 -0.00136
O10 0.00000 0.00022 0.00142
O11 -0.00106 -0.00001 0.00172
O12 -0.00103 0.00000 -0.00087
O13 0.00026 -0.00002 0.00022
O14 0.00140 0.00002 -0.00061
O15 -0.00223 0.00001 0.00016
O16 0.00124 0.00000 0.00129
O17 0.00115 0.00000 0.00190
O18 0.00414 0.00007 0.00399
O19 0.00338 0.00003 0.00362
O20 -0.00200 0.00005 -0.00108
Ru1 -0.00559 0.00074 0.01739
Ru2 0.00018 0.00044 -0.01821
Ru3 0.00140 -0.00003 -0.00106
Ru4 -0.00077 -0.00004 -0.00090
Ta1 0.00262 0.00001 -0.00131
Ta2 0.08067 -0.00090 0.00483
Ta3 0.00487 0.00017 -0.01784
Ta4 -0.00493 0.00000 -0.00307
Tl1 -0.06847 -0.00876 -0.00648
Tl2 -0.00152 -0.00001 0.00118
Tl3 0.00173 0.00000 -0.00270
Tl4 0.00141 0.00125 0.01225

Tl1 moved by 0.00000 0.00000 -0.01500
O1 -0.00186 0.00000 0.00607
O2 -0.01020 0.00000 -0.01203
O3 -0.00131 0.00000 0.00727
O4 0.00225 0.00000 -0.01827
O5 0.00242 0.00000 -0.02427
O6 -0.00175 0.00000 -0.00982
O7 -0.00008 0.00000 -0.00974
O8 -0.00193 0.00000 0.00472
O9 -0.00653 0.00000 -0.01370
O10 0.00221 0.00000 0.00567
O11 -0.00452 0.00000 -0.00063
O12 -0.00079 0.00000 0.00255
O13 0.00214 0.00000 0.00314
O14 0.00023 0.00000 0.00423
O15 -0.00235 0.00000 0.00545
O16 0.00115 0.00000 0.00506
O17 0.00055 0.00000 0.00814
O18 0.00334 0.00000 0.00701
O19 0.00531 0.00000 0.01005
O20 -0.00170 0.00000 0.00792
Ru1 -0.03229 0.00000 -0.01904
Ru2 0.02768 0.00000 -0.02235
Ru3 -0.00391 0.00000 -0.00771
Ru4 0.00394 0.00000 -0.00857
Ta1 0.00585 0.00000 -0.01588
Ta2 0.00940 0.00000 0.04867
Ta3 0.01432 0.00000 -0.01098
Ta4 -0.00425 0.00000 -0.01708
Tl1 0.00353 0.00000 0.09364
Tl2 -0.00268 0.00000 -0.00333
Tl3 0.00104 0.00000 -0.00773
Tl4 -0.00921 0.00000 -0.01844

Tl1 moved by 0.00000 0.00000 0.01500
O1 -0.00068 0.00000 -0.00812
O2 0.00771 0.00000 0.01428
O3 -0.00222 0.00000 -0.00477
O4 -0.00811 0.00000 0.02306
O5 0.00195 0.00000 0.02151
O6 0.00436 0.00000 0.00808
O7 0.00221 0.00000 0.00708
O8 -0.00368 0.00000 -0.00976
O9 0.00313 0.00000 0.01101
O10 0.00217 0.00000 -0.00481
O11 0.00237 0.00000 0.00366
O12 -0.00131 0.00000 -0.00532
O13 0.00340 0.00000 -0.00813
O14 0.00337 0.00000 -0.00684
O15 -0.00201 0.00000 -0.00648
O16 0.00096 0.00000 -0.00238
O17 0.00201 0.00000 -0.00626
O18 0.00024 0.00000 -0.00453
O19 0.00022 0.00000 -0.00518
O20 -0.00267 0.00000 -0.00703
Ru1 0.03105 0.00000 0.01909
Ru2 -0.02813 0.00000 0.02178
Ru3 0.00478 0.00000 0.00748
Ru4 -0.00315 0.00000 0.00897
Ta1 0.00403 0.00000 0.01788
Ta2 0.00042 0.00000 -0.05074
Ta3 -0.02466 0.00000 0.01273
Ta4 -0.00566 0.00000 0.01545
Tl1 -0.00693 0.00000 -0.09583
Tl2 -0.00093 0.00000 0.00740
Tl3 0.00258 0.00000 0.00382
Tl4 0.01319 0.00000 0.02289
```

### The stretched cell

Its vectors, as rows in Å, are:

```
  0.0000   -3.1979    0.0000
 -7.2777    0.0000    0.0000
  0.0000    0.0000  -16.6548
```

It returned this stress in GPa, positive in tension:

```
1.9405  0.0000  0.0000
0.0000  1.9472  0.0000
0.0000  0.0000  1.9424
```

So its pressure is -1.9492 GPa from the relaxed cell's 0.0058, at a volume +1.20% from it. The largest force left on an atom is 5.1 meV/Å. Its displaced cells returned these forces in eV/Å, with the shifts in Å:

```
at rest
O1 -0.00132 0.00000 -0.00086
O2 -0.00132 0.00000 0.00086
O3 -0.00172 0.00000 0.00109
O4 -0.00266 0.00000 0.00245
O5 0.00213 0.00000 -0.00022
O6 0.00132 0.00000 -0.00086
O7 0.00069 0.00000 -0.00122
O8 -0.00266 0.00000 -0.00244
O9 -0.00172 0.00000 -0.00109
O10 0.00213 0.00000 0.00022
O11 -0.00069 0.00000 0.00122
O12 -0.00068 0.00000 -0.00121
O13 0.00266 0.00000 -0.00245
O14 0.00172 0.00000 -0.00109
O15 -0.00213 0.00000 -0.00022
O16 0.00068 0.00000 0.00121
O17 0.00132 0.00000 0.00086
O18 0.00172 0.00000 0.00109
O19 0.00266 0.00000 0.00244
O20 -0.00213 0.00000 0.00022
Ru1 -0.00038 0.00000 0.00018
Ru2 -0.00038 0.00000 -0.00018
Ru3 0.00038 0.00000 -0.00018
Ru4 0.00038 0.00000 0.00018
Ta1 0.00495 0.00000 0.00114
Ta2 0.00495 0.00000 -0.00114
Ta3 -0.00495 0.00000 0.00114
Ta4 -0.00495 0.00000 -0.00114
Tl1 -0.00173 0.00000 -0.00163
Tl2 -0.00173 0.00000 0.00164
Tl3 0.00173 0.00000 -0.00164
Tl4 0.00173 0.00000 0.00163

O1 moved by -0.01373 -0.00603 0.00000
O1 0.19623 0.05165 -0.01834
O2 -0.00119 0.00001 0.00187
O3 -0.00916 0.00229 0.00613
O4 -0.00384 0.00021 0.00424
O5 0.00250 -0.00009 -0.00017
O6 0.00142 -0.00001 0.00004
O7 0.00062 -0.00009 -0.00082
O8 0.00773 -0.00991 0.00105
O9 -0.00155 -0.00062 -0.00074
O10 0.00190 -0.00040 -0.00471
O11 -0.00066 -0.00002 0.00167
O12 0.00354 -0.01052 0.02386
O13 0.00217 -0.00019 -0.00142
O14 0.00196 -0.00154 -0.00061
O15 -0.00185 -0.00013 -0.00070
O16 -0.09094 -0.01111 0.01070
O17 -0.00705 -0.02043 -0.04001
O18 0.00185 -0.00011 0.00173
O19 0.00889 -0.00157 0.00522
O20 -0.00216 0.00000 0.00076
Ru1 0.00374 -0.00073 -0.00161
Ru2 -0.00197 0.00125 -0.00038
Ru3 0.00143 0.00032 -0.00145
Ru4 0.00099 0.00020 -0.00058
Ta1 -0.06764 0.00254 0.02279
Ta2 0.00524 0.00001 -0.00303
Ta3 -0.00512 -0.00001 -0.00083
Ta4 -0.06133 -0.00102 -0.01472
Tl1 -0.00171 0.00000 -0.00217
Tl2 0.00623 -0.00002 0.01027
Tl3 0.00789 0.00003 0.00097
Tl4 0.00185 0.00000 0.00099

O1 moved by 0.01373 0.00603 0.00000
O1 -0.19413 -0.04854 0.01406
O2 -0.00144 -0.00001 -0.00008
O3 0.00575 -0.00220 -0.00393
O4 -0.00152 -0.00021 0.00074
O5 0.00179 0.00009 -0.00023
O6 0.00122 0.00002 -0.00170
O7 0.00075 0.00009 -0.00159
O8 -0.01305 0.00979 -0.00592
O9 -0.00188 0.00061 -0.00142
O10 0.00233 0.00042 0.00521
O11 -0.00071 0.00001 0.00080
O12 -0.00504 0.01085 -0.02657
O13 0.00312 0.00021 -0.00341
O14 0.00132 0.00155 -0.00142
O15 -0.00243 0.00013 0.00021
O16 0.08952 0.01100 -0.00780
O17 0.00990 0.01946 0.04129
O18 0.00161 0.00010 0.00051
O19 -0.00338 0.00154 -0.00020
O20 -0.00210 0.00000 -0.00027
Ru1 -0.00454 0.00070 0.00186
Ru2 0.00127 -0.00123 0.00005
Ru3 -0.00065 -0.00032 0.00102
Ru4 -0.00025 -0.00020 0.00086
Ta1 0.07469 -0.00501 -0.01777
Ta2 0.00466 -0.00002 0.00061
Ta3 -0.00478 0.00001 0.00297
Ta4 0.05178 0.00106 0.01214
Tl1 -0.00174 0.00000 -0.00115
Tl2 -0.00924 0.00010 -0.00698
Tl3 -0.00444 -0.00002 -0.00412
Tl4 0.00161 0.00000 0.00223

O1 moved by 0.00000 0.00000 -0.01500
O1 -0.01847 0.00000 0.24126
O2 -0.00238 0.00000 -0.00852
O3 0.00045 0.00000 -0.00332
O4 -0.00008 0.00000 -0.00507
O5 0.00472 0.00000 -0.00723
O6 0.00035 0.00000 -0.01078
O7 0.00052 0.00000 -0.00679
O8 -0.01132 0.00000 -0.05110
O9 -0.00698 0.00000 -0.01088
O10 -0.00130 0.00000 0.00334
O11 -0.00060 0.00000 -0.00375
O12 0.01296 0.00000 -0.02660
O13 0.00700 0.00000 -0.01288
O14 0.01685 0.00000 -0.01860
O15 -0.00170 0.00000 0.00260
O16 0.04086 0.00000 0.02434
O17 -0.04353 0.00000 0.00128
O18 -0.00115 0.00000 -0.00600
O19 -0.02187 0.00000 -0.01989
O20 -0.00252 0.00000 -0.00663
Ru1 -0.00186 0.00000 0.00599
Ru2 0.00844 0.00000 0.01831
Ru3 -0.00177 0.00000 0.00986
Ru4 0.00236 0.00000 0.01043
Ta1 0.00840 0.00000 -0.09104
Ta2 0.00856 0.00000 0.02020
Ta3 -0.00397 0.00000 0.02244
Ta4 0.01144 0.00000 -0.06451
Tl1 -0.00327 0.00000 0.00566
Tl2 -0.00216 0.00000 -0.01082
Tl3 0.00135 0.00000 -0.01032
Tl4 0.00068 0.00000 0.00902

O1 moved by 0.00000 0.00000 0.01500
O1 0.01684 0.00000 -0.23201
O2 -0.00025 0.00000 0.01014
O3 -0.00382 0.00000 0.00525
O4 -0.00517 0.00000 0.00981
O5 -0.00052 0.00000 0.00670
O6 0.00226 0.00000 0.00895
O7 0.00084 0.00000 0.00432
O8 0.00610 0.00000 0.04694
O9 0.00355 0.00000 0.00870
O10 0.00568 0.00000 -0.00298
O11 -0.00076 0.00000 0.00612
O12 -0.01375 0.00000 0.02357
O13 -0.00162 0.00000 0.00784
O14 -0.01301 0.00000 0.01606
O15 -0.00254 0.00000 -0.00296
O16 -0.03899 0.00000 -0.02224
O17 0.04529 0.00000 0.00094
O18 0.00455 0.00000 0.00810
O19 0.02658 0.00000 0.02435
O20 -0.00176 0.00000 0.00698
Ru1 0.00110 0.00000 -0.00542
Ru2 -0.00929 0.00000 -0.01862
Ru3 0.00249 0.00000 -0.01012
Ru4 -0.00156 0.00000 -0.00998
Ta1 0.00020 0.00000 0.09316
Ta2 0.00130 0.00000 -0.02225
Ta3 -0.00593 0.00000 -0.01992
Ta4 -0.02127 0.00000 0.05210
Tl1 -0.00019 0.00000 -0.00885
Tl2 -0.00116 0.00000 0.01409
Tl3 0.00205 0.00000 0.00690
Tl4 0.00277 0.00000 -0.00567

O3 moved by -0.01373 -0.00603 0.00000
O1 -0.00875 0.00221 0.00109
O2 -0.00116 -0.00062 0.00564
O3 0.14070 0.10773 -0.07948
O4 -0.00241 -0.00729 0.01868
O5 -0.00025 -0.00644 -0.01700
O6 0.00143 -0.00010 0.00171
O7 -0.00052 0.00060 -0.00103
O8 -0.04567 0.00213 -0.01275
O9 -0.00501 -0.00019 -0.00294
O10 -0.02755 -0.00273 0.00281
O11 -0.00025 0.00000 0.00213
O12 -0.00433 -0.00003 -0.00227
O13 0.00163 -0.00001 -0.00023
O14 0.00100 0.00001 0.00070
O15 -0.00208 0.00000 0.00043
O16 0.00977 -0.02838 0.01482
O17 0.00163 -0.00152 0.01445
O18 0.00254 0.00001 0.00286
O19 0.00440 0.00001 0.00603
O20 -0.00213 -0.00001 0.00153
Ru1 -0.07443 -0.05982 0.05024
Ru2 0.01921 -0.00037 0.00859
Ru3 0.00015 0.00001 -0.00215
Ru4 0.00017 -0.00002 -0.00236
Ta1 -0.01644 -0.00313 0.00891
Ta2 0.01389 -0.00130 -0.00941
Ta3 -0.00559 -0.00007 -0.00464
Ta4 0.00145 -0.00009 -0.00837
Tl1 -0.00357 0.00004 -0.00108
Tl2 0.00054 -0.00056 0.00562
Tl3 -0.00048 -0.00006 -0.00286
Tl4 0.00211 -0.00001 0.00032

O3 moved by 0.01373 0.00603 0.00000
O1 0.00615 -0.00228 -0.00281
O2 -0.00148 0.00061 -0.00400
O3 -0.14508 -0.10479 0.08178
O4 -0.00267 0.00700 -0.01391
O5 0.00453 0.00673 0.01682
O6 0.00119 0.00011 -0.00350
O7 0.00192 -0.00059 -0.00140
O8 0.04151 -0.00228 0.00805
O9 0.00163 0.00020 0.00085
O10 0.03124 0.00254 -0.00206
O11 -0.00113 -0.00001 0.00029
O12 0.00295 0.00003 -0.00019
O13 0.00372 0.00002 -0.00473
O14 0.00245 0.00000 -0.00292
O15 -0.00218 0.00000 -0.00091
O16 -0.00877 0.02853 -0.01262
O17 0.00099 0.00157 -0.01288
O18 0.00088 -0.00001 -0.00071
O19 0.00091 -0.00001 -0.00119
O20 -0.00214 0.00001 -0.00112
Ru1 0.07319 0.05732 -0.04789
Ru2 -0.01988 0.00024 -0.00916
Ru3 0.00063 -0.00001 0.00184
Ru4 0.00058 0.00002 0.00277
Ta1 0.02761 0.00302 -0.00876
Ta2 -0.00419 0.00129 0.00731
Ta3 -0.00430 0.00007 0.00704
Ta4 -0.01135 0.00009 0.00619
Tl1 0.00016 -0.00005 -0.00215
Tl2 -0.00432 0.00056 -0.00260
Tl3 0.00394 0.00006 -0.00038
Tl4 0.00134 0.00001 0.00299

O3 moved by 0.00000 0.00000 -0.01500
O1 0.00422 0.00000 -0.00519
O2 -0.00169 0.00000 -0.00895
O3 -0.08973 0.00000 0.28981
O4 0.01336 0.00000 -0.01762
O5 -0.02179 0.00000 -0.01675
O6 0.00065 0.00000 -0.00793
O7 0.00200 0.00000 -0.00247
O8 0.01706 0.00000 0.02806
O9 0.00040 0.00000 0.00247
O10 0.01788 0.00000 0.01373
O11 -0.00079 0.00000 -0.00246
O12 0.00206 0.00000 -0.00456
O13 0.00543 0.00000 -0.00962
O14 0.00371 0.00000 -0.00698
O15 -0.00193 0.00000 -0.00445
O16 0.00807 0.00000 -0.05290
O17 0.00174 0.00000 -0.01660
O18 -0.00024 0.00000 -0.00422
O19 -0.00122 0.00000 -0.00602
O20 -0.00228 0.00000 -0.00503
Ru1 0.04540 0.00000 -0.16767
Ru2 0.00365 0.00000 -0.01766
Ru3 0.00236 0.00000 0.00705
Ru4 -0.00124 0.00000 0.00768
Ta1 0.01109 0.00000 -0.04918
Ta2 -0.00755 0.00000 0.01652
Ta3 -0.00415 0.00000 0.01745
Ta4 -0.01031 0.00000 0.01934
Tl1 -0.00005 0.00000 0.00417
Tl2 -0.00149 0.00000 -0.01071
Tl3 0.00440 0.00000 0.00374
Tl4 0.00100 0.00000 0.00697

O3 moved by 0.00000 0.00000 0.01500
O1 -0.00676 0.00000 0.00338
O2 -0.00094 0.00000 0.01062
O3 0.08649 0.00000 -0.28879
O4 -0.01877 0.00000 0.02303
O5 0.02680 0.00000 0.01650
O6 0.00198 0.00000 0.00616
O7 -0.00063 0.00000 0.00006
O8 -0.02255 0.00000 -0.03254
O9 -0.00375 0.00000 -0.00463
O10 -0.01337 0.00000 -0.01353
O11 -0.00058 0.00000 0.00486
O12 -0.00335 0.00000 0.00213
O13 -0.00008 0.00000 0.00467
O14 -0.00025 0.00000 0.00475
O15 -0.00233 0.00000 0.00399
O16 -0.00674 0.00000 0.05399
O17 0.00085 0.00000 0.01805
O18 0.00366 0.00000 0.00636
O19 0.00649 0.00000 0.01083
O20 -0.00199 0.00000 0.00543
Ru1 -0.05023 0.00000 0.17397
Ru2 -0.00471 0.00000 0.01731
Ru3 -0.00159 0.00000 -0.00736
Ru4 0.00201 0.00000 -0.00726
Ta1 0.00262 0.00000 0.04756
Ta2 0.01731 0.00000 -0.01870
Ta3 -0.00574 0.00000 -0.01505
Ta4 0.00033 0.00000 -0.02137
Tl1 -0.00338 0.00000 -0.00743
Tl2 -0.00234 0.00000 0.01365
Tl3 -0.00090 0.00000 -0.00699
Tl4 0.00245 0.00000 -0.00366

O4 moved by -0.01373 -0.00603 0.00000
O1 -0.00249 0.00021 0.00149
O2 0.00920 -0.00983 0.00879
O3 -0.00174 -0.00702 0.01588
O4 0.16009 0.07187 -0.09072
O5 -0.02678 -0.00219 0.00106
O6 0.00750 -0.00157 0.02149
O7 -0.01418 0.00683 -0.00178
O8 -0.00726 -0.00008 -0.00694
O9 -0.04584 0.00227 -0.01942
O10 0.00597 -0.00403 -0.00983
O11 0.00396 -0.00002 0.00155
O12 -0.00096 0.00000 0.00036
O13 -0.00110 -0.00017 0.00360
O14 0.00067 -0.00001 0.00146
O15 -0.00198 0.00000 0.00199
O16 -0.00031 -0.00284 0.00593
O17 0.00084 -0.00020 0.00486
O18 0.00347 0.00001 0.00465
O19 0.00396 0.00001 0.00565
O20 -0.00197 0.00002 0.00016
Ru1 -0.04801 -0.03898 0.01707
Ru2 0.01626 -0.00020 0.01272
Ru3 0.00099 0.00004 -0.00404
Ru4 0.00007 -0.00001 -0.00284
Ta1 0.01606 -0.00047 -0.00870
Ta2 -0.06046 -0.01230 0.05426
Ta3 -0.01228 -0.00058 -0.01165
Ta4 -0.00388 0.00001 -0.00839
Tl1 -0.00141 -0.00074 0.00366
Tl2 -0.00382 0.00000 0.00071
Tl3 0.00112 -0.00002 -0.00406
Tl4 0.00431 0.00001 0.00102

O4 moved by 0.01373 0.00603 0.00000
O1 -0.00017 -0.00021 -0.00317
O2 -0.01158 0.00987 -0.00715
O3 -0.00201 0.00727 -0.01353
O4 -0.16333 -0.07504 0.09316
O5 0.03151 0.00234 -0.00187
O6 -0.00478 0.00154 -0.02285
O7 0.01532 -0.00669 -0.00067
O8 0.00184 0.00008 0.00191
O9 0.04134 -0.00213 0.01685
O10 -0.00156 0.00384 0.01013
O11 -0.00532 0.00000 0.00089
O12 -0.00042 0.00001 -0.00275
O13 0.00641 0.00018 -0.00842
O14 0.00275 0.00002 -0.00358
O15 -0.00229 0.00000 -0.00238
O16 0.00165 0.00284 -0.00342
O17 0.00179 0.00020 -0.00304
O18 -0.00002 -0.00001 -0.00241
O19 0.00139 -0.00001 -0.00068
O20 -0.00230 -0.00002 0.00036
Ru1 0.04815 0.04108 -0.01850
Ru2 -0.01719 0.00029 -0.01280
Ru3 -0.00026 -0.00004 0.00358
Ru4 0.00074 0.00001 0.00311
Ta1 -0.00587 0.00048 0.01080
Ta2 0.06766 0.01278 -0.05220
Ta3 0.00230 0.00060 0.01388
Ta4 -0.00600 -0.00001 0.00593
Tl1 -0.00155 0.00074 -0.00657
Tl2 0.00030 0.00000 0.00251
Tl3 0.00232 0.00002 0.00072
Tl4 -0.00082 -0.00002 0.00215

O4 moved by 0.00000 0.00000 -0.01500
O1 0.00059 0.00000 -0.00827
O2 -0.00507 0.00000 -0.04759
O3 0.01619 0.00000 -0.01943
O4 -0.10150 0.00000 0.27584
O5 0.02238 0.00000 0.01353
O6 -0.00165 0.00000 -0.02282
O7 0.01475 0.00000 0.00443
O8 0.00216 0.00000 0.00258
O9 0.00978 0.00000 0.02913
O10 -0.02028 0.00000 -0.01408
O11 -0.00593 0.00000 -0.00163
O12 -0.00062 0.00000 -0.00617
O13 0.00918 0.00000 -0.01472
O14 0.00417 0.00000 -0.00820
O15 -0.00218 0.00000 -0.00740
O16 0.00217 0.00000 -0.00843
O17 0.00240 0.00000 -0.00947
O18 -0.00220 0.00000 -0.00730
O19 -0.00078 0.00000 -0.00717
O20 -0.00230 0.00000 -0.00499
Ru1 0.01941 0.00000 -0.11110
Ru2 0.00248 0.00000 -0.01574
Ru3 0.00243 0.00000 0.01010
Ru4 -0.00194 0.00000 0.00987
Ta1 -0.01421 0.00000 0.02419
Ta2 0.05252 0.00000 -0.10777
Ta3 0.00154 0.00000 0.03327
Ta4 -0.00667 0.00000 0.01984
Tl1 -0.00126 0.00000 -0.02241
Tl2 0.00260 0.00000 0.00889
Tl3 0.00299 0.00000 0.00595
Tl4 -0.00116 0.00000 0.00704

O4 moved by 0.00000 0.00000 0.01500
O1 -0.00323 0.00000 0.00661
O2 0.00254 0.00000 0.05045
O3 -0.01941 0.00000 0.02121
O4 0.09945 0.00000 -0.27229
O5 -0.01827 0.00000 -0.01380
O6 0.00428 0.00000 0.02141
O7 -0.01383 0.00000 -0.00698
O8 -0.00751 0.00000 -0.00747
O9 -0.01293 0.00000 -0.03147
O10 0.02408 0.00000 0.01431
O11 0.00467 0.00000 0.00407
O12 -0.00074 0.00000 0.00379
O13 -0.00395 0.00000 0.00995
O14 -0.00075 0.00000 0.00609
O15 -0.00208 0.00000 0.00703
O16 -0.00081 0.00000 0.01085
O17 0.00022 0.00000 0.01125
O18 0.00568 0.00000 0.00956
O19 0.00613 0.00000 0.01214
O20 -0.00197 0.00000 0.00544
Ru1 -0.01742 0.00000 0.10593
Ru2 -0.00301 0.00000 0.01531
Ru3 -0.00166 0.00000 -0.01056
Ru4 0.00271 0.00000 -0.00959
Ta1 0.02414 0.00000 -0.02197
Ta2 -0.04887 0.00000 0.11166
Ta3 -0.01155 0.00000 -0.03135
Ta4 -0.00321 0.00000 -0.02230
Tl1 -0.00179 0.00000 0.01948
Tl2 -0.00607 0.00000 -0.00564
Tl3 0.00045 0.00000 -0.00928
Tl4 0.00469 0.00000 -0.00382

O5 moved by -0.01373 -0.00603 0.00000
O1 -0.00093 -0.00009 0.00144
O2 -0.00144 -0.00041 0.00415
O3 -0.00386 -0.00674 -0.02131
O4 -0.03199 -0.00242 0.02136
O5 0.30122 0.03291 0.01291
O6 0.00162 -0.00013 -0.00114
O7 -0.00197 -0.00042 -0.00549
O8 0.00089 -0.00385 0.01768
O9 -0.03083 -0.00247 -0.01513
O10 -0.13467 0.00398 -0.00071
O11 -0.00007 0.00010 0.00044
O12 -0.00078 0.00001 -0.00147
O13 0.00281 0.00003 -0.00261
O14 0.00174 -0.00001 -0.00126
O15 -0.00262 -0.00001 -0.00037
O16 0.00204 -0.00022 -0.00203
O17 0.00129 0.00000 0.00042
O18 0.00177 0.00000 0.00089
O19 0.00279 0.00000 0.00244
O20 -0.00259 -0.00008 0.00033
Ru1 -0.06425 -0.00727 -0.01397
Ru2 -0.03752 -0.00904 0.00263
Ru3 0.00074 0.00001 0.00005
Ru4 0.00083 0.00001 0.00018
Ta1 -0.01287 0.00001 0.00091
Ta2 0.02940 -0.00003 -0.00178
Ta3 -0.00522 0.00005 0.00124
Ta4 -0.00525 -0.00001 -0.00111
Tl1 -0.01435 -0.00367 -0.00099
Tl2 0.00067 -0.00020 0.00158
Tl3 0.00179 -0.00001 -0.00143
Tl4 0.00160 -0.00005 0.00212

O5 moved by 0.01373 0.00603 0.00000
O1 -0.00163 0.00009 -0.00335
O2 -0.00102 0.00041 -0.00224
O3 0.00092 0.00644 0.02317
O4 0.02628 0.00212 -0.01587
O5 -0.29568 -0.03291 -0.00459
O6 0.00104 0.00014 -0.00037
O7 0.00320 0.00042 0.00326
O8 -0.00663 0.00403 -0.02292
O9 0.02795 0.00280 0.01348
O10 0.13907 -0.00395 0.00087
O11 -0.00116 -0.00011 0.00190
O12 -0.00054 0.00000 -0.00098
O13 0.00248 -0.00002 -0.00231
O14 0.00173 0.00001 -0.00100
O15 -0.00164 0.00001 -0.00012
O16 -0.00071 0.00020 0.00431
O17 0.00135 0.00000 0.00112
O18 0.00167 0.00000 0.00126
O19 0.00248 0.00001 0.00235
O20 -0.00168 0.00008 0.00000
Ru1 0.05078 0.00788 0.00961
Ru2 0.04785 0.00845 -0.00755
Ru3 0.00008 -0.00001 -0.00035
Ru4 -0.00010 -0.00001 0.00027
Ta1 0.02274 0.00000 0.00175
Ta2 -0.01953 0.00003 -0.00142
Ta3 -0.00483 -0.00005 0.00097
Ta4 -0.00471 0.00001 -0.00090
Tl1 0.01076 0.00368 -0.00160
Tl2 -0.00414 0.00020 0.00176
Tl3 0.00170 0.00001 -0.00178
Tl4 0.00191 0.00005 0.00125

O5 moved by 0.00000 0.00000 -0.01500
O1 -0.00128 0.00000 -0.00782
O2 0.00409 0.00000 0.00399
O3 -0.02046 0.00000 -0.01569
O4 -0.00107 0.00000 0.01604
O5 0.01167 0.00000 0.11633
O6 0.00181 0.00000 0.00188
O7 -0.00307 0.00000 0.00393
O8 0.00844 0.00000 -0.01679
O9 -0.00441 0.00000 0.01250
O10 0.00304 0.00000 0.00605
O11 0.00434 0.00000 -0.00456
O12 -0.00092 0.00000 -0.00509
O13 0.00256 0.00000 -0.00766
O14 0.00317 0.00000 -0.00631
O15 -0.00200 0.00000 -0.00607
O16 0.00140 0.00000 -0.00131
O17 0.00188 0.00000 -0.00593
O18 0.00099 0.00000 -0.00313
O19 0.00028 0.00000 -0.00475
O20 -0.00196 0.00000 -0.00762
Ru1 -0.03728 0.00000 -0.05077
Ru2 0.03515 0.00000 -0.04880
Ru3 0.00460 0.00000 0.00713
Ru4 -0.00358 0.00000 0.00787
Ta1 0.00448 0.00000 0.01778
Ta2 0.00542 0.00000 -0.02096
Ta3 -0.00952 0.00000 0.00796
Ta4 -0.00551 0.00000 0.01487
Tl1 -0.00731 0.00000 -0.02249
Tl2 -0.00075 0.00000 0.00655
Tl3 0.00244 0.00000 0.00405
Tl4 0.00336 0.00000 0.00882

O5 moved by 0.00000 0.00000 0.01500
O1 -0.00136 0.00000 0.00611
O2 -0.00674 0.00000 -0.00233
O3 0.01647 0.00000 0.01756
O4 -0.00427 0.00000 -0.01129
O5 -0.00745 0.00000 -0.11854
O6 0.00081 0.00000 -0.00368
O7 0.00448 0.00000 -0.00641
O8 -0.01337 0.00000 0.01160
O9 0.00091 0.00000 -0.01476
O10 0.00131 0.00000 -0.00548
O11 -0.00574 0.00000 0.00700
O12 -0.00044 0.00000 0.00268
O13 0.00278 0.00000 0.00276
O14 0.00027 0.00000 0.00415
O15 -0.00227 0.00000 0.00566
O16 -0.00004 0.00000 0.00375
O17 0.00075 0.00000 0.00768
O18 0.00244 0.00000 0.00531
O19 0.00505 0.00000 0.00967
O20 -0.00231 0.00000 0.00809
Ru1 0.03615 0.00000 0.05184
Ru2 -0.03540 0.00000 0.04880
Ru3 -0.00385 0.00000 -0.00752
Ru4 0.00437 0.00000 -0.00754
Ta1 0.00546 0.00000 -0.01556
Ta2 0.00444 0.00000 0.01892
Ta3 -0.00034 0.00000 -0.00563
Ta4 -0.00439 0.00000 -0.01721
Tl1 0.00393 0.00000 0.02069
Tl2 -0.00272 0.00000 -0.00335
Tl3 0.00101 0.00000 -0.00735
Tl4 0.00004 0.00000 -0.00564

O7 moved by -0.01373 -0.00603 0.00000
O1 -0.00139 -0.00009 -0.00101
O2 -0.09068 -0.01106 -0.03542
O3 -0.00293 0.00059 0.00228
O4 -0.01740 0.00672 0.01544
O5 -0.00044 -0.00043 -0.00372
O6 0.00549 -0.01055 -0.01320
O7 0.24322 0.11161 0.00489
O8 -0.00362 -0.00285 -0.00378
O9 0.00767 -0.02845 -0.00783
O10 0.00348 -0.00021 -0.00045
O11 -0.00430 -0.00139 -0.00138
O12 -0.00072 0.00000 -0.00124
O13 0.00732 0.00000 -0.00733
O14 0.00217 0.00001 -0.00119
O15 -0.00226 0.00001 0.00000
O16 0.00052 0.00019 0.00157
O17 0.00134 -0.00002 0.00093
O18 -0.00193 -0.00003 -0.00140
O19 0.00239 0.00000 0.00239
O20 -0.00159 0.00011 0.00486
Ru1 0.00489 -0.00229 -0.00378
Ru2 0.00065 0.00483 0.00297
Ru3 -0.00264 0.00002 0.00038
Ru4 0.00292 -0.00001 -0.00051
Ta1 0.00618 -0.00022 0.00115
Ta2 -0.15642 -0.06597 0.02450
Ta3 -0.00777 0.00037 0.02676
Ta4 -0.00496 -0.00001 -0.00126
Tl1 0.00918 -0.00083 -0.00221
Tl2 -0.00193 0.00000 0.00168
Tl3 0.00172 0.00000 -0.00170
Tl4 0.00186 -0.00006 -0.00236

O7 moved by 0.01373 0.00603 0.00000
O1 -0.00125 0.00009 -0.00071
O2 0.08976 0.01105 0.03769
O3 -0.00050 -0.00060 -0.00013
O4 0.01210 -0.00680 -0.01074
O5 0.00473 0.00041 0.00319
O6 -0.00309 0.01082 0.01124
O7 -0.25016 -0.12158 -0.00586
O8 -0.00166 0.00284 -0.00105
O9 -0.01087 0.02846 0.00572
O10 0.00074 0.00021 0.00087
O11 0.00283 0.00142 0.00382
O12 -0.00065 0.00000 -0.00118
O13 -0.00196 0.00002 0.00238
O14 0.00128 -0.00001 -0.00100
O15 -0.00201 -0.00001 -0.00045
O16 0.00085 -0.00019 0.00084
O17 0.00130 0.00002 0.00078
O18 0.00535 0.00003 0.00355
O19 0.00293 0.00000 0.00249
O20 -0.00268 -0.00010 -0.00438
Ru1 -0.00559 0.00230 0.00420
Ru2 -0.00149 -0.00484 -0.00350
Ru3 0.00338 -0.00001 -0.00072
Ru4 -0.00213 0.00001 0.00087
Ta1 0.00367 0.00021 0.00114
Ta2 0.17294 0.07574 -0.02844
Ta3 -0.00185 -0.00036 -0.02432
Ta4 -0.00493 0.00001 -0.00101
Tl1 -0.01280 0.00078 -0.00099
Tl2 -0.00152 0.00000 0.00160
Tl3 0.00174 0.00000 -0.00156
Tl4 0.00154 0.00007 0.00564

O7 moved by 0.00000 0.00000 -0.01500
O1 -0.00090 0.00000 -0.00641
O2 -0.01166 0.00000 0.02389
O3 -0.00153 0.00000 -0.00015
O4 -0.00332 0.00000 0.00828
O5 -0.00268 0.00000 0.00499
O6 -0.02591 0.00000 -0.02568
O7 0.00757 0.00000 0.12606
O8 -0.00778 0.00000 -0.01212
O9 -0.01682 0.00000 -0.05506
O10 0.00563 0.00000 -0.00229
O11 -0.00352 0.00000 0.00519
O12 -0.00065 0.00000 -0.00372
O13 0.00304 0.00000 -0.00533
O14 0.00273 0.00000 -0.00474
O15 -0.00187 0.00000 -0.00409
O16 0.00028 0.00000 -0.00071
O17 0.00179 0.00000 -0.00406
O18 0.00282 0.00000 -0.00226
O19 0.00096 0.00000 -0.00252
O20 -0.00292 0.00000 -0.00553
Ru1 -0.00187 0.00000 -0.00198
Ru2 0.00682 0.00000 0.00855
Ru3 0.00332 0.00000 0.00468
Ru4 -0.00249 0.00000 0.00576
Ta1 0.00773 0.00000 0.01199
Ta2 0.04103 0.00000 -0.06673
Ta3 0.00635 0.00000 -0.00467
Ta4 -0.00549 0.00000 0.00999
Tl1 -0.00168 0.00000 -0.01018
Tl2 -0.00184 0.00000 0.00523
Tl3 0.00226 0.00000 0.00213
Tl4 0.00061 0.00000 0.00151

O7 moved by 0.00000 0.00000 0.01500
O1 -0.00174 0.00000 0.00469
O2 0.00853 0.00000 -0.02269
O3 -0.00194 0.00000 0.00239
O4 -0.00210 0.00000 -0.00312
O5 0.00688 0.00000 -0.00535
O6 0.02918 0.00000 0.02448
O7 -0.00424 0.00000 -0.12887
O8 0.00243 0.00000 0.00717
O9 0.01316 0.00000 0.05183
O10 -0.00130 0.00000 0.00277
O11 0.00216 0.00000 -0.00288
O12 -0.00072 0.00000 0.00130
O13 0.00231 0.00000 0.00037
O14 0.00072 0.00000 0.00258
O15 -0.00240 0.00000 0.00367
O16 0.00108 0.00000 0.00316
O17 0.00084 0.00000 0.00581
O18 0.00055 0.00000 0.00443
O19 0.00436 0.00000 0.00743
O20 -0.00133 0.00000 0.00603
Ru1 0.00108 0.00000 0.00226
Ru2 -0.00761 0.00000 -0.00918
Ru3 -0.00260 0.00000 -0.00504
Ru4 0.00329 0.00000 -0.00543
Ta1 0.00223 0.00000 -0.00975
Ta2 -0.03272 0.00000 0.06539
Ta3 -0.01631 0.00000 0.00740
Ta4 -0.00440 0.00000 -0.01232
Tl1 -0.00166 0.00000 0.00688
Tl2 -0.00162 0.00000 -0.00198
Tl3 0.00119 0.00000 -0.00542
Tl4 0.00271 0.00000 0.00200

Ru1 moved by -0.01373 -0.00603 0.00000
O1 0.00285 -0.00071 -0.00230
O2 -0.00285 0.00125 -0.00718
O3 -0.07554 -0.05727 0.04428
O4 -0.05087 -0.04109 0.01983
O5 -0.04869 -0.00780 -0.03190
O6 0.00193 0.00021 -0.00262
O7 0.00588 -0.00229 -0.00245
O8 0.01384 -0.00025 -0.00520
O9 0.01800 -0.00030 -0.00475
O10 -0.04643 -0.00854 -0.03428
O11 -0.00367 0.00001 0.00391
O12 0.00186 -0.00001 0.00145
O13 0.00328 0.00004 -0.00057
O14 0.00148 0.00001 0.00071
O15 -0.00166 0.00001 0.00343
O16 0.00167 0.00487 -0.00549
O17 0.00237 0.00033 -0.00112
O18 0.00151 -0.00002 0.00258
O19 0.00232 -0.00001 0.00457
O20 -0.00181 0.00001 0.00407
Ru1 0.39707 0.10879 -0.01741
Ru2 -0.18462 -0.00005 0.04548
Ru3 -0.00261 -0.00002 -0.00354
Ru4 0.00267 0.00001 -0.00301
Ta1 -0.01286 0.00107 0.02738
Ta2 -0.02010 0.00277 0.02669
Ta3 -0.00238 0.00013 0.00085
Ta4 -0.00750 0.00001 -0.00393
Tl1 0.00365 -0.00077 -0.02956
Tl2 -0.00239 -0.00045 -0.02297
Tl3 0.00285 0.00003 -0.00476
Tl4 0.00074 0.00002 -0.00219

Ru1 moved by 0.01373 0.00603 0.00000
O1 -0.00543 0.00071 0.00041
O2 0.00038 -0.00123 0.00905
O3 0.07208 0.05990 -0.04323
O4 0.04528 0.03898 -0.01386
O5 0.06638 0.00735 0.03549
O6 0.00069 -0.00020 0.00097
O7 -0.00459 0.00229 0.00025
O8 -0.01961 0.00024 -0.00017
O9 -0.02108 0.00031 0.00289
O10 0.03896 0.00894 0.03045
O11 0.00236 -0.00002 -0.00150
O12 -0.00318 0.00001 -0.00384
O13 0.00202 -0.00003 -0.00432
O14 0.00196 -0.00001 -0.00290
O15 -0.00260 -0.00001 -0.00385
O16 -0.00046 -0.00480 0.00773
O17 0.00030 -0.00031 0.00277
O18 0.00193 0.00002 -0.00039
O19 0.00299 0.00001 0.00031
O20 -0.00246 -0.00001 -0.00366
Ru1 -0.39911 -0.10938 0.01822
Ru2 0.18383 0.00004 -0.04578
Ru3 0.00339 0.00002 0.00318
Ru4 -0.00191 -0.00001 0.00338
Ta1 0.02309 -0.00099 -0.02503
Ta2 0.02972 -0.00285 -0.02915
Ta3 -0.00758 -0.00013 0.00133
Ta4 -0.00244 -0.00001 0.00172
Tl1 -0.00694 0.00079 0.02683
Tl2 -0.00133 0.00043 0.02575
Tl3 0.00062 -0.00003 0.00147
Tl4 0.00274 -0.00002 0.00546

Ru1 moved by 0.00000 0.00000 -0.01500
O1 -0.00320 0.00000 0.00485
O2 -0.00101 0.00000 0.01945
O3 0.05370 0.00000 -0.17250
O4 0.01553 0.00000 -0.10328
O5 -0.01025 0.00000 -0.05172
O6 0.00211 0.00000 0.00939
O7 -0.00380 0.00000 -0.00325
O8 -0.01660 0.00000 -0.01800
O9 -0.01140 0.00000 -0.01855
O10 -0.00385 0.00000 -0.04862
O11 -0.00006 0.00000 0.00607
O12 0.00008 0.00000 0.00440
O13 -0.00152 0.00000 0.00789
O14 -0.00046 0.00000 0.00613
O15 -0.00208 0.00000 0.00750
O16 -0.00291 0.00000 0.00982
O17 -0.00003 0.00000 0.01083
O18 0.00452 0.00000 0.00857
O19 0.00591 0.00000 0.01218
O20 -0.00191 0.00000 0.00754
Ru1 -0.02059 0.00000 0.46159
Ru2 -0.05023 0.00000 0.03143
Ru3 -0.00329 0.00000 -0.01052
Ru4 0.00388 0.00000 -0.00991
Ta1 0.04601 0.00000 -0.03420
Ta2 0.04909 0.00000 -0.03846
Ta3 -0.00590 0.00000 -0.02310
Ta4 -0.00402 0.00000 -0.02186
Tl1 -0.02002 0.00000 -0.01872
Tl2 -0.02109 0.00000 -0.01932
Tl3 0.00066 0.00000 -0.01004
Tl4 0.00275 0.00000 -0.00560

Ru1 moved by 0.00000 0.00000 0.01500
O1 0.00059 0.00000 -0.00656
O2 -0.00148 0.00000 -0.01746
O3 -0.05353 0.00000 0.16911
O4 -0.02336 0.00000 0.11372
O5 0.01534 0.00000 0.05087
O6 0.00054 0.00000 -0.01102
O7 0.00492 0.00000 0.00099
O8 0.01127 0.00000 0.01305
O9 0.00799 0.00000 0.01641
O10 0.00714 0.00000 0.04897
O11 -0.00127 0.00000 -0.00365
O12 -0.00142 0.00000 -0.00679
O13 0.00681 0.00000 -0.01276
O14 0.00390 0.00000 -0.00828
O15 -0.00218 0.00000 -0.00790
O16 0.00414 0.00000 -0.00790
O17 0.00266 0.00000 -0.00915
O18 -0.00108 0.00000 -0.00636
O19 -0.00059 0.00000 -0.00727
O20 -0.00235 0.00000 -0.00711
Ru1 0.01871 0.00000 -0.46023
Ru2 0.04945 0.00000 -0.03176
Ru3 0.00405 0.00000 0.01013
Ru4 -0.00310 0.00000 0.01024
Ta1 -0.03560 0.00000 0.03646
Ta2 -0.03924 0.00000 0.03587
Ta3 -0.00404 0.00000 0.02530
Ta4 -0.00591 0.00000 0.01953
Tl1 0.01682 0.00000 0.01590
Tl2 0.01729 0.00000 0.02207
Tl3 0.00280 0.00000 0.00672
Tl4 0.00073 0.00000 0.00887

Ta1 moved by -0.01373 -0.00603 0.00000
O1 -0.07129 0.00509 0.00243
O2 -0.00102 0.00001 -0.00247
O3 -0.02447 -0.00275 0.00603
O4 0.00831 -0.00048 -0.01511
O5 -0.01567 0.00002 -0.00070
O6 0.00114 -0.00001 -0.00176
O7 0.00193 -0.00022 0.00130
O8 -0.06497 -0.01301 -0.04621
O9 0.00733 -0.00132 0.01029
O10 0.02662 -0.00003 -0.00039
O11 -0.00069 -0.00001 0.00070
O12 -0.00349 0.00040 -0.01145
O13 0.00372 0.00001 -0.00404
O14 0.00812 -0.00008 -0.00596
O15 -0.00234 0.00005 0.00401
O16 -0.16730 -0.07592 -0.03334
O17 -0.05518 -0.00111 0.01533
O18 0.00106 -0.00007 0.00034
O19 -0.00465 -0.00059 -0.00365
O20 -0.00240 -0.00001 -0.00031
Ru1 -0.01836 0.00098 0.03789
Ru2 -0.02533 0.00291 -0.04025
Ru3 -0.00216 0.00001 0.00068
Ru4 0.00302 0.00013 0.00108
Ta1 0.47414 0.08560 0.03060
Ta2 -0.00856 -0.00008 0.00148
Ta3 -0.00520 0.00000 0.00392
Ta4 0.01498 -0.00018 0.06807
Tl1 0.00065 -0.00001 -0.00082
Tl2 -0.07265 0.00080 -0.00216
Tl3 -0.00701 -0.00014 -0.01784
Tl4 0.00171 0.00000 0.00231

Ta1 moved by 0.01373 0.00603 0.00000
O1 0.07103 -0.00244 -0.00513
O2 -0.00160 -0.00002 0.00418
O3 0.01958 0.00338 -0.00169
O4 -0.01362 0.00048 0.02001
O5 0.01995 0.00000 0.00019
O6 0.00148 0.00001 0.00003
O7 -0.00058 0.00021 -0.00373
O8 0.06314 0.01204 0.04657
O9 -0.01075 0.00127 -0.01247
O10 -0.02233 0.00003 0.00051
O11 -0.00066 0.00001 0.00170
O12 0.00243 -0.00032 0.00930
O13 0.00161 0.00000 -0.00087
O14 -0.00468 0.00010 0.00378
O15 -0.00194 -0.00005 -0.00440
O16 0.16208 0.06579 0.03424
O17 0.05792 0.00096 -0.01461
O18 0.00234 0.00007 0.00180
O19 0.00993 0.00059 0.00834
O20 -0.00185 0.00001 0.00072
Ru1 0.01758 -0.00108 -0.03683
Ru2 0.02449 -0.00270 0.04062
Ru3 0.00290 -0.00001 -0.00105
Ru4 -0.00218 -0.00013 -0.00062
Ta1 -0.46186 -0.07788 -0.03283
Ta2 0.01845 0.00008 -0.00376
Ta3 -0.00469 0.00001 -0.00158
Ta4 -0.02599 0.00029 -0.07093
Tl1 -0.00411 0.00001 -0.00243
Tl2 0.06956 -0.00080 0.00543
Tl3 0.01063 0.00012 0.01451
Tl4 0.00174 0.00000 0.00099

Ta1 moved by 0.00000 0.00000 -0.01500
O1 0.02152 0.00000 -0.09313
O2 0.00070 0.00000 0.02216
O3 0.00611 0.00000 -0.04493
O4 -0.01334 0.00000 0.02565
O5 0.00170 0.00000 0.01653
O6 0.00338 0.00000 0.02038
O7 0.00067 0.00000 0.00971
O8 -0.05719 0.00000 -0.10855
O9 0.00742 0.00000 0.01662
O10 0.00235 0.00000 -0.01980
O11 -0.00080 0.00000 0.01239
O12 -0.02877 0.00000 -0.00732
O13 -0.00520 0.00000 0.01867
O14 -0.00626 0.00000 0.01937
O15 -0.00230 0.00000 0.00659
O16 -0.02760 0.00000 -0.06431
O17 -0.01362 0.00000 -0.06235
O18 0.00811 0.00000 0.01735
O19 0.01662 0.00000 0.03487
O20 -0.00224 0.00000 0.01626
Ru1 0.02799 0.00000 -0.03501
Ru2 -0.03067 0.00000 -0.03744
Ru3 -0.00268 0.00000 -0.02094
Ru4 0.00063 0.00000 -0.02409
Ta1 0.03629 0.00000 0.44568
Ta2 0.00208 0.00000 -0.04678
Ta3 -0.00795 0.00000 -0.04597
Ta4 0.07173 0.00000 -0.07600
Tl1 0.00079 0.00000 -0.01863
Tl2 0.00427 0.00000 0.05041
Tl3 -0.01789 0.00000 -0.01274
Tl4 0.00414 0.00000 -0.01468

Ta1 moved by 0.00000 0.00000 0.01500
O1 -0.02271 0.00000 0.09107
O2 -0.00327 0.00000 -0.02028
O3 -0.01324 0.00000 0.05180
O4 0.00796 0.00000 -0.02052
O5 0.00262 0.00000 -0.01681
O6 -0.00077 0.00000 -0.02197
O7 0.00066 0.00000 -0.01203
O8 0.05917 0.00000 0.11086
O9 -0.01083 0.00000 -0.01860
O10 0.00196 0.00000 0.02009
O11 -0.00053 0.00000 -0.00992
O12 0.02703 0.00000 0.00475
O13 0.01045 0.00000 -0.02347
O14 0.00964 0.00000 -0.02133
O15 -0.00201 0.00000 -0.00700
O16 0.03016 0.00000 0.06780
O17 0.01573 0.00000 0.05427
O18 -0.00464 0.00000 -0.01515
O19 -0.01127 0.00000 -0.02975
O20 -0.00201 0.00000 -0.01582
Ru1 -0.02927 0.00000 0.03565
Ru2 0.03033 0.00000 0.03690
Ru3 0.00350 0.00000 0.02045
Ru4 0.00011 0.00000 0.02432
Ta1 -0.03297 0.00000 -0.44628
Ta2 0.00780 0.00000 0.04413
Ta3 -0.00195 0.00000 0.04799
Ta4 -0.08011 0.00000 0.07314
Tl1 -0.00423 0.00000 0.01525
Tl2 -0.00768 0.00000 -0.04702
Tl3 0.02107 0.00000 0.00959
Tl4 -0.00068 0.00000 0.01786

Tl1 moved by -0.01373 -0.00603 0.00000
O1 -0.00130 0.00000 -0.00227
O2 0.00612 -0.00010 0.00132
O3 -0.00361 0.00004 0.00262
O4 -0.00291 -0.00074 0.00262
O5 -0.01040 -0.00370 -0.00557
O6 0.00748 0.00003 -0.00062
O7 0.01185 -0.00077 -0.00124
O8 -0.00470 0.00000 -0.00640
O9 0.00089 -0.00056 -0.00150
O10 0.00452 -0.00020 -0.00068
O11 -0.00058 -0.00007 0.00028
O12 -0.00070 0.00000 -0.00170
O13 0.00526 0.00002 -0.00515
O14 0.00211 -0.00001 -0.00176
O15 -0.00209 -0.00001 -0.00087
O16 0.00048 0.00000 0.00132
O17 0.00144 0.00000 -0.00009
O18 -0.00050 -0.00006 -0.00135
O19 0.00206 -0.00002 0.00129
O20 -0.00229 -0.00005 0.00177
Ru1 0.00511 -0.00080 -0.01675
Ru2 -0.00109 -0.00042 0.01732
Ru3 -0.00064 0.00002 0.00074
Ru4 0.00152 0.00003 0.00116
Ta1 0.00732 -0.00001 0.00344
Ta2 -0.06616 0.00079 -0.00662
Ta3 -0.01375 -0.00013 0.01916
Ta4 -0.00496 0.00000 0.00106
Tl1 0.05788 0.00771 0.00411
Tl2 -0.00203 0.00001 0.00243
Tl3 0.00181 0.00000 -0.00092
Tl4 0.00186 -0.00100 -0.00714

Tl1 moved by 0.01373 0.00603 0.00000
O1 -0.00134 0.00000 0.00056
O2 -0.00934 0.00002 0.00040
O3 0.00012 -0.00005 -0.00043
O4 -0.00305 0.00074 0.00213
O5 0.01472 0.00365 0.00472
O6 -0.00485 -0.00002 -0.00127
O7 -0.01013 0.00084 -0.00121
O8 -0.00058 0.00000 0.00154
O9 -0.00397 0.00056 -0.00073
O10 -0.00029 0.00020 0.00113
O11 -0.00091 0.00006 0.00221
O12 -0.00067 0.00000 -0.00072
O13 0.00013 -0.00001 0.00021
O14 0.00134 0.00001 -0.00043
O15 -0.00218 0.00001 0.00043
O16 0.00089 0.00000 0.00111
O17 0.00120 0.00000 0.00182
O18 0.00391 0.00006 0.00350
O19 0.00326 0.00002 0.00361
O20 -0.00198 0.00005 -0.00127
Ru1 -0.00548 0.00076 0.01699
Ru2 -0.00003 0.00046 -0.01781
Ru3 0.00136 -0.00002 -0.00111
Ru4 -0.00072 -0.00002 -0.00081
Ta1 0.00256 0.00001 -0.00116
Ta2 0.07606 -0.00080 0.00432
Ta3 0.00389 0.00012 -0.01651
Ta4 -0.00493 0.00000 -0.00336
Tl1 -0.06072 -0.00767 -0.00677
Tl2 -0.00142 -0.00001 0.00084
Tl3 0.00165 0.00000 -0.00235
Tl4 0.00149 0.00103 0.01042

Tl1 moved by 0.00000 0.00000 -0.01500
O1 -0.00187 0.00000 0.00635
O2 -0.01070 0.00000 -0.01145
O3 -0.00112 0.00000 0.00687
O4 0.00278 0.00000 -0.01858
O5 0.00247 0.00000 -0.02267
O6 -0.00145 0.00000 -0.00937
O7 0.00003 0.00000 -0.00971
O8 -0.00170 0.00000 0.00478
O9 -0.00612 0.00000 -0.01335
O10 0.00224 0.00000 0.00512
O11 -0.00505 0.00000 0.00108
O12 -0.00060 0.00000 0.00255
O13 0.00204 0.00000 0.00297
O14 0.00027 0.00000 0.00420
O15 -0.00232 0.00000 0.00546
O16 0.00064 0.00000 0.00479
O17 0.00064 0.00000 0.00817
O18 0.00307 0.00000 0.00643
O19 0.00526 0.00000 0.01002
O20 -0.00166 0.00000 0.00741
Ru1 -0.03138 0.00000 -0.01724
Ru2 0.02641 0.00000 -0.02100
Ru3 -0.00378 0.00000 -0.00739
Ru4 0.00377 0.00000 -0.00815
Ta1 0.00582 0.00000 -0.01571
Ta2 0.00906 0.00000 0.04746
Ta3 0.01253 0.00000 -0.01007
Ta4 -0.00423 0.00000 -0.01733
Tl1 0.00430 0.00000 0.08575
Tl2 -0.00259 0.00000 -0.00362
Tl3 0.00095 0.00000 -0.00724
Tl4 -0.00771 0.00000 -0.01652

Tl1 moved by 0.00000 0.00000 0.01500
O1 -0.00075 0.00000 -0.00816
O2 0.00813 0.00000 0.01345
O3 -0.00228 0.00000 -0.00473
O4 -0.00840 0.00000 0.02331
O5 0.00180 0.00000 0.02051
O6 0.00411 0.00000 0.00785
O7 0.00137 0.00000 0.00735
O8 -0.00367 0.00000 -0.00975
O9 0.00286 0.00000 0.01101
O10 0.00204 0.00000 -0.00478
O11 0.00368 0.00000 0.00157
O12 -0.00076 0.00000 -0.00501
O13 0.00328 0.00000 -0.00790
O14 0.00318 0.00000 -0.00643
O15 -0.00194 0.00000 -0.00595
O16 0.00072 0.00000 -0.00242
O17 0.00199 0.00000 -0.00652
O18 0.00036 0.00000 -0.00430
O19 0.00003 0.00000 -0.00521
O20 -0.00261 0.00000 -0.00705
Ru1 0.03022 0.00000 0.01738
Ru2 -0.02682 0.00000 0.02040
Ru3 0.00459 0.00000 0.00708
Ru4 -0.00304 0.00000 0.00861
Ta1 0.00406 0.00000 0.01816
Ta2 0.00077 0.00000 -0.04998
Ta3 -0.02282 0.00000 0.01227
Ta4 -0.00567 0.00000 0.01521
Tl1 -0.00759 0.00000 -0.08718
Tl2 -0.00086 0.00000 0.00698
Tl3 0.00251 0.00000 0.00402
Tl4 0.01148 0.00000 0.02020
```

### The modes' shifts

Each relaxed mode's eigenvector was applied to the two cells' dynamical matrices, which gives its frequency in each to first order and keeps the modes paired. The bulk modulus from the two cells is 4.0156/0.02400 = 167.3 GPa. For the highest mode the slope is (779.50 − 758.93)/4.0156 = 5.12 cm⁻¹ per GPa, and its Grüneisen parameter, the modulus times the slope over the frequency, is 167.3 × 5.12/769.3 = 1.11. An error bar is half the difference between the slopes from squeezing and from stretching, so it holds both the noise and the curvature.

| cm⁻¹ | Symmetry | Squeezed | Stretched | Slope (cm⁻¹ per GPa) | Grüneisen parameter | Kinetic energy and motion |
| --- | --- | --- | --- | --- | --- | --- |
| 38.04 | Au | 39.08 | 37.03 | 0.51 ± 0.01 | 2.25 | Tl 100% |
| 39.99 | B1g | 41.36 | 38.65 | 0.67 ± 0.01 | 2.82 | Tl 92% |
| 44.07 | B3g | 45.51 | 42.69 | 0.70 ± 0.01 | 2.67 | Tl 100% |
| 46.34 | B2u | 47.65 | 45.06 | 0.65 ± 0.02 | 2.33 | Tl 63%, Ta 25% |
| 47.17 | Ag | 48.44 | 45.98 | 0.61 ± 0.01 | 2.17 | Tl 51%, Ru 24% |
| 51.92 | B1u | 53.11 | 50.76 | 0.59 ± 0.02 | 1.89 | Tl 71%, Ta 24% |
| 63.66 | B2g | 66.24 | 61.16 | 1.27 ± 0.02 | 3.33 | Tl 94% |
| 70.53 | B1g | 73.45 | 67.60 | 1.46 ± 0.05 | 3.46 | Ta 59%, Ru 22% |
| 73.07 | B1u | 74.96 | 71.27 | 0.92 ± 0.01 | 2.10 | Tl 59%, Ta 31% |
| 74.32 | B3u | 75.89 | 72.81 | 0.77 ± 0.01 | 1.73 | Tl 97% |
| 78.25 | B2g | 80.22 | 76.37 | 0.96 ± 0.01 | 2.05 | Tl 88% |
| 78.29 | Ag | 80.65 | 75.97 | 1.17 ± 0.03 | 2.49 | Tl 69%, Ru 17% |
| 81.40 | Au | 82.24 | 80.58 | 0.41 ± 0.01 | 0.85 | Ta 90% |
| 89.15 | B3u | 92.31 | 86.06 | 1.56 ± 0.03 | 2.92 | Tl 63%, Ru 17% |
| 91.73 | B3g | 94.56 | 88.93 | 1.40 ± 0.04 | 2.55 | Ta 90% |
| 100.46 | Ag | 102.87 | 98.13 | 1.18 ± 0.02 | 1.97 | Tl 75%, Ru 18% |
| 105.69 | B3u | 108.01 | 103.45 | 1.13 ± 0.02 | 1.80 | Ta 44%, Ru 33%, O 20% |
| 112.04 | B1u | 115.93 | 108.26 | 1.91 ± 0.03 | 2.85 | Ta 52%, Tl 29%, O 18% |
| 115.96 | B2g | 117.92 | 114.05 | 0.96 ± 0.02 | 1.39 | Ta 58%, Ru 22%, O 16% |
| 122.23 | B3u | 124.46 | 120.06 | 1.09 ± 0.02 | 1.50 | Ta 67%, O 17%, Ru 15% |
| 124.44 | B1g | 126.32 | 122.57 | 0.94 ± 0.03 | 1.26 | Ru 53%, Ta 34% |
| 124.93 | B2u | 126.69 | 123.18 | 0.87 ± 0.03 | 1.17 | Ru 52%, Ta 35% |
| 134.55 | Au | 134.40 | 134.67 | -0.07 ± 0.01 | -0.08 | Ru 84% |
| 136.20 | B3g | 136.14 | 136.23 | -0.02 ± 0.01 | -0.03 | Ru 81% |
| 146.69 | Ag | 148.49 | 144.98 | 0.87 ± 0.01 | 1.00 | Ta 57%, Ru 28% |
| 168.24 | B2g | 170.58 | 165.97 | 1.15 ± 0.02 | 1.14 | Ta 57%, O 19%, Ru 16% |
| 197.25 | B1u | 200.55 | 194.04 | 1.62 ± 0.03 | 1.38 | Ru 39%, O 32%, Ta 25% |
| 199.44 | Ag | 201.31 | 197.60 | 0.93 ± 0.03 | 0.78 | Ta 67%, Ru 18% |
| 215.87 | Ag | 220.51 | 211.41 | 2.27 ± 0.03 | 1.76 | Ru 40%, O 29%, Ta 29% |
| 223.64 | B3u | 227.14 | 220.25 | 1.72 ± 0.03 | 1.28 | Ru 70%, O 21% |
| 236.75 | B2g | 239.25 | 234.26 | 1.24 ± 0.04 | 0.88 | Ru 37%, Ta 35%, O 23% |
| 264.84 | B1u | 266.20 | 263.45 | 0.69 ± 0.03 | 0.43 | O 66%, Ru 31% |
| 270.84 | B2g | 274.23 | 267.51 | 1.67 ± 0.04 | 1.03 | O 44%, Ru 41% |
| 273.94 | Au | 286.14 | 261.75 | 6.08 ± 0.18 | 3.71 | O 95%; stretches Ta–O |
| 274.03 | B2u | 286.23 | 261.84 | 6.07 ± 0.18 | 3.71 | O 91%; stretches Ta–O |
| 285.10 | Au | 286.06 | 284.15 | 0.48 ± 0.02 | 0.28 | O 100% |
| 285.85 | B3g | 286.85 | 284.86 | 0.50 ± 0.02 | 0.29 | O 100% |
| 289.34 | B3u | 293.55 | 285.28 | 2.06 ± 0.03 | 1.19 | O 96% |
| 290.37 | B1u | 292.08 | 288.64 | 0.85 ± 0.03 | 0.49 | O 58%, Ru 38% |
| 291.53 | B2g | 293.68 | 289.39 | 1.07 ± 0.04 | 0.61 | O 76% |
| 295.26 | Ag | 299.12 | 291.51 | 1.90 ± 0.03 | 1.07 | O 94% |
| 320.01 | B3u | 323.62 | 316.45 | 1.79 ± 0.04 | 0.93 | O 80%, Ru 20% |
| 321.55 | Ag | 325.96 | 317.24 | 2.17 ± 0.04 | 1.13 | O 78% |
| 324.97 | B2g | 328.44 | 321.57 | 1.71 ± 0.04 | 0.88 | O 77%, Ru 22% |
| 327.60 | Ag | 332.19 | 323.01 | 2.28 ± 0.07 | 1.17 | O 74%, Ru 22% |
| 331.98 | B2u | 333.44 | 330.51 | 0.73 ± 0.03 | 0.37 | O 91% |
| 332.33 | B1g | 333.86 | 330.80 | 0.76 ± 0.03 | 0.38 | O 90% |
| 333.18 | B1u | 337.10 | 329.43 | 1.91 ± 0.02 | 0.96 | O 84% |
| 341.83 | B3u | 347.34 | 336.49 | 2.70 ± 0.04 | 1.32 | O 88% |
| 395.12 | B1u | 401.95 | 388.37 | 3.38 ± 0.08 | 1.43 | O 69%, Ru 26% |
| 412.00 | B1u | 416.05 | 407.97 | 2.01 ± 0.06 | 0.82 | O 93% |
| 412.38 | B2g | 416.33 | 408.53 | 1.94 ± 0.04 | 0.79 | O 95% |
| 419.66 | Ag | 423.59 | 415.87 | 1.92 ± 0.03 | 0.77 | O 91%; stretches Ta–O |
| 425.20 | B3u | 429.17 | 421.24 | 1.97 ± 0.06 | 0.78 | O 99% |
| 427.64 | B3g | 435.27 | 420.21 | 3.75 ± 0.07 | 1.47 | O 93%; stretches Ta–O and Ru–O |
| 432.50 | Ag | 436.31 | 428.66 | 1.91 ± 0.07 | 0.74 | O 99% |
| 434.43 | B1g | 441.65 | 427.40 | 3.55 ± 0.06 | 1.37 | O 99%; stretches Ta–O |
| 437.47 | B2g | 440.65 | 434.34 | 1.57 ± 0.04 | 0.60 | O 95% |
| 452.71 | B1u | 456.63 | 448.77 | 1.96 ± 0.07 | 0.72 | O 85% |
| 460.09 | Au | 470.20 | 450.16 | 4.99 ± 0.11 | 1.81 | O 87%; stretches Ru–O |
| 461.59 | B2g | 466.50 | 456.68 | 2.45 ± 0.08 | 0.89 | O 64%, Ru 36% |
| 466.54 | B1u | 469.83 | 463.30 | 1.63 ± 0.04 | 0.58 | O 83%; stretches Ta–O |
| 468.03 | B3u | 471.03 | 465.07 | 1.48 ± 0.04 | 0.53 | O 81%, Ta 16%; stretches Ta–O |
| 475.43 | B2u | 485.35 | 465.73 | 4.89 ± 0.09 | 1.72 | O 98%; stretches Ru–O |
| 483.03 | B3g | 492.33 | 473.91 | 4.59 ± 0.09 | 1.59 | O 93%; stretches Ru–O and Ta–O |
| 490.71 | B1g | 500.66 | 481.00 | 4.90 ± 0.09 | 1.67 | O 98%; stretches Ru–O |
| 492.83 | B3u | 505.66 | 479.82 | 6.44 ± 0.24 | 2.18 | O 94%; stretches Ru–O |
| 496.31 | Ag | 509.83 | 482.63 | 6.77 ± 0.24 | 2.28 | O 95%; stretches Ru–O |
| 507.40 | B3u | 509.35 | 505.32 | 1.00 ± 0.07 | 0.33 | O 93%; stretches Ta–O |
| 515.58 | B1g | 522.61 | 508.51 | 3.51 ± 0.12 | 1.14 | O 90%; stretches Ru–O |
| 523.68 | B2u | 531.30 | 516.04 | 3.80 ± 0.12 | 1.21 | O 90%; stretches Ru–O |
| 524.23 | B3g | 531.94 | 516.54 | 3.84 ± 0.11 | 1.22 | O 98%; stretches Ru–O |
| 531.66 | Au | 539.59 | 523.74 | 3.95 ± 0.12 | 1.24 | O 98%; stretches Ru–O |
| 549.72 | Ag | 554.66 | 544.77 | 2.46 ± 0.08 | 0.75 | O 98%; stretches Ta–O |
| 554.12 | B2g | 558.83 | 549.36 | 2.36 ± 0.08 | 0.71 | O 99%; stretches Ta–O |
| 582.16 | B3u | 592.48 | 571.97 | 5.11 ± 0.12 | 1.47 | O 90%; stretches Ta–O and Ru–O |
| 590.94 | B1u | 600.81 | 581.19 | 4.89 ± 0.12 | 1.38 | O 97%; stretches Ta–O and Ru–O |
| 595.29 | Ag | 605.43 | 585.27 | 5.02 ± 0.12 | 1.41 | O 92%; stretches Ta–O and Ru–O |
| 605.46 | B2g | 617.09 | 593.98 | 5.76 ± 0.14 | 1.59 | O 99%; stretches Ta–O and Ru–O |
| 639.97 | B1u | 646.85 | 633.21 | 3.40 ± 0.08 | 0.89 | O 96%; stretches Ta–O and Ru–O |
| 641.17 | B2g | 644.27 | 637.97 | 1.57 ± 0.08 | 0.41 | O 98%; stretches Ta–O |
| 641.33 | Ag | 644.43 | 638.13 | 1.57 ± 0.08 | 0.41 | O 98%; stretches Ta–O |
| 644.02 | B1g | 649.07 | 638.80 | 2.56 ± 0.12 | 0.66 | O 97%; stretches Ta–O and Ru–O |
| 646.19 | B2u | 651.38 | 640.85 | 2.62 ± 0.12 | 0.68 | O 98%; stretches Ta–O and Ru–O |
| 647.04 | B3g | 652.14 | 641.78 | 2.58 ± 0.12 | 0.67 | O 97%; stretches Ta–O and Ru–O |
| 649.49 | Au | 654.72 | 644.12 | 2.64 ± 0.12 | 0.68 | O 97%; stretches Ta–O and Ru–O |
| 666.29 | B3u | 672.30 | 660.29 | 2.99 ± 0.09 | 0.75 | O 96%; stretches Ta–O |
| 708.93 | Ag | 720.99 | 697.06 | 5.96 ± 0.13 | 1.41 | O 98%; stretches Ta–O and Ru–O |
| 713.53 | B3u | 723.72 | 703.49 | 5.04 ± 0.12 | 1.18 | O 100%; stretches Ta–O |
| 715.58 | B1u | 724.03 | 707.21 | 4.19 ± 0.11 | 0.98 | O 96%; stretches Ta–O |
| 721.50 | B2g | 732.51 | 710.61 | 5.45 ± 0.13 | 1.26 | O 92%; stretches Ta–O and Ru–O |
| 769.16 | B1u | 779.62 | 758.64 | 5.22 ± 0.17 | 1.14 | O 100%; stretches Ru–O |
| 769.25 | B2g | 779.50 | 758.93 | 5.12 ± 0.17 | 1.11 | O 100%; stretches Ru–O |

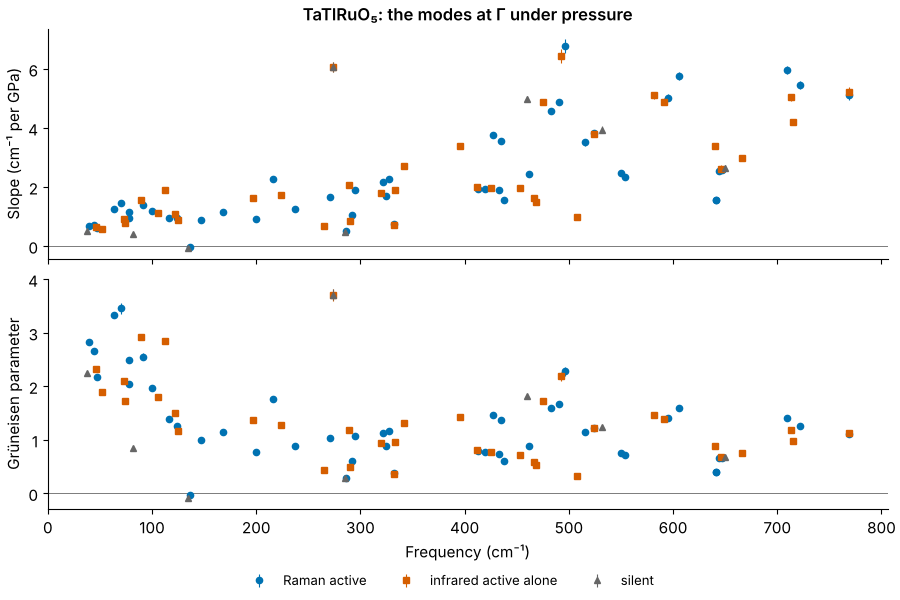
The slope with pressure (top) and the Grüneisen parameter (bottom) of each mode at Γ of polymorph S9 of TaTlRuO5. An error bar is half the difference between the slopes from squeezing and from stretching.

The error bars are numerical, and rounded up. They leave out the functional's own error, which is usually the larger, and all effects of temperature.

```
Our DFT code, r²SCAN+rVV10+U with spin, the forces in the squeezed cell: 32 atoms (Pnma at rest), 9×4×2 k-points, 500 eV, 6 s (median of 33 runs) on one NVIDIA H100 GPU
Our DFT code, r²SCAN+rVV10+U with spin, the forces in the stretched cell: 32 atoms (Pnma at rest), 9×4×2 k-points, 500 eV, 6 s (median of 33 runs) on one NVIDIA H100 GPU
```

## Molecular dynamics of TaTlRuO5, polymorph S9

Classical molecular dynamics in a learned interatomic potential, by velocity Verlet with stochastic rescaling of the velocities and of the cell, which sample the constant-temperature, constant-pressure ensemble. It asks whether the structure survives heat, where it melts, and how its atoms move. The nuclei are classical, which overstates the heat capacity and the expansion of light or stiffly bound atoms near room temperature, and understates their motion. The potential has no explicit electrons or spins. The runs last tens of picoseconds in small boxes, so surviving them shows that nothing happens quickly, and says nothing of slow decomposition.

### The box

Relaxed again in the learned potential, the cell has 32 atoms, with a = 3.181, b = 7.190 and c = 16.460 Å, α = 90.0°, β = 90.0° and γ = 90.0°. Its volume is 11.764 Å³ per atom, 1.0% less than in r²SCAN+rVV10. This is the smallest cell with its shortest edges, and all directions below refer to it.

| Atom | Element | x | y | z |
| --- | --- | --- | --- | --- |
| 1 | O | 0.2500 | 0.9040 | 0.9554 |
| 2 | O | 0.2500 | 0.4040 | 0.5446 |
| 3 | O | 0.7500 | 0.2714 | 0.8183 |
| 4 | O | 0.7500 | 0.3994 | 0.6729 |
| 5 | O | 0.2500 | 0.0851 | 0.7109 |
| 6 | O | 0.7500 | 0.5960 | 0.4554 |
| 7 | O | 0.2500 | 0.7379 | 0.5693 |
| 8 | O | 0.7500 | 0.8994 | 0.8271 |
| 9 | O | 0.7500 | 0.7714 | 0.6817 |
| 10 | O | 0.2500 | 0.5851 | 0.7891 |
| 11 | O | 0.7500 | 0.2621 | 0.4307 |
| 12 | O | 0.7500 | 0.7621 | 0.0693 |
| 13 | O | 0.2500 | 0.6006 | 0.3271 |
| 14 | O | 0.2500 | 0.7286 | 0.1817 |
| 15 | O | 0.7500 | 0.4149 | 0.2109 |
| 16 | O | 0.2500 | 0.2379 | 0.9307 |
| 17 | O | 0.7500 | 0.0960 | 0.0446 |
| 18 | O | 0.2500 | 0.2286 | 0.3183 |
| 19 | O | 0.2500 | 0.1006 | 0.1729 |
| 20 | O | 0.7500 | 0.9149 | 0.2891 |
| 21 | Ru | 0.2500 | 0.3360 | 0.7486 |
| 22 | Ru | 0.2500 | 0.8360 | 0.7514 |
| 23 | Ru | 0.7500 | 0.6640 | 0.2514 |
| 24 | Ru | 0.7500 | 0.1640 | 0.2486 |
| 25 | Ta | 0.7500 | 0.0853 | 0.9169 |
| 26 | Ta | 0.7500 | 0.5853 | 0.5831 |
| 27 | Ta | 0.2500 | 0.4147 | 0.4169 |
| 28 | Ta | 0.2500 | 0.9147 | 0.0831 |
| 29 | Tl | 0.7500 | 0.0855 | 0.5866 |
| 30 | Tl | 0.7500 | 0.5855 | 0.9134 |
| 31 | Tl | 0.2500 | 0.4145 | 0.0866 |
| 32 | Tl | 0.2500 | 0.9145 | 0.4134 |

It was repeated 4×2×1 times, which gives 256 atoms and a box 12.7 Å wide at its narrowest. The time step was 2 fs, set by the lightest atom.

### Heating until it flows

Three independent runs began at 100 K and were heated at 20 K/ps at zero pressure, with the cell free to change size and shape. The first run's table has every element. Each row is a mean over 2 ps. An element's order is the projection of its 20 strongest Bragg amplitudes on those of the crystal at rest, Re Σ F(hkl) F₀(hkl)* / Σ |F₀(hkl)|². Vibration lowers it gently, and melting takes it to 0. Its move is the mean squared shift, in Å², of its atoms' mean positions since two rows before. The order counts as lost from where its mean over the atoms stays under 0.25, which sliding layers or turning groups can bring about too. The box flows from where every element's move stays over 1.5 Å².

| T (K) | Enthalpy (meV/atom) | V (Å³/atom) | O order | Ru order | Ta order | Tl order | Mean order | O move | Ru move | Ta move | Tl move |
| --- | --- | --- | --- | --- | --- | --- | --- | --- | --- | --- | --- |
| 120 | 0.0 | 11.795 | 0.99 | 1.00 | 1.00 | 0.99 | 0.99 | 0.00 | 0.00 | 0.00 | 0.00 |
| 160 | 10.7 | 11.813 | 0.99 | 1.00 | 1.00 | 0.99 | 0.99 | 0.00 | 0.00 | 0.00 | 0.00 |
| 200 | 20.5 | 11.820 | 0.99 | 1.00 | 1.00 | 0.98 | 0.99 | 0.00 | 0.00 | 0.00 | 0.00 |
| 240 | 30.3 | 11.840 | 0.98 | 1.00 | 0.99 | 0.98 | 0.99 | 0.00 | 0.00 | 0.00 | 0.00 |
| 280 | 42.0 | 11.873 | 0.98 | 0.99 | 0.99 | 0.98 | 0.98 | 0.00 | 0.00 | 0.00 | 0.00 |
| 320 | 50.9 | 11.846 | 0.98 | 0.99 | 0.99 | 0.97 | 0.98 | 0.00 | 0.00 | 0.00 | 0.00 |
| 360 | 64.1 | 11.889 | 0.98 | 0.99 | 0.99 | 0.97 | 0.98 | 0.00 | 0.00 | 0.00 | 0.00 |
| 400 | 71.4 | 11.892 | 0.97 | 0.99 | 0.99 | 0.97 | 0.98 | 0.00 | 0.00 | 0.00 | 0.00 |
| 440 | 87.4 | 11.926 | 0.97 | 0.99 | 0.99 | 0.96 | 0.97 | 0.00 | 0.00 | 0.00 | 0.00 |
| 480 | 95.3 | 11.917 | 0.97 | 0.99 | 0.99 | 0.96 | 0.97 | 0.00 | 0.00 | 0.00 | 0.00 |
| 520 | 100.1 | 11.934 | 0.97 | 0.99 | 0.99 | 0.96 | 0.97 | 0.00 | 0.00 | 0.00 | 0.00 |
| 560 | 111.7 | 11.948 | 0.96 | 0.99 | 0.99 | 0.96 | 0.97 | 0.00 | 0.00 | 0.00 | 0.00 |
| 600 | 126.6 | 11.970 | 0.96 | 0.98 | 0.99 | 0.95 | 0.96 | 0.00 | 0.00 | 0.00 | 0.00 |
| 640 | 133.2 | 11.961 | 0.96 | 0.99 | 0.98 | 0.95 | 0.96 | 0.00 | 0.00 | 0.00 | 0.00 |
| 680 | 153.4 | 12.025 | 0.95 | 0.99 | 0.98 | 0.95 | 0.96 | 0.00 | 0.00 | 0.00 | 0.00 |
| 720 | 156.3 | 11.994 | 0.95 | 0.98 | 0.98 | 0.95 | 0.96 | 0.00 | 0.00 | 0.00 | 0.00 |
| 760 | 168.2 | 12.009 | 0.95 | 0.98 | 0.98 | 0.95 | 0.95 | 0.00 | 0.00 | 0.00 | 0.00 |
| 800 | 176.6 | 12.045 | 0.94 | 0.98 | 0.98 | 0.94 | 0.95 | 0.00 | 0.00 | 0.00 | 0.00 |
| 840 | 194.0 | 12.092 | 0.94 | 0.98 | 0.97 | 0.94 | 0.95 | 0.00 | 0.00 | 0.00 | 0.00 |
| 880 | 201.8 | 12.093 | 0.94 | 0.98 | 0.98 | 0.94 | 0.95 | 0.00 | 0.00 | 0.00 | 0.00 |
| 920 | 217.7 | 12.081 | 0.93 | 0.98 | 0.97 | 0.94 | 0.94 | 0.00 | 0.00 | 0.00 | 0.00 |
| 960 | 221.6 | 12.120 | 0.93 | 0.98 | 0.98 | 0.94 | 0.94 | 0.00 | 0.00 | 0.00 | 0.00 |
| 1000 | 239.3 | 12.137 | 0.93 | 0.98 | 0.98 | 0.92 | 0.94 | 0.00 | 0.00 | 0.00 | 0.00 |
| 1040 | 246.2 | 12.145 | 0.92 | 0.98 | 0.97 | 0.91 | 0.94 | 0.00 | 0.00 | 0.00 | 0.00 |
| 1080 | 258.7 | 12.171 | 0.92 | 0.98 | 0.97 | 0.90 | 0.93 | 0.00 | 0.00 | 0.00 | 0.00 |
| 1120 | 262.7 | 12.153 | 0.92 | 0.98 | 0.97 | 0.90 | 0.93 | 0.00 | 0.00 | 0.00 | 0.00 |
| 1160 | 286.0 | 12.218 | 0.92 | 0.98 | 0.96 | 0.90 | 0.93 | 0.00 | 0.00 | 0.00 | 0.00 |
| 1200 | 297.4 | 12.214 | 0.91 | 0.98 | 0.96 | 0.90 | 0.92 | 0.00 | 0.00 | 0.00 | 0.00 |
| 1240 | 302.3 | 12.266 | 0.91 | 0.98 | 0.96 | 0.90 | 0.92 | 0.00 | 0.00 | 0.00 | 0.00 |
| 1280 | 307.9 | 12.266 | 0.90 | 0.97 | 0.96 | 0.89 | 0.92 | 0.00 | 0.00 | 0.00 | 0.00 |
| 1320 | 330.3 | 12.323 | 0.90 | 0.98 | 0.95 | 0.88 | 0.91 | 0.00 | 0.00 | 0.00 | 0.01 |
| 1360 | 322.9 | 12.291 | 0.90 | 0.98 | 0.96 | 0.88 | 0.92 | 0.00 | 0.00 | 0.00 | 0.00 |
| 1400 | 331.4 | 12.278 | 0.91 | 0.98 | 0.96 | 0.88 | 0.92 | 0.00 | 0.00 | 0.00 | 0.00 |
| 1440 | 365.4 | 12.315 | 0.88 | 0.97 | 0.95 | 0.89 | 0.91 | 0.00 | 0.00 | 0.00 | 0.00 |
| 1480 | 383.3 | 12.383 | 0.88 | 0.97 | 0.96 | 0.89 | 0.90 | 0.00 | 0.00 | 0.00 | 0.01 |
| 1520 | 392.6 | 12.481 | 0.87 | 0.97 | 0.94 | 0.86 | 0.89 | 0.00 | 0.00 | 0.00 | 0.00 |
| 1560 | 392.9 | 12.407 | 0.87 | 0.98 | 0.94 | 0.86 | 0.89 | 0.00 | 0.00 | 0.00 | 0.01 |
| 1600 | 401.4 | 12.393 | 0.87 | 0.97 | 0.95 | 0.87 | 0.89 | 0.00 | 0.00 | 0.00 | 0.01 |
| 1640 | 427.1 | 12.549 | 0.85 | 0.97 | 0.93 | 0.85 | 0.87 | 0.00 | 0.00 | 0.00 | 0.01 |
| 1680 | 426.3 | 12.551 | 0.85 | 0.97 | 0.92 | 0.84 | 0.87 | 0.00 | 0.00 | 0.00 | 0.01 |
| 1720 | 427.6 | 12.486 | 0.86 | 0.97 | 0.94 | 0.86 | 0.88 | 0.00 | 0.00 | 0.01 | 0.01 |
| 1760 | 448.3 | 12.595 | 0.84 | 0.97 | 0.92 | 0.85 | 0.87 | 0.00 | 0.00 | 0.01 | 0.01 |
| 1800 | 461.7 | 12.654 | 0.83 | 0.97 | 0.91 | 0.83 | 0.86 | 0.00 | 0.00 | 0.01 | 0.01 |
| 1840 | 504.0 | 12.901 | 0.78 | 0.98 | 0.88 | 0.80 | 0.82 | 0.01 | 0.01 | 0.02 | 0.01 |
| 1880 | 499.4 | 12.726 | 0.82 | 0.98 | 0.90 | 0.82 | 0.85 | 0.00 | 0.00 | 0.01 | 0.01 |
| 1920 | 491.8 | 12.610 | 0.84 | 0.97 | 0.93 | 0.84 | 0.86 | 0.01 | 0.01 | 0.02 | 0.01 |
| 1960 | 527.5 | 12.705 | 0.81 | 0.97 | 0.90 | 0.79 | 0.83 | 0.01 | 0.00 | 0.01 | 0.02 |
| 2000 | 533.1 | 12.810 | 0.80 | 0.96 | 0.89 | 0.79 | 0.83 | 0.01 | 0.00 | 0.01 | 0.01 |
| 2040 | 560.6 | 13.106 | 0.76 | 0.97 | 0.87 | 0.76 | 0.80 | 0.02 | 0.01 | 0.03 | 0.06 |
| 2080 | 583.1 | 13.165 | 0.73 | 0.95 | 0.84 | 0.75 | 0.77 | 0.02 | 0.02 | 0.04 | 0.02 |
| 2120 | 616.4 | 13.436 | 0.68 | 0.94 | 0.80 | 0.70 | 0.73 | 0.05 | 0.03 | 0.19 | 0.07 |
| 2160 | 649.2 | 13.710 | 0.62 | 0.93 | 0.75 | 0.65 | 0.68 | 0.06 | 0.03 | 0.15 | 0.10 |
| 2200 | 680.7 | 14.251 | 0.44 | 0.76 | 0.61 | 0.57 | 0.52 | 0.41 | 0.23 | 0.55 | 0.27 |
| 2240 | 757.2 | 16.047 | 0.08 | 0.28 | 0.31 | 0.17 | 0.14 | 2.64 | 2.22 | 1.40 | 2.36 |
| 2280 | 823.0 | 17.350 | 0.01 | 0.05 | 0.17 | 0.04 | 0.04 | 6.03 | 4.54 | 2.98 | 10.34 |
| 2320 | 840.9 | 18.278 | 0.01 | 0.02 | 0.11 | 0.08 | 0.03 | 8.71 | 6.16 | 3.25 | 17.67 |
| 2360 | 857.1 | 18.159 | 0.02 | 0.06 | 0.10 | 0.03 | 0.03 | 8.44 | 7.66 | 4.16 | 18.49 |
| 2400 | 895.9 | 18.574 | 0.01 | 0.02 | 0.04 | -0.01 | 0.01 | 13.23 | 13.61 | 5.84 | 24.57 |
| 2440 | 912.0 | 19.664 | -0.02 | 0.00 | -0.03 | -0.02 | -0.02 | 18.06 | 17.22 | 9.02 | 29.67 |

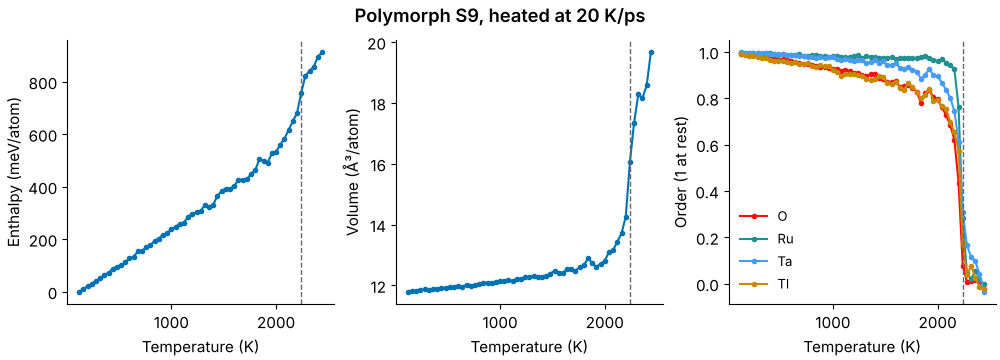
The enthalpy (from the first point), volume and each element's order as polymorph S9 is heated at 20 K/ps in the learned potential. The dashed line, at 2240 K, is where the order's mean over the atoms falls under 0.25 for good.

Heated at 20 K/ps, the crystal lost its order at about 2240 K, and all its atoms flowed from about 2280 K. A perfect crystal with no surface superheats at this rate, so it would melt below where it flowed.

Another run, with the order's mean over the atoms, and the least move among the elements:

| T (K) | Enthalpy (meV/atom) | V (Å³/atom) | Mean order | Move |
| --- | --- | --- | --- | --- |
| 120 | 0.0 | 11.800 | 0.99 | 0.00 |
| 160 | 9.5 | 11.823 | 0.99 | 0.00 |
| 200 | 20.8 | 11.838 | 0.99 | 0.00 |
| 240 | 29.9 | 11.829 | 0.98 | 0.00 |
| 280 | 39.7 | 11.874 | 0.98 | 0.00 |
| 320 | 49.3 | 11.870 | 0.98 | 0.00 |
| 360 | 62.1 | 11.879 | 0.98 | 0.00 |
| 400 | 71.8 | 11.904 | 0.98 | 0.00 |
| 440 | 85.2 | 11.902 | 0.97 | 0.00 |
| 480 | 95.0 | 11.910 | 0.97 | 0.00 |
| 520 | 108.2 | 11.928 | 0.97 | 0.00 |
| 560 | 116.4 | 11.970 | 0.97 | 0.00 |
| 600 | 132.5 | 11.953 | 0.96 | 0.00 |
| 640 | 135.7 | 11.981 | 0.96 | 0.00 |
| 680 | 150.1 | 12.012 | 0.96 | 0.00 |
| 720 | 156.9 | 12.016 | 0.95 | 0.00 |
| 760 | 168.4 | 12.013 | 0.95 | 0.00 |
| 800 | 176.1 | 12.015 | 0.95 | 0.00 |
| 840 | 184.2 | 12.007 | 0.95 | 0.00 |
| 880 | 195.7 | 12.073 | 0.95 | 0.00 |
| 920 | 218.6 | 12.099 | 0.94 | 0.00 |
| 960 | 217.9 | 12.093 | 0.94 | 0.00 |
| 1000 | 244.8 | 12.172 | 0.94 | 0.00 |
| 1040 | 243.0 | 12.149 | 0.94 | 0.00 |
| 1080 | 252.4 | 12.150 | 0.94 | 0.00 |
| 1120 | 254.7 | 12.146 | 0.94 | 0.00 |
| 1160 | 270.3 | 12.167 | 0.93 | 0.00 |
| 1200 | 296.2 | 12.217 | 0.92 | 0.00 |
| 1240 | 302.8 | 12.264 | 0.92 | 0.00 |
| 1280 | 314.1 | 12.259 | 0.92 | 0.00 |
| 1320 | 322.3 | 12.307 | 0.91 | 0.00 |
| 1360 | 338.0 | 12.342 | 0.92 | 0.00 |
| 1400 | 350.2 | 12.365 | 0.91 | 0.00 |
| 1440 | 364.9 | 12.384 | 0.90 | 0.00 |
| 1480 | 366.6 | 12.369 | 0.91 | 0.00 |
| 1520 | 368.8 | 12.393 | 0.90 | 0.00 |
| 1560 | 410.5 | 12.505 | 0.89 | 0.00 |
| 1600 | 408.5 | 12.441 | 0.89 | 0.00 |
| 1640 | 415.2 | 12.449 | 0.89 | 0.00 |
| 1680 | 451.1 | 12.600 | 0.87 | 0.00 |
| 1720 | 454.5 | 12.665 | 0.86 | 0.00 |
| 1760 | 446.2 | 12.611 | 0.87 | 0.00 |
| 1800 | 469.7 | 12.623 | 0.87 | 0.00 |
| 1840 | 484.3 | 12.716 | 0.86 | 0.01 |
| 1880 | 507.8 | 12.864 | 0.83 | 0.01 |
| 1920 | 558.7 | 13.096 | 0.79 | 0.01 |
| 1960 | 557.1 | 13.345 | 0.73 | 0.05 |
| 2000 | 608.5 | 13.767 | 0.64 | 0.05 |
| 2040 | 657.4 | 14.804 | 0.35 | 0.54 |
| 2080 | 716.4 | 16.094 | 0.10 | 1.56 |
| 2120 | 754.3 | 17.251 | 0.05 | 2.71 |
| 2160 | 764.9 | 18.110 | 0.01 | 3.85 |
| 2200 | 796.9 | 18.084 | 0.02 | 2.88 |
| 2240 | 847.4 | 19.251 | 0.00 | 5.60 |
| 2280 | 823.6 | 19.887 | 0.01 | 5.22 |

Another run, with the order's mean over the atoms, and the least move among the elements:

| T (K) | Enthalpy (meV/atom) | V (Å³/atom) | Mean order | Move |
| --- | --- | --- | --- | --- |
| 120 | 0.0 | 11.793 | 0.99 | 0.00 |
| 160 | 10.3 | 11.805 | 0.99 | 0.00 |
| 200 | 19.6 | 11.833 | 0.99 | 0.00 |
| 240 | 31.1 | 11.848 | 0.99 | 0.00 |
| 280 | 40.9 | 11.847 | 0.98 | 0.00 |
| 320 | 51.3 | 11.875 | 0.98 | 0.00 |
| 360 | 62.4 | 11.897 | 0.98 | 0.00 |
| 400 | 72.5 | 11.909 | 0.98 | 0.00 |
| 440 | 82.4 | 11.943 | 0.97 | 0.00 |
| 480 | 96.0 | 11.916 | 0.97 | 0.00 |
| 520 | 112.8 | 11.940 | 0.97 | 0.00 |
| 560 | 111.7 | 11.961 | 0.97 | 0.00 |
| 600 | 125.0 | 11.966 | 0.96 | 0.00 |
| 640 | 134.7 | 11.985 | 0.96 | 0.00 |
| 680 | 144.3 | 12.006 | 0.96 | 0.00 |
| 720 | 156.1 | 12.010 | 0.95 | 0.00 |
| 760 | 161.9 | 12.041 | 0.96 | 0.00 |
| 800 | 189.4 | 12.053 | 0.95 | 0.00 |
| 840 | 195.6 | 12.040 | 0.94 | 0.00 |
| 880 | 203.8 | 12.075 | 0.95 | 0.00 |
| 920 | 210.2 | 12.106 | 0.95 | 0.00 |
| 960 | 226.8 | 12.110 | 0.94 | 0.00 |
| 1000 | 233.8 | 12.142 | 0.94 | 0.00 |
| 1040 | 251.9 | 12.159 | 0.93 | 0.00 |
| 1080 | 255.9 | 12.146 | 0.93 | 0.00 |
| 1120 | 273.4 | 12.191 | 0.93 | 0.00 |
| 1160 | 272.4 | 12.158 | 0.92 | 0.00 |
| 1200 | 291.7 | 12.187 | 0.93 | 0.00 |
| 1240 | 303.5 | 12.243 | 0.92 | 0.00 |
| 1280 | 306.0 | 12.198 | 0.92 | 0.00 |
| 1320 | 326.9 | 12.268 | 0.92 | 0.00 |
| 1360 | 328.6 | 12.330 | 0.91 | 0.00 |
| 1400 | 352.0 | 12.376 | 0.90 | 0.00 |
| 1440 | 364.4 | 12.375 | 0.90 | 0.00 |
| 1480 | 378.3 | 12.424 | 0.89 | 0.00 |
| 1520 | 388.4 | 12.463 | 0.89 | 0.00 |
| 1560 | 409.1 | 12.458 | 0.89 | 0.00 |
| 1600 | 417.8 | 12.457 | 0.89 | 0.00 |
| 1640 | 422.1 | 12.471 | 0.89 | 0.00 |
| 1680 | 465.3 | 12.626 | 0.87 | 0.00 |
| 1720 | 439.9 | 12.535 | 0.87 | 0.00 |
| 1760 | 446.1 | 12.520 | 0.89 | 0.00 |
| 1800 | 459.5 | 12.493 | 0.87 | 0.00 |
| 1840 | 466.5 | 12.645 | 0.85 | 0.00 |
| 1880 | 500.9 | 12.757 | 0.84 | 0.00 |
| 1920 | 506.2 | 12.717 | 0.84 | 0.00 |
| 1960 | 538.3 | 12.767 | 0.84 | 0.00 |
| 2000 | 543.4 | 12.784 | 0.84 | 0.00 |
| 2040 | 556.0 | 12.814 | 0.83 | 0.00 |
| 2080 | 584.7 | 12.971 | 0.81 | 0.00 |
| 2120 | 594.8 | 13.101 | 0.78 | 0.01 |
| 2160 | 578.8 | 12.986 | 0.80 | 0.00 |
| 2200 | 585.5 | 13.144 | 0.79 | 0.01 |
| 2240 | 677.5 | 14.155 | 0.55 | 0.11 |
| 2280 | 785.4 | 15.997 | 0.16 | 1.86 |
| 2320 | 822.3 | 17.280 | 0.04 | 4.00 |
| 2360 | 878.4 | 18.988 | 0.01 | 5.04 |
| 2400 | 898.4 | 19.989 | 0.00 | 9.16 |
| 2440 | 925.0 | 21.265 | 0.00 | 11.14 |
| 2480 | 955.6 | 21.243 | 0.01 | 10.54 |

Read in the same way, the runs give:

| Run | Order lost (K) | Flows (K) |
| --- | --- | --- |
| 1 | 2240 | 2280 |
| 2 | 2080 | 2080 |
| 3 | 2280 | 2280 |

Over 3 independent heating runs the order was lost at 2200 ± 61 K. That error is the runs' scatter, and leaves out the potential's own. It is the standard error of the mean, or half the step between rows if that is larger.

### The crystal beside its own melt

A second copy of the box was melted, and cooled to 1600 K. That melt and the crystal were each followed there for 8 ps at zero pressure. The enthalpy is from the crystal at rest. Errors are from five blocks, and are doubled, since blocks so short are correlated.

|  | Enthalpy (meV/atom) | V (Å³/atom) |
| --- | --- | --- |
| Crystal | 443.9 ± 11.3 | 12.452 ± 0.054 |
| Melt | 618.7 ± 12.6 | 17.557 ± 0.119 |

So the heat of melting at that temperature is 618.7 − 443.9 = 175 ± 17 meV per atom, and the volume changes by 17.557/12.452 − 1 = 41%. A melt that is thick at that temperature may not have had time to settle, which those errors leave out.

A surface takes away the barrier to melting, so such a melt was stacked on a slab of the crystal 25.7 Å thick, cut across the a axis where that leaves the least dipole. That gave 768 atoms, 46.1 Å long, with two interfaces of 247 Å². Copies settled for 4 ps at each temperature and then ran for 40 ps at zero pressure. Melting takes up heat and freezing gives it out, so the enthalpy shows which side grows. The table has it in meV per atom, from the mean of each run's first three values.

| Time (ps) | 1280 K | 1440 K | 1600 K | 1760 K | 1920 K | 2070 K |
| --- | --- | --- | --- | --- | --- | --- |
| 1 | -2.7 | 0.0 | -9.1 | -10.7 | -4.5 | -5.0 |
| 3 | -0.3 | 3.1 | 1.6 | 2.0 | 2.6 | -6.6 |
| 5 | 3.0 | -3.1 | 7.5 | 8.7 | 1.9 | 11.6 |
| 7 | -4.6 | -13.2 | 13.8 | 15.5 | 19.0 | 16.5 |
| 9 | -7.3 | -7.9 | 19.3 | 36.6 | 19.1 | 12.3 |
| 11 | 5.7 | -6.8 | 5.5 | 40.4 | 24.5 | 27.9 |
| 13 | -5.2 | -7.2 | 7.3 | 29.2 | 46.0 | 20.9 |
| 15 | -4.7 | -8.8 | 9.5 | 38.2 | 36.8 | 46.1 |
| 17 | -5.3 | -8.0 | 7.1 | 45.5 | 39.6 | 47.7 |
| 19 | -2.4 | -8.8 | 15.6 | 51.9 | 46.5 | 51.0 |
| 21 | -1.5 | -9.8 | 13.4 | 52.9 | 52.4 | 41.1 |
| 23 | -3.5 | -10.1 | 13.9 | 39.2 | 59.2 | 57.2 |
| 25 | -1.9 | -18.5 | 13.1 | 61.2 | 57.8 | 47.2 |
| 27 | 1.3 | -16.3 | 13.2 | 76.9 | 58.0 | 40.6 |
| 29 | -9.8 | -12.4 | 25.7 | 78.1 | 70.8 | 38.0 |
| 31 | -13.1 | -8.2 | 26.4 | 76.2 | 81.3 | 44.5 |
| 33 | -0.8 | -11.7 | 32.4 | 61.3 | 89.8 | 47.3 |
| 35 | 3.4 | -15.7 | 25.6 | 61.0 | 84.7 | 46.2 |
| 37 | -2.1 | -21.6 | 30.3 | 64.4 | 79.2 | 43.6 |
| 39 | -5.9 | -8.3 | 25.7 | 63.0 | 73.9 | 44.2 |

The mean of the last three values, over the heat of melting of 175 meV per atom, is the run's rise, which is about the share of the box that melted between those times. It misses what melted sooner, so it can be small in a hot run whose slab has gone. Its error is from the scatter between successive values, taken 1.6 times since they are correlated. The table also gives the share of each element's atoms in the slab that ended within 1.5 Å of where they began, and the share of the melt's atoms within 0.7 Å of the crystal's lattice, carried on beyond its faces, at the start and at the end. A run melts if its rise is over 6% and over twice its error. If instead no element kept 30% of its places, its slab counts as gone, by melting while it settled, provided that a colder run melted. Otherwise it has only left its places, as sliding would do too. It grows if half the melt ends on the lattice, or if the enthalpy fell by 6% and the share on the lattice rose by 10 points, since a cold melt also gives out heat by relaxing.

| T (K) | Rise (%) | O kept (%) | Ru kept (%) | Ta kept (%) | Tl kept (%) | Melt on the lattice (%) | Verdict |
| --- | --- | --- | --- | --- | --- | --- | --- |
| 1280 | -1 ± 3 | 86 | 95 | 97 | 73 | 7 to 9 | steady |
| 1440 | -9 ± 3 | 85 | 98 | 94 | 52 | 12 to 8 | steady |
| 1600 | 16 ± 3 | 51 | 73 | 75 | 17 | 9 to 5 | melts |
| 1760 | 36 ± 5 | 3 | 6 | 5 | 0 | 5 to 5 | melts |
| 1920 | 45 ± 4 | 1 | 3 | 5 | 0 | 6 to 7 | melts |
| 2070 | 26 ± 5 | 1 | 0 | 2 | 0 | 3 to 4 | melts |

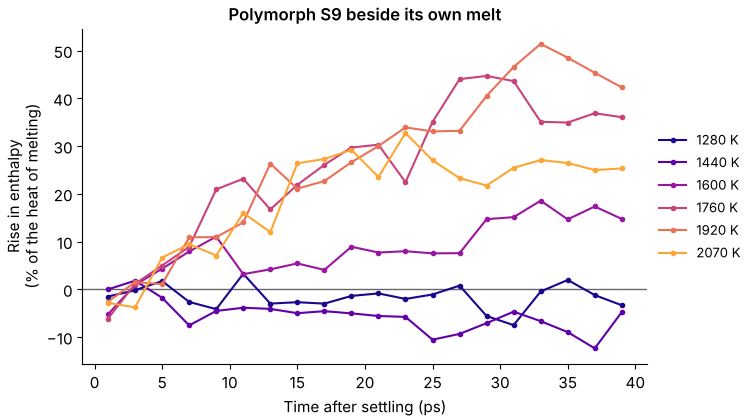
The enthalpy of a box of polymorph S9 and its melt against time, at 6 temperatures, from each run's start and as a share of the heat of melting. A rising line is melting, and a falling one is growth or a relaxing melt. A level line is a slab that neither melts nor grows, or one that has already gone.

Beside its own melt it melted from 1600 K, and at 1440 K did not clearly melt in 40 ps. It was never seen to grow, so the melting point may be well below 1600 K, and below runs in which the slab stood. A complex crystal grows far more slowly than it melts, and a slab this thin can melt a little below the bulk. This is melting to a liquid of the same composition, and a real sample may first split into other compounds, which takes longer than any of these runs.

### Runs at fixed temperatures

Independent runs began from the crystal at rest. Each settled for 10 ps and was measured for 20 ps at zero pressure, and then ran for 20 ps in its mean cell with a weak thermostat, so that the vibrations are undisturbed. The temperatures were chosen from the runs above. The enthalpy is measured from the crystal at rest, and errors are from five blocks.

| T set (K) | T found (K) | Enthalpy (meV/atom) | V (Å³/atom) | a (Å) | b (Å) | c (Å) | α (°) | β (°) | γ (°) |
| --- | --- | --- | --- | --- | --- | --- | --- | --- | --- |
| 300 | 299 | 77.6 ± 0.5 | 11.862 ± 0.004 | 3.190 ± 0.001 | 7.201 ± 0.001 | 16.526 ± 0.008 | 89.95 ± 0.02 | 89.98 ± 0.04 | 90.00 ± 0.04 |
| 600 | 601 | 157.5 ± 1.1 | 11.981 ± 0.004 | 3.197 ± 0.001 | 7.220 ± 0.002 | 16.610 ± 0.009 | 89.92 ± 0.05 | 90.08 ± 0.03 | 90.02 ± 0.05 |
| 900 | 892 | 236.6 ± 1.5 | 12.102 ± 0.005 | 3.204 ± 0.003 | 7.235 ± 0.003 | 16.707 ± 0.019 | 89.99 ± 0.08 | 89.97 ± 0.07 | 89.88 ± 0.13 |
| 1175 | 1171 | 313.3 ± 5.2 | 12.212 ± 0.012 | 3.213 ± 0.002 | 7.258 ± 0.003 | 16.757 ± 0.020 | 89.97 ± 0.03 | 90.10 ± 0.05 | 90.05 ± 0.13 |
| 1475 | 1464 | 398.0 ± 3.2 | 12.351 ± 0.012 | 3.216 ± 0.003 | 7.284 ± 0.002 | 16.874 ± 0.014 | 89.85 ± 0.05 | 90.03 ± 0.05 | 90.23 ± 0.18 |

A run that is still changing shows a drift. These are successive tenths of each measured stretch, as the enthalpy in meV per atom and V in Å³ per atom.

| Tenth | 300 K | 600 K | 900 K | 1175 K | 1475 K |
| --- | --- | --- | --- | --- | --- |
| 1 | 76.9, 11.872 | 159.9, 11.986 | 240.7, 12.103 | 326.4, 12.246 | 411.6, 12.436 |
| 2 | 77.7, 11.854 | 158.3, 11.987 | 229.6, 12.119 | 329.2, 12.244 | 407.6, 12.342 |
| 3 | 80.1, 11.860 | 157.8, 11.986 | 233.0, 12.093 | 311.8, 12.198 | 397.0, 12.359 |
| 4 | 78.7, 11.860 | 157.5, 11.946 | 233.2, 12.109 | 307.0, 12.169 | 398.5, 12.325 |
| 5 | 78.8, 11.873 | 159.0, 11.976 | 241.3, 12.127 | 301.0, 12.199 | 395.4, 12.294 |
| 6 | 74.5, 11.841 | 156.0, 11.993 | 240.3, 12.073 | 291.8, 12.182 | 401.9, 12.367 |
| 7 | 75.8, 11.879 | 153.0, 11.962 | 232.4, 12.077 | 313.5, 12.218 | 396.9, 12.375 |
| 8 | 79.2, 11.877 | 153.5, 12.006 | 236.6, 12.095 | 320.7, 12.201 | 387.7, 12.368 |
| 9 | 77.8, 11.845 | 162.7, 11.979 | 239.6, 12.112 | 318.5, 12.254 | 398.2, 12.400 |
| 10 | 76.0, 11.864 | 156.8, 11.987 | 239.2, 12.115 | 313.3, 12.210 | 385.2, 12.247 |

Straight lines were put through the runs at 300, 600, 900, 1175 and 1475 K. They take the two coldest runs, and further ones for as long as the framework stands, no element diffuses and the relaxed frame stays within 3 meV per atom of the coldest's (below). A line's slope is Σ (T − T̄) y / Σ (T − T̄)², where T is the temperature found and Σ (T − T̄)² = 841137 K². With y = ln V, the volume's expansion is 28.971/841137 = 34 ± 1 × 10⁻⁶/K. The same for a, b and c gives 7 ± 1, 10 ± 1 and 17 ± 1 × 10⁻⁶/K. With y the enthalpy in meV, the heat capacity is 231061/841137 = 0.2747 meV/K per atom, or 3.19 ± 0.03 k. The errors are from the blocks' errors, or from the points' scatter about the line where that is larger. These are means over that range with classical nuclei, and a classical harmonic crystal has exactly 3 k.

### Whether it survives

The last frame of each run was relaxed at 0 K, cell and all. A crystal that only vibrated returns to its starting energy, one that gathered defects ends above it, and an end below it is a lower structure or distortion that this box can hold. The framework counts as standing if the order's mean over the atoms is over 0.2 and some element's is over 0.3.

| T (K) | O order | Ru order | Ta order | Tl order | Mean order | Relaxed energy (meV/atom) | Relaxed V (Å³/atom) | Atoms off their sites |
| --- | --- | --- | --- | --- | --- | --- | --- | --- |
| 300 | 0.98 | 0.99 | 0.99 | 0.98 | 0.98 | -0.4 | 11.767 | 0 |
| 600 | 0.96 | 0.99 | 0.99 | 0.96 | 0.97 | -0.4 | 11.767 | 0 |
| 900 | 0.94 | 0.98 | 0.98 | 0.93 | 0.95 | -0.4 | 11.766 | 0 |
| 1175 | 0.92 | 0.98 | 0.97 | 0.90 | 0.93 | -0.4 | 11.767 | 0 |
| 1475 | 0.89 | 0.98 | 0.95 | 0.85 | 0.90 | -0.4 | 11.766 | 0 |

The framework stood for 50 ps at 300, 600, 900, 1175 and 1475 K. Relaxed at 0 K, the last frame from 300, 600, 900, 1175 and 1475 K returned to the starting structure. No element's own diffusion was resolved while the framework stood.

### Thermal motion

The atoms' paths were followed over the last 40 ps of each run.

The mean squared displacement of O, in Å²:

| Time (ps) | 300 K | 600 K | 900 K | 1175 K | 1475 K |
| --- | --- | --- | --- | --- | --- |
| 0.05 | 0.028 | 0.057 | 0.086 | 0.116 | 0.152 |
| 0.10 | 0.024 | 0.048 | 0.072 | 0.099 | 0.134 |
| 0.15 | 0.029 | 0.058 | 0.085 | 0.118 | 0.152 |
| 0.25 | 0.027 | 0.054 | 0.078 | 0.111 | 0.145 |
| 0.45 | 0.026 | 0.054 | 0.080 | 0.114 | 0.149 |
| 0.75 | 0.024 | 0.050 | 0.074 | 0.102 | 0.139 |
| 1.35 | 0.024 | 0.048 | 0.074 | 0.105 | 0.142 |
| 2.30 | 0.024 | 0.049 | 0.074 | 0.102 | 0.137 |
| 4.00 | 0.026 | 0.052 | 0.076 | 0.102 | 0.139 |
| 6.00 | 0.024 | 0.050 | 0.075 | 0.107 | 0.142 |
| 8.00 | 0.024 | 0.050 | 0.077 | 0.107 | 0.142 |
| 10.00 | 0.025 | 0.050 | 0.073 | 0.106 | 0.140 |
| 12.00 | 0.026 | 0.052 | 0.074 | 0.113 | 0.143 |
| 14.00 | 0.024 | 0.052 | 0.078 | 0.107 | 0.138 |
| 16.00 | 0.025 | 0.052 | 0.075 | 0.113 | 0.139 |

The mean squared displacement of Ru, in Å²:

| Time (ps) | 300 K | 600 K | 900 K | 1175 K | 1475 K |
| --- | --- | --- | --- | --- | --- |
| 0.05 | 0.012 | 0.024 | 0.035 | 0.048 | 0.060 |
| 0.10 | 0.017 | 0.034 | 0.052 | 0.075 | 0.098 |
| 0.15 | 0.015 | 0.031 | 0.044 | 0.067 | 0.085 |
| 0.25 | 0.016 | 0.033 | 0.047 | 0.072 | 0.093 |
| 0.45 | 0.013 | 0.030 | 0.043 | 0.070 | 0.089 |
| 0.75 | 0.013 | 0.027 | 0.040 | 0.058 | 0.080 |
| 1.35 | 0.012 | 0.024 | 0.038 | 0.059 | 0.080 |
| 2.30 | 0.014 | 0.028 | 0.041 | 0.057 | 0.074 |
| 4.00 | 0.016 | 0.032 | 0.041 | 0.060 | 0.076 |
| 6.00 | 0.014 | 0.028 | 0.042 | 0.061 | 0.079 |
| 8.00 | 0.013 | 0.027 | 0.043 | 0.062 | 0.077 |
| 10.00 | 0.015 | 0.030 | 0.042 | 0.063 | 0.076 |
| 12.00 | 0.016 | 0.029 | 0.041 | 0.064 | 0.079 |
| 14.00 | 0.015 | 0.030 | 0.040 | 0.063 | 0.082 |
| 16.00 | 0.014 | 0.028 | 0.040 | 0.068 | 0.065 |

The mean squared displacement of Ta, in Å²:

| Time (ps) | 300 K | 600 K | 900 K | 1175 K | 1475 K |
| --- | --- | --- | --- | --- | --- |
| 0.05 | 0.008 | 0.017 | 0.024 | 0.032 | 0.040 |
| 0.10 | 0.019 | 0.039 | 0.059 | 0.080 | 0.101 |
| 0.15 | 0.021 | 0.045 | 0.069 | 0.099 | 0.130 |
| 0.25 | 0.015 | 0.032 | 0.053 | 0.084 | 0.120 |
| 0.45 | 0.015 | 0.034 | 0.054 | 0.076 | 0.107 |
| 0.75 | 0.015 | 0.030 | 0.045 | 0.067 | 0.096 |
| 1.35 | 0.013 | 0.027 | 0.050 | 0.076 | 0.101 |
| 2.30 | 0.013 | 0.030 | 0.050 | 0.068 | 0.095 |
| 4.00 | 0.016 | 0.034 | 0.050 | 0.067 | 0.100 |
| 6.00 | 0.013 | 0.031 | 0.050 | 0.076 | 0.099 |
| 8.00 | 0.013 | 0.032 | 0.052 | 0.073 | 0.099 |
| 10.00 | 0.016 | 0.030 | 0.047 | 0.077 | 0.099 |
| 12.00 | 0.015 | 0.031 | 0.049 | 0.083 | 0.099 |
| 14.00 | 0.015 | 0.032 | 0.051 | 0.072 | 0.099 |
| 16.00 | 0.015 | 0.030 | 0.052 | 0.080 | 0.104 |

The mean squared displacement of Tl, in Å²:

| Time (ps) | 300 K | 600 K | 900 K | 1175 K | 1475 K |
| --- | --- | --- | --- | --- | --- |
| 0.05 | 0.008 | 0.018 | 0.026 | 0.036 | 0.044 |
| 0.10 | 0.028 | 0.062 | 0.092 | 0.127 | 0.157 |
| 0.15 | 0.051 | 0.116 | 0.173 | 0.239 | 0.296 |
| 0.25 | 0.076 | 0.183 | 0.280 | 0.390 | 0.490 |
| 0.45 | 0.042 | 0.116 | 0.200 | 0.273 | 0.370 |
| 0.75 | 0.046 | 0.113 | 0.188 | 0.246 | 0.340 |
| 1.35 | 0.048 | 0.117 | 0.202 | 0.264 | 0.342 |
| 2.30 | 0.047 | 0.120 | 0.185 | 0.246 | 0.310 |
| 4.00 | 0.045 | 0.111 | 0.188 | 0.256 | 0.353 |
| 6.00 | 0.039 | 0.103 | 0.190 | 0.253 | 0.355 |
| 8.00 | 0.046 | 0.114 | 0.182 | 0.256 | 0.328 |
| 10.00 | 0.043 | 0.117 | 0.199 | 0.259 | 0.313 |
| 12.00 | 0.042 | 0.113 | 0.186 | 0.254 | 0.304 |
| 14.00 | 0.049 | 0.119 | 0.190 | 0.233 | 0.327 |
| 16.00 | 0.046 | 0.116 | 0.181 | 0.254 | 0.303 |

U is the variance of an atom's position along one direction, for the atoms that kept to one site, with their mean position over each picosecond within 1 Å of it, and B = 8π²U is the thermal factor that diffraction would measure. Their errors are from the scatter among copies of one site, and from how far the run was off its temperature, and are doubled, since the copies don't move independently. The counts and the furthest move compare an atom's mean position in the last picosecond with that in the first, so they leave out vibration and fast turning. D is a sixth of the slope of the mean squared displacement, between a tenth and four tenths of the run. It is resolved if it's over three times its error, from resampling the atoms, and ten atoms went beyond 2 Å, or if it's over twice its error and five went beyond 6 Å. The element then diffuses if two went beyond 6 Å, and otherwise D is an upper limit. Short of that, it changes place if any atom went beyond 2 Å, and strays if over a quarter of its atoms didn't keep to one site. Otherwise it vibrates, off its site if half its atoms ended over 0.5 Å from any.

| T (K) | Element | Atoms | Kept one site | Median from a site (Å) | U (Å²) | B (Å²) | Over 2 Å | Over 6 Å | Furthest (Å) | D (cm²/s) | Verdict |
| --- | --- | --- | --- | --- | --- | --- | --- | --- | --- | --- | --- |
| 300 | O | 160 | 160 | 0.01 | 0.0041 ± 0.0001 | 0.33 ± 0.01 | 0 | 0 | 0.0 | not resolved | vibrates |
| 300 | Ru | 32 | 32 | 0.01 | 0.0023 ± 0.0001 | 0.18 ± 0.01 | 0 | 0 | 0.0 | not resolved | vibrates |
| 300 | Ta | 32 | 32 | 0.01 | 0.0025 ± 0.0001 | 0.19 ± 0.01 | 0 | 0 | 0.0 | not resolved | vibrates |
| 300 | Tl | 32 | 32 | 0.02 | 0.0076 ± 0.0002 | 0.60 ± 0.01 | 0 | 0 | 0.1 | not resolved | vibrates |
| 600 | O | 160 | 160 | 0.02 | 0.0084 ± 0.0001 | 0.66 ± 0.01 | 0 | 0 | 0.1 | not resolved | vibrates |
| 600 | Ru | 32 | 32 | 0.01 | 0.0048 ± 0.0001 | 0.38 ± 0.01 | 0 | 0 | 0.0 | not resolved | vibrates |
| 600 | Ta | 32 | 32 | 0.01 | 0.0052 ± 0.0001 | 0.41 ± 0.01 | 0 | 0 | 0.0 | not resolved | vibrates |
| 600 | Tl | 32 | 32 | 0.03 | 0.0187 ± 0.0006 | 1.47 ± 0.05 | 0 | 0 | 0.1 | not resolved | vibrates |
| 900 | O | 160 | 160 | 0.03 | 0.0125 ± 0.0002 | 0.99 ± 0.02 | 0 | 0 | 0.1 | not resolved | vibrates |
| 900 | Ru | 32 | 32 | 0.01 | 0.0069 ± 0.0001 | 0.54 ± 0.01 | 0 | 0 | 0.0 | not resolved | vibrates |
| 900 | Ta | 32 | 32 | 0.02 | 0.0082 ± 0.0002 | 0.65 ± 0.02 | 0 | 0 | 0.1 | not resolved | vibrates |
| 900 | Tl | 32 | 32 | 0.03 | 0.0302 ± 0.0008 | 2.38 ± 0.06 | 0 | 0 | 0.1 | not resolved | vibrates |
| 1175 | O | 160 | 160 | 0.03 | 0.0176 ± 0.0002 | 1.39 ± 0.01 | 0 | 0 | 0.1 | not resolved | vibrates |
| 1175 | Ru | 32 | 32 | 0.02 | 0.0103 ± 0.0001 | 0.82 ± 0.01 | 0 | 0 | 0.1 | not resolved | vibrates |
| 1175 | Ta | 32 | 32 | 0.03 | 0.0121 ± 0.0002 | 0.95 ± 0.02 | 0 | 0 | 0.1 | not resolved | vibrates |
| 1175 | Tl | 32 | 32 | 0.06 | 0.0416 ± 0.0009 | 3.28 ± 0.07 | 0 | 0 | 0.2 | not resolved | vibrates |
| 1475 | O | 160 | 160 | 0.05 | 0.0235 ± 0.0004 | 1.85 ± 0.03 | 0 | 0 | 0.1 | not resolved | vibrates |
| 1475 | Ru | 32 | 32 | 0.03 | 0.0132 ± 0.0003 | 1.04 ± 0.02 | 0 | 0 | 0.1 | not resolved | vibrates |
| 1475 | Ta | 32 | 32 | 0.04 | 0.0168 ± 0.0005 | 1.33 ± 0.04 | 0 | 0 | 0.2 | not resolved | vibrates |
| 1475 | Tl | 32 | 32 | 0.07 | 0.0545 ± 0.0019 | 4.30 ± 0.15 | 0 | 0 | 0.3 | not resolved | vibrates |

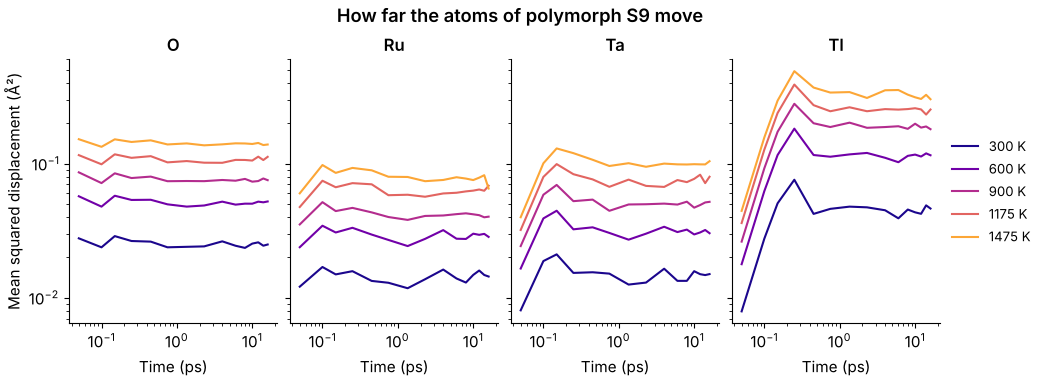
Each element's mean squared displacement against time in polymorph S9, with no defects put in. A level line is bounded motion, such as vibration or a group's turning, and one that keeps rising is hopping, diffusion or the sliding of layers or chains.

### Radial distributions

g(r) is the density of one element's atoms at a distance r from another's, over their mean density. It was gathered in the mean cell in steps of 0.05 Å, and is printed in steps of 0.1 Å from the first that isn't empty.

At 300 K:

| r (Å) | O–O | O–Ru | O–Ta | O–Tl | Ru–Ru | Ru–Ta | Ru–Tl | Ta–Ta | Ta–Tl | Tl–Tl |
| --- | --- | --- | --- | --- | --- | --- | --- | --- | --- | --- |
| 1.75 | 0 | 0.07 | 0 | 0 | 0 | 0 | 0 | 0 | 0 | 0 |
| 1.85 | 0 | 3.49 | 1.16 | 0 | 0 | 0 | 0 | 0 | 0 | 0 |
| 1.95 | 0 | 7.27 | 8.20 | 0 | 0 | 0 | 0 | 0 | 0 | 0 |
| 2.05 | 0 | 9.06 | 6.79 | 0 | 0 | 0 | 0 | 0 | 0 | 0 |
| 2.15 | 0 | 2.64 | 6.85 | 0 | 0 | 0 | 0 | 0 | 0 | 0 |
| 2.25 | 0.02 | 0.11 | 1.87 | 0 | 0 | 0 | 0 | 0 | 0 | 0 |
| 2.35 | 0.63 | 0 | 0.16 | 0.09 | 0 | 0 | 0 | 0 | 0 | 0 |
| 2.45 | 2.02 | 0 | 0 | 0.71 | 0 | 0 | 0 | 0 | 0 | 0 |
| 2.55 | 2.44 | 0 | 0 | 2.06 | 0 | 0 | 0 | 0 | 0 | 0 |
| 2.65 | 3.47 | 0 | 0 | 3.00 | 0 | 0 | 0 | 0 | 0 | 0 |
| 2.75 | 3.47 | 0 | 0 | 3.07 | 0 | 0 | 0 | 0 | 0 | 0 |
| 2.85 | 2.39 | 0.01 | 0 | 3.40 | 0 | 0 | 0 | 0 | 0 | 0.03 |
| 2.95 | 0.77 | 0.21 | 0 | 2.95 | 0 | 0 | 0 | 0 | 0 | 0.38 |
| 3.05 | 0.43 | 0.73 | 0 | 1.64 | 0.48 | 0 | 0 | 0.32 | 0 | 2.47 |
| 3.15 | 1.29 | 0.53 | 0 | 0.44 | 8.39 | 0 | 0 | 8.33 | 0 | 5.40 |
| 3.25 | 1.31 | 0.17 | 0.05 | 0.06 | 5.77 | 0 | 0 | 6.50 | 0 | 5.21 |
| 3.35 | 0.90 | 0.48 | 0.37 | 0 | 0.20 | 0 | 0.15 | 5.61 | 0.11 | 3.80 |
| 3.45 | 0.60 | 0.67 | 0.65 | 0 | 0.21 | 0.10 | 1.95 | 6.56 | 1.31 | 4.19 |
| 3.55 | 0.34 | 0.73 | 0.37 | 0 | 5.61 | 3.69 | 7.83 | 0.54 | 4.56 | 3.78 |
| 3.65 | 0.29 | 2.95 | 1.09 | 0 | 5.59 | 13.46 | 9.02 | 0 | 4.27 | 1.63 |
| 3.75 | 0.66 | 3.74 | 3.28 | 0 | 0.24 | 5.04 | 3.57 | 0 | 1.40 | 0.31 |
| 3.85 | 1.11 | 1.30 | 3.18 | 0.07 | 0 | 0.28 | 0.51 | 0 | 1.32 | 0.04 |
| 3.95 | 0.90 | 0.14 | 0.67 | 0.46 | 0 | 0 | 0.03 | 0 | 3.42 | 0 |
| 4.05 | 1.06 | 0.28 | 0.04 | 1.40 | 0 | 0 | 0 | 0 | 3.27 | 0 |
| 4.15 | 1.01 | 0.42 | 0 | 2.46 | 0 | 0 | 0 | 0 | 1.21 | 0 |
| 4.25 | 0.62 | 0.18 | 0.06 | 2.38 | 0 | 0 | 0 | 0 | 0.19 | 0 |
| 4.35 | 0.44 | 0.58 | 0.61 | 1.33 | 0 | 0 | 0 | 0 | 0.02 | 0 |
| 4.45 | 0.42 | 1.78 | 2.26 | 0.42 | 0 | 0 | 0 | 0 | 0.01 | 0 |
| 4.55 | 0.39 | 2.08 | 2.35 | 0.07 | 0 | 0 | 0 | 0 | 0.24 | 0 |
| 4.65 | 0.69 | 1.52 | 1.39 | 0.15 | 0.60 | 0 | 0 | 0 | 1.59 | 0 |
| 4.75 | 0.86 | 0.56 | 0.62 | 0.43 | 5.09 | 0 | 0 | 0 | 4.37 | 0 |
| 4.85 | 0.92 | 0.52 | 0.66 | 0.83 | 6.27 | 0 | 0 | 0 | 4.44 | 0 |
| 4.95 | 1.12 | 1.37 | 1.16 | 1.12 | 1.06 | 0 | 0 | 0 | 2.06 | 0 |
| 5.05 | 1.23 | 0.65 | 0.57 | 2.07 | 0.02 | 0 | 0 | 0 | 0.34 | 0 |
| 5.15 | 1.78 | 0.62 | 0.15 | 3.32 | 0 | 0 | 0 | 0 | 0.02 | 0 |
| 5.25 | 2.52 | 1.02 | 0.44 | 3.52 | 0 | 0 | 0 | 0 | 0.06 | 0 |
| 5.35 | 1.95 | 1.45 | 0.82 | 2.31 | 0 | 0.08 | 0.04 | 0 | 0.58 | 0.03 |
| 5.45 | 1.13 | 2.11 | 0.90 | 1.11 | 0 | 0.97 | 0.25 | 0.05 | 1.06 | 0.23 |
| 5.55 | 0.91 | 1.18 | 1.11 | 0.37 | 0 | 1.26 | 1.07 | 0.99 | 0.75 | 0.69 |
| 5.65 | 0.80 | 0.70 | 0.63 | 0.32 | 0 | 0.58 | 2.50 | 2.55 | 0.77 | 1.37 |
| 5.75 | 0.76 | 0.56 | 0.30 | 0.53 | 0 | 3.68 | 3.70 | 1.06 | 1.58 | 1.28 |
| 5.85 | 0.67 | 0.84 | 0.39 | 0.88 | 0 | 4.22 | 2.83 | 0.07 | 1.92 | 0.77 |
| 5.95 | 0.44 | 0.45 | 0.45 | 1.22 | 0 | 0.64 | 0.96 | 0 | 1.80 | 0.23 |

At 600 K:

| r (Å) | O–O | O–Ru | O–Ta | O–Tl | Ru–Ru | Ru–Ta | Ru–Tl | Ta–Ta | Ta–Tl | Tl–Tl |
| --- | --- | --- | --- | --- | --- | --- | --- | --- | --- | --- |
| 1.75 | 0 | 0.33 | 0.01 | 0 | 0 | 0 | 0 | 0 | 0 | 0 |
| 1.85 | 0 | 3.44 | 2.07 | 0 | 0 | 0 | 0 | 0 | 0 | 0 |
| 1.95 | 0 | 7.09 | 7.38 | 0 | 0 | 0 | 0 | 0 | 0 | 0 |
| 2.05 | 0 | 7.81 | 6.87 | 0 | 0 | 0 | 0 | 0 | 0 | 0 |
| 2.15 | 0 | 3.37 | 5.48 | 0 | 0 | 0 | 0 | 0 | 0 | 0 |
| 2.25 | 0.09 | 0.61 | 2.57 | 0.06 | 0 | 0 | 0 | 0 | 0 | 0 |
| 2.35 | 0.73 | 0.05 | 0.65 | 0.39 | 0 | 0 | 0 | 0 | 0 | 0 |
| 2.45 | 1.87 | 0 | 0.12 | 1.05 | 0 | 0 | 0 | 0 | 0 | 0 |
| 2.55 | 2.50 | 0 | 0.01 | 1.83 | 0 | 0 | 0 | 0 | 0 | 0 |
| 2.65 | 3.29 | 0 | 0 | 2.55 | 0 | 0 | 0 | 0 | 0 | 0 |
| 2.75 | 3.19 | 0.01 | 0 | 2.89 | 0 | 0 | 0 | 0 | 0 | 0.03 |
| 2.85 | 2.25 | 0.06 | 0 | 3.03 | 0 | 0 | 0 | 0 | 0 | 0.30 |
| 2.95 | 1.17 | 0.26 | 0 | 2.58 | 0.05 | 0 | 0 | 0.01 | 0 | 1.16 |
| 3.05 | 0.76 | 0.56 | 0 | 1.77 | 1.26 | 0 | 0 | 0.92 | 0 | 2.95 |
| 3.15 | 1.12 | 0.49 | 0.01 | 0.90 | 6.61 | 0 | 0 | 6.75 | 0 | 3.93 |
| 3.25 | 1.23 | 0.32 | 0.10 | 0.32 | 5.83 | 0 | 0.16 | 7.01 | 0.07 | 4.69 |
| 3.35 | 0.94 | 0.42 | 0.33 | 0.07 | 1.12 | 0.02 | 0.88 | 5.76 | 0.51 | 4.26 |
| 3.45 | 0.59 | 0.68 | 0.53 | 0.01 | 0.75 | 0.47 | 2.93 | 5.43 | 1.96 | 3.75 |
| 3.55 | 0.40 | 1.21 | 0.64 | 0 | 4.66 | 4.17 | 5.86 | 1.92 | 3.11 | 3.06 |
| 3.65 | 0.36 | 2.50 | 1.26 | 0.01 | 5.16 | 9.84 | 6.12 | 0.15 | 3.35 | 1.99 |
| 3.75 | 0.63 | 2.98 | 2.62 | 0.07 | 1.16 | 6.49 | 4.44 | 0 | 2.49 | 0.87 |
| 3.85 | 0.92 | 1.69 | 2.69 | 0.27 | 0.04 | 1.54 | 1.98 | 0 | 2.16 | 0.30 |
| 3.95 | 1.00 | 0.56 | 1.29 | 0.67 | 0 | 0.10 | 0.56 | 0 | 2.33 | 0.12 |
| 4.05 | 1.04 | 0.29 | 0.25 | 1.29 | 0 | 0 | 0.16 | 0 | 2.34 | 0.02 |
| 4.15 | 0.93 | 0.32 | 0.04 | 1.83 | 0 | 0 | 0.02 | 0 | 1.87 | 0 |
| 4.25 | 0.68 | 0.31 | 0.20 | 1.89 | 0 | 0 | 0 | 0 | 0.73 | 0 |
| 4.35 | 0.50 | 0.68 | 0.74 | 1.38 | 0 | 0 | 0 | 0 | 0.22 | 0 |
| 4.45 | 0.45 | 1.48 | 1.72 | 0.78 | 0 | 0 | 0 | 0 | 0.21 | 0 |
| 4.55 | 0.46 | 1.85 | 2.07 | 0.39 | 0.11 | 0 | 0 | 0 | 0.77 | 0 |
| 4.65 | 0.63 | 1.46 | 1.53 | 0.30 | 1.13 | 0 | 0 | 0 | 1.88 | 0 |
| 4.75 | 0.80 | 0.87 | 0.90 | 0.47 | 4.13 | 0 | 0 | 0 | 3.13 | 0 |
| 4.85 | 0.91 | 0.73 | 0.83 | 0.85 | 5.24 | 0 | 0 | 0 | 3.26 | 0 |
| 4.95 | 1.12 | 1.07 | 0.92 | 1.35 | 2.27 | 0 | 0 | 0 | 2.42 | 0 |
| 5.05 | 1.33 | 0.86 | 0.64 | 2.10 | 0.24 | 0 | 0 | 0 | 1.07 | 0 |
| 5.15 | 1.80 | 0.70 | 0.31 | 2.67 | 0.01 | 0 | 0.01 | 0 | 0.40 | 0.03 |
| 5.25 | 2.09 | 0.90 | 0.39 | 2.79 | 0 | 0.01 | 0.02 | 0 | 0.25 | 0.07 |
| 5.35 | 1.87 | 1.39 | 0.69 | 2.27 | 0 | 0.17 | 0.14 | 0 | 0.47 | 0.14 |
| 5.45 | 1.39 | 1.74 | 0.91 | 1.50 | 0 | 0.64 | 0.49 | 0.14 | 0.76 | 0.36 |
| 5.55 | 1.02 | 1.33 | 0.97 | 0.84 | 0 | 1.06 | 1.22 | 0.98 | 0.89 | 0.73 |
| 5.65 | 0.86 | 0.88 | 0.73 | 0.57 | 0 | 1.23 | 2.15 | 1.94 | 1.11 | 0.92 |
| 5.75 | 0.74 | 0.73 | 0.47 | 0.60 | 0 | 2.89 | 2.65 | 1.34 | 1.34 | 0.98 |
| 5.85 | 0.64 | 0.71 | 0.40 | 0.81 | 0 | 3.80 | 2.50 | 0.32 | 1.65 | 0.75 |
| 5.95 | 0.54 | 0.55 | 0.50 | 0.98 | 0 | 1.50 | 1.74 | 0.03 | 1.67 | 0.44 |

At 900 K:

| r (Å) | O–O | O–Ru | O–Ta | O–Tl | Ru–Ru | Ru–Ta | Ru–Tl | Ta–Ta | Ta–Tl | Tl–Tl |
| --- | --- | --- | --- | --- | --- | --- | --- | --- | --- | --- |
| 1.75 | 0 | 0.53 | 0.14 | 0 | 0 | 0 | 0 | 0 | 0 | 0 |
| 1.85 | 0 | 3.55 | 2.60 | 0 | 0 | 0 | 0 | 0 | 0 | 0 |
| 1.95 | 0 | 6.72 | 6.76 | 0 | 0 | 0 | 0 | 0 | 0 | 0 |
| 2.05 | 0 | 7.07 | 6.72 | 0 | 0 | 0 | 0 | 0 | 0 | 0 |
| 2.15 | 0.01 | 3.73 | 4.97 | 0.01 | 0 | 0 | 0 | 0 | 0 | 0 |
| 2.25 | 0.15 | 1.00 | 2.73 | 0.12 | 0 | 0 | 0 | 0 | 0 | 0 |
| 2.35 | 0.79 | 0.18 | 0.97 | 0.49 | 0 | 0 | 0 | 0 | 0 | 0 |
| 2.45 | 1.76 | 0.02 | 0.30 | 1.09 | 0 | 0 | 0 | 0 | 0 | 0 |
| 2.55 | 2.57 | 0 | 0.08 | 1.85 | 0 | 0 | 0 | 0 | 0 | 0 |
| 2.65 | 3.07 | 0 | 0.01 | 2.35 | 0 | 0 | 0 | 0 | 0 | 0 |
| 2.75 | 2.96 | 0.03 | 0 | 2.77 | 0 | 0 | 0 | 0 | 0 | 0.05 |
| 2.85 | 2.23 | 0.09 | 0 | 2.67 | 0 | 0 | 0 | 0 | 0 | 0.50 |
| 2.95 | 1.40 | 0.24 | 0 | 2.43 | 0.15 | 0 | 0 | 0.09 | 0 | 1.22 |
| 3.05 | 1.01 | 0.45 | 0.01 | 1.78 | 1.45 | 0 | 0.01 | 1.38 | 0.01 | 2.79 |
| 3.15 | 1.06 | 0.47 | 0.04 | 1.07 | 6.06 | 0 | 0.02 | 5.73 | 0.01 | 3.95 |
| 3.25 | 1.13 | 0.37 | 0.12 | 0.55 | 5.30 | 0 | 0.30 | 7.24 | 0.24 | 4.39 |
| 3.35 | 0.96 | 0.45 | 0.29 | 0.22 | 1.92 | 0.09 | 1.06 | 5.44 | 0.84 | 4.28 |
| 3.45 | 0.63 | 0.78 | 0.51 | 0.06 | 1.25 | 0.81 | 2.99 | 4.88 | 1.75 | 3.62 |
| 3.55 | 0.42 | 1.42 | 0.78 | 0.03 | 3.94 | 4.10 | 4.74 | 2.47 | 2.87 | 2.70 |
| 3.65 | 0.42 | 2.23 | 1.38 | 0.04 | 4.60 | 7.93 | 5.44 | 0.75 | 2.94 | 1.97 |
| 3.75 | 0.61 | 2.54 | 2.16 | 0.12 | 1.86 | 6.55 | 4.45 | 0.08 | 2.54 | 1.08 |
| 3.85 | 0.86 | 1.74 | 2.32 | 0.35 | 0.25 | 2.61 | 2.44 | 0.01 | 2.22 | 0.59 |
| 3.95 | 0.99 | 0.84 | 1.48 | 0.70 | 0.01 | 0.52 | 1.15 | 0 | 2.34 | 0.27 |
| 4.05 | 1.03 | 0.42 | 0.57 | 1.21 | 0 | 0.07 | 0.38 | 0 | 2.08 | 0.10 |
| 4.15 | 0.89 | 0.31 | 0.17 | 1.56 | 0 | 0.01 | 0.10 | 0 | 1.65 | 0.02 |
| 4.25 | 0.71 | 0.38 | 0.26 | 1.57 | 0 | 0 | 0.01 | 0 | 1.07 | 0.01 |
| 4.35 | 0.55 | 0.73 | 0.74 | 1.36 | 0 | 0 | 0.01 | 0 | 0.65 | 0 |
| 4.45 | 0.47 | 1.32 | 1.39 | 0.95 | 0.02 | 0 | 0 | 0 | 0.53 | 0 |
| 4.55 | 0.49 | 1.59 | 1.87 | 0.59 | 0.25 | 0 | 0 | 0 | 1.05 | 0 |
| 4.65 | 0.60 | 1.43 | 1.60 | 0.46 | 1.50 | 0 | 0 | 0 | 1.93 | 0 |
| 4.75 | 0.77 | 1.05 | 1.11 | 0.55 | 3.34 | 0 | 0 | 0 | 2.43 | 0 |
| 4.85 | 0.91 | 0.89 | 0.92 | 0.90 | 4.58 | 0 | 0 | 0 | 2.71 | 0 |
| 4.95 | 1.10 | 0.98 | 0.90 | 1.39 | 2.68 | 0 | 0 | 0 | 2.23 | 0 |
| 5.05 | 1.40 | 0.90 | 0.63 | 1.96 | 0.73 | 0 | 0.01 | 0 | 1.41 | 0.02 |
| 5.15 | 1.71 | 0.74 | 0.39 | 2.44 | 0.11 | 0 | 0.02 | 0 | 0.67 | 0.08 |
| 5.25 | 1.92 | 0.91 | 0.39 | 2.47 | 0 | 0.02 | 0.06 | 0 | 0.44 | 0.10 |
| 5.35 | 1.79 | 1.24 | 0.61 | 2.16 | 0 | 0.16 | 0.20 | 0.04 | 0.50 | 0.20 |
| 5.45 | 1.45 | 1.58 | 0.83 | 1.60 | 0 | 0.50 | 0.52 | 0.22 | 0.74 | 0.43 |
| 5.55 | 1.16 | 1.36 | 0.92 | 1.09 | 0 | 0.96 | 1.15 | 0.86 | 0.93 | 0.70 |
| 5.65 | 0.90 | 1.03 | 0.79 | 0.78 | 0 | 1.53 | 1.90 | 1.54 | 1.12 | 0.66 |
| 5.75 | 0.73 | 0.84 | 0.57 | 0.70 | 0 | 2.54 | 2.33 | 1.27 | 1.40 | 0.72 |
| 5.85 | 0.66 | 0.67 | 0.47 | 0.79 | 0 | 3.14 | 2.27 | 0.64 | 1.43 | 0.72 |
| 5.95 | 0.59 | 0.60 | 0.50 | 0.87 | 0 | 1.97 | 1.98 | 0.17 | 1.60 | 0.58 |

At 1175 K:

| r (Å) | O–O | O–Ru | O–Ta | O–Tl | Ru–Ru | Ru–Ta | Ru–Tl | Ta–Ta | Ta–Tl | Tl–Tl |
| --- | --- | --- | --- | --- | --- | --- | --- | --- | --- | --- |
| 1.65 | 0 | 0.03 | 0 | 0 | 0 | 0 | 0 | 0 | 0 | 0 |
| 1.75 | 0 | 0.74 | 0.21 | 0 | 0 | 0 | 0 | 0 | 0 | 0 |
| 1.85 | 0 | 3.68 | 2.86 | 0 | 0 | 0 | 0 | 0 | 0 | 0 |
| 1.95 | 0 | 6.36 | 6.71 | 0 | 0 | 0 | 0 | 0 | 0 | 0 |
| 2.05 | 0 | 6.46 | 6.55 | 0 | 0 | 0 | 0 | 0 | 0 | 0 |
| 2.15 | 0.04 | 3.87 | 4.51 | 0.04 | 0 | 0 | 0 | 0 | 0 | 0 |
| 2.25 | 0.24 | 1.34 | 2.65 | 0.22 | 0 | 0 | 0 | 0 | 0 | 0 |
| 2.35 | 0.86 | 0.35 | 1.17 | 0.54 | 0 | 0 | 0 | 0 | 0 | 0 |
| 2.45 | 1.73 | 0.08 | 0.48 | 1.19 | 0 | 0 | 0 | 0 | 0 | 0 |
| 2.55 | 2.46 | 0 | 0.19 | 1.75 | 0 | 0 | 0 | 0 | 0 | 0 |
| 2.65 | 2.93 | 0.02 | 0.06 | 2.25 | 0 | 0 | 0 | 0 | 0 | 0 |
| 2.75 | 2.84 | 0.05 | 0.02 | 2.51 | 0 | 0 | 0 | 0 | 0 | 0.11 |
| 2.85 | 2.23 | 0.12 | 0 | 2.45 | 0.01 | 0 | 0 | 0 | 0 | 0.57 |
| 2.95 | 1.54 | 0.25 | 0 | 2.28 | 0.35 | 0 | 0 | 0.20 | 0.01 | 1.42 |
| 3.05 | 1.10 | 0.39 | 0.01 | 1.75 | 1.90 | 0 | 0.02 | 1.63 | 0.01 | 2.89 |
| 3.15 | 1.10 | 0.45 | 0.05 | 1.22 | 4.69 | 0 | 0.13 | 5.15 | 0.10 | 3.86 |
| 3.25 | 1.08 | 0.40 | 0.14 | 0.69 | 5.03 | 0 | 0.56 | 6.76 | 0.40 | 4.09 |
| 3.35 | 0.93 | 0.48 | 0.30 | 0.35 | 2.59 | 0.18 | 1.25 | 5.55 | 0.95 | 4.16 |
| 3.45 | 0.65 | 0.86 | 0.54 | 0.17 | 1.62 | 1.21 | 2.82 | 4.60 | 1.73 | 3.39 |
| 3.55 | 0.49 | 1.40 | 0.80 | 0.09 | 3.45 | 3.89 | 4.17 | 2.85 | 2.45 | 2.68 |
| 3.65 | 0.45 | 2.02 | 1.38 | 0.09 | 4.40 | 6.87 | 4.82 | 1.05 | 2.58 | 2.07 |
| 3.75 | 0.62 | 2.19 | 1.96 | 0.20 | 2.24 | 6.29 | 3.82 | 0.28 | 2.59 | 1.22 |
| 3.85 | 0.81 | 1.78 | 2.11 | 0.41 | 0.53 | 3.12 | 2.86 | 0.04 | 2.38 | 0.70 |
| 3.95 | 0.95 | 1.08 | 1.53 | 0.74 | 0.05 | 0.96 | 1.58 | 0 | 2.36 | 0.34 |
| 4.05 | 0.98 | 0.58 | 0.74 | 1.12 | 0 | 0.20 | 0.70 | 0 | 1.99 | 0.14 |
| 4.15 | 0.89 | 0.40 | 0.31 | 1.33 | 0 | 0.04 | 0.29 | 0 | 1.58 | 0.05 |
| 4.25 | 0.71 | 0.43 | 0.33 | 1.42 | 0 | 0.01 | 0.09 | 0 | 1.24 | 0.01 |
| 4.35 | 0.59 | 0.73 | 0.73 | 1.24 | 0 | 0 | 0.02 | 0 | 0.84 | 0 |
| 4.45 | 0.52 | 1.15 | 1.28 | 0.97 | 0.03 | 0 | 0.01 | 0 | 0.88 | 0 |
| 4.55 | 0.52 | 1.47 | 1.62 | 0.75 | 0.44 | 0 | 0 | 0 | 1.26 | 0 |
| 4.65 | 0.60 | 1.40 | 1.59 | 0.63 | 1.43 | 0 | 0 | 0 | 1.65 | 0 |
| 4.75 | 0.72 | 1.14 | 1.20 | 0.72 | 3.06 | 0 | 0 | 0 | 2.14 | 0 |
| 4.85 | 0.90 | 0.95 | 1.00 | 0.94 | 3.83 | 0 | 0 | 0 | 2.37 | 0 |
| 4.95 | 1.11 | 0.98 | 0.91 | 1.44 | 2.77 | 0 | 0 | 0 | 1.94 | 0 |
| 5.05 | 1.39 | 0.95 | 0.65 | 1.84 | 1.33 | 0 | 0.01 | 0 | 1.47 | 0.01 |
| 5.15 | 1.64 | 0.79 | 0.44 | 2.18 | 0.28 | 0.01 | 0.03 | 0 | 1.03 | 0.08 |
| 5.25 | 1.82 | 0.92 | 0.43 | 2.24 | 0.05 | 0.04 | 0.10 | 0.01 | 0.64 | 0.15 |
| 5.35 | 1.75 | 1.18 | 0.57 | 2.01 | 0.01 | 0.15 | 0.28 | 0.04 | 0.64 | 0.26 |
| 5.45 | 1.50 | 1.42 | 0.78 | 1.66 | 0 | 0.46 | 0.63 | 0.31 | 0.78 | 0.40 |
| 5.55 | 1.20 | 1.34 | 0.87 | 1.23 | 0 | 0.95 | 1.22 | 0.80 | 0.97 | 0.53 |
| 5.65 | 0.96 | 1.08 | 0.79 | 0.94 | 0 | 1.48 | 1.68 | 1.22 | 1.09 | 0.72 |
| 5.75 | 0.79 | 0.87 | 0.65 | 0.84 | 0 | 2.31 | 1.94 | 1.19 | 1.26 | 0.76 |
| 5.85 | 0.66 | 0.72 | 0.54 | 0.81 | 0 | 2.86 | 2.15 | 0.85 | 1.53 | 0.66 |
| 5.95 | 0.61 | 0.62 | 0.54 | 0.84 | 0 | 2.16 | 1.96 | 0.27 | 1.36 | 0.62 |

At 1475 K:

| r (Å) | O–O | O–Ru | O–Ta | O–Tl | Ru–Ru | Ru–Ta | Ru–Tl | Ta–Ta | Ta–Tl | Tl–Tl |
| --- | --- | --- | --- | --- | --- | --- | --- | --- | --- | --- |
| 1.65 | 0 | 0.04 | 0 | 0 | 0 | 0 | 0 | 0 | 0 | 0 |
| 1.75 | 0 | 0.98 | 0.48 | 0 | 0 | 0 | 0 | 0 | 0 | 0 |
| 1.85 | 0 | 3.66 | 3.32 | 0 | 0 | 0 | 0 | 0 | 0 | 0 |
| 1.95 | 0 | 6.20 | 6.45 | 0 | 0 | 0 | 0 | 0 | 0 | 0 |
| 2.05 | 0 | 6.03 | 6.16 | 0 | 0 | 0 | 0 | 0 | 0 | 0 |
| 2.15 | 0.05 | 3.75 | 4.05 | 0.08 | 0 | 0 | 0 | 0 | 0 | 0 |
| 2.25 | 0.30 | 1.61 | 2.51 | 0.30 | 0 | 0 | 0 | 0 | 0 | 0 |
| 2.35 | 0.90 | 0.55 | 1.34 | 0.80 | 0 | 0 | 0 | 0 | 0 | 0 |
| 2.45 | 1.69 | 0.15 | 0.68 | 1.26 | 0 | 0 | 0 | 0 | 0 | 0 |
| 2.55 | 2.39 | 0.03 | 0.31 | 1.67 | 0 | 0 | 0 | 0 | 0 | 0 |
| 2.65 | 2.76 | 0.03 | 0.16 | 2.12 | 0 | 0 | 0 | 0 | 0 | 0.03 |
| 2.75 | 2.69 | 0.06 | 0.06 | 2.26 | 0 | 0 | 0 | 0 | 0 | 0.39 |
| 2.85 | 2.22 | 0.13 | 0.03 | 2.20 | 0.05 | 0 | 0 | 0 | 0 | 0.96 |
| 2.95 | 1.67 | 0.29 | 0.02 | 1.97 | 0.40 | 0 | 0.02 | 0.30 | 0 | 1.36 |
| 3.05 | 1.30 | 0.39 | 0.02 | 1.63 | 2.29 | 0 | 0.05 | 1.88 | 0.05 | 2.73 |
| 3.15 | 1.17 | 0.34 | 0.06 | 1.28 | 4.30 | 0 | 0.21 | 4.99 | 0.19 | 3.51 |
| 3.25 | 1.03 | 0.40 | 0.15 | 0.85 | 4.62 | 0.06 | 0.81 | 6.51 | 0.51 | 3.94 |
| 3.35 | 0.91 | 0.62 | 0.31 | 0.55 | 2.84 | 0.33 | 1.66 | 5.20 | 1.08 | 3.60 |
| 3.45 | 0.68 | 0.90 | 0.54 | 0.33 | 1.99 | 1.48 | 2.64 | 4.23 | 1.59 | 3.35 |
| 3.55 | 0.51 | 1.42 | 0.91 | 0.21 | 3.09 | 3.64 | 3.52 | 2.65 | 1.98 | 2.73 |
| 3.65 | 0.47 | 1.86 | 1.34 | 0.20 | 3.88 | 5.99 | 3.84 | 1.49 | 2.62 | 1.91 |
| 3.75 | 0.63 | 2.03 | 1.70 | 0.29 | 2.48 | 5.65 | 3.58 | 0.69 | 2.46 | 1.36 |
| 3.85 | 0.77 | 1.74 | 1.87 | 0.51 | 0.87 | 3.37 | 2.88 | 0.22 | 2.41 | 0.99 |
| 3.95 | 0.90 | 1.16 | 1.49 | 0.70 | 0.22 | 1.47 | 1.99 | 0.06 | 2.26 | 0.54 |
| 4.05 | 0.93 | 0.70 | 0.95 | 0.98 | 0.02 | 0.61 | 0.98 | 0.01 | 1.92 | 0.25 |
| 4.15 | 0.88 | 0.48 | 0.52 | 1.13 | 0.01 | 0.16 | 0.58 | 0.01 | 1.56 | 0.11 |
| 4.25 | 0.71 | 0.50 | 0.46 | 1.21 | 0.01 | 0.07 | 0.24 | 0 | 1.37 | 0.05 |
| 4.35 | 0.61 | 0.76 | 0.72 | 1.17 | 0.03 | 0.02 | 0.10 | 0 | 1.24 | 0.03 |
| 4.45 | 0.59 | 1.04 | 1.17 | 0.99 | 0.13 | 0 | 0.04 | 0 | 1.16 | 0.01 |
| 4.55 | 0.56 | 1.30 | 1.42 | 0.87 | 0.64 | 0 | 0.01 | 0 | 1.36 | 0 |
| 4.65 | 0.61 | 1.31 | 1.44 | 0.82 | 1.35 | 0 | 0.01 | 0 | 1.66 | 0 |
| 4.75 | 0.73 | 1.19 | 1.27 | 0.87 | 2.59 | 0 | 0 | 0 | 1.78 | 0.01 |
| 4.85 | 0.92 | 1.07 | 1.12 | 1.10 | 3.42 | 0 | 0 | 0 | 1.97 | 0.01 |
| 4.95 | 1.11 | 1.02 | 0.92 | 1.39 | 2.86 | 0 | 0 | 0 | 1.74 | 0.01 |
| 5.05 | 1.37 | 0.97 | 0.72 | 1.71 | 1.55 | 0 | 0.02 | 0 | 1.48 | 0.07 |
| 5.15 | 1.58 | 0.85 | 0.51 | 1.93 | 0.58 | 0.01 | 0.06 | 0 | 1.14 | 0.13 |
| 5.25 | 1.69 | 0.90 | 0.43 | 2.01 | 0.15 | 0.05 | 0.19 | 0.03 | 0.98 | 0.16 |
| 5.35 | 1.66 | 1.09 | 0.54 | 1.88 | 0.02 | 0.15 | 0.37 | 0.17 | 0.78 | 0.25 |
| 5.45 | 1.47 | 1.26 | 0.71 | 1.64 | 0 | 0.40 | 0.71 | 0.35 | 0.76 | 0.37 |
| 5.55 | 1.23 | 1.27 | 0.83 | 1.35 | 0 | 0.89 | 1.04 | 0.69 | 0.94 | 0.54 |
| 5.65 | 1.04 | 1.15 | 0.79 | 1.13 | 0 | 1.50 | 1.49 | 1.03 | 1.11 | 0.57 |
| 5.75 | 0.85 | 0.93 | 0.70 | 0.94 | 0 | 2.21 | 1.88 | 1.03 | 1.26 | 0.65 |
| 5.85 | 0.72 | 0.80 | 0.61 | 0.89 | 0 | 2.45 | 2.01 | 0.74 | 1.34 | 0.69 |
| 5.95 | 0.64 | 0.69 | 0.59 | 0.82 | 0 | 2.27 | 2.05 | 0.46 | 1.32 | 0.70 |

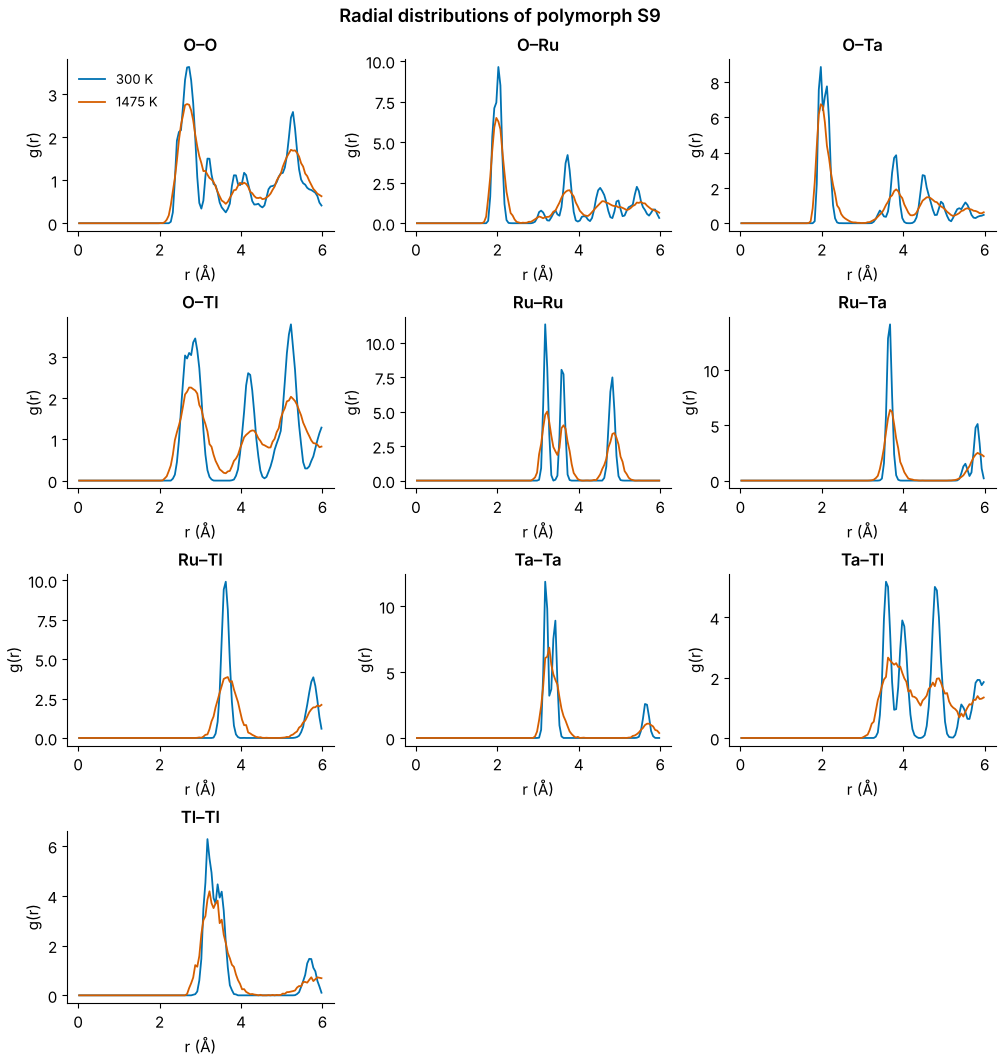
The radial distribution of each pair of elements in polymorph S9, at 300 and 1475 K.

The number of neighbours is the integral of 4πr²ρ g(r) out to the minimum after the first peak, on the finer steps. A peak under 0.8 doesn't count, and a pair is left out unless g(r), smoothed, then falls to under 1 and under 0.6 of the peak within the range gathered.

| T (K) | Pair | Peak (Å) | Height | Minimum (Å) | Of the second round the first | Of the first round the second |
| --- | --- | --- | --- | --- | --- | --- |
| 300 | O–O | 2.73 | 3.6 | 3.05 | 7.27 | 7.27 |
| 600 | O–O | 2.68 | 3.4 | 3.65 | 10.73 | 10.73 |
| 900 | O–O | 2.68 | 3.1 | 3.65 | 10.69 | 10.69 |
| 1175 | O–O | 2.68 | 3.0 | 3.65 | 10.66 | 10.66 |
| 1475 | O–O | 2.68 | 2.8 | 3.65 | 10.62 | 10.62 |
| 300 | O–Ru | 2.02 | 9.6 | 2.50 | 1.20 | 6.00 |
| 600 | O–Ru | 2.02 | 8.6 | 2.60 | 1.20 | 6.00 |
| 900 | O–Ru | 2.02 | 7.6 | 2.60 | 1.20 | 6.00 |
| 1175 | O–Ru | 2.02 | 7.0 | 2.60 | 1.20 | 6.00 |
| 1475 | O–Ru | 1.98 | 6.5 | 2.65 | 1.20 | 6.00 |
| 300 | O–Ta | 1.98 | 8.8 | 2.65 | 1.40 | 7.00 |
| 600 | O–Ta | 1.98 | 8.0 | 2.85 | 1.40 | 7.00 |
| 900 | O–Ta | 1.98 | 7.3 | 2.95 | 1.40 | 7.00 |
| 1175 | O–Ta | 1.98 | 7.2 | 2.95 | 1.40 | 7.00 |
| 1475 | O–Ta | 1.98 | 6.7 | 3.00 | 1.40 | 7.00 |
| 300 | O–Tl | 2.88 | 3.4 | 3.50 | 1.80 | 9.00 |
| 600 | O–Tl | 2.83 | 3.0 | 3.60 | 1.80 | 9.00 |
| 900 | O–Tl | 2.78 | 2.8 | 3.60 | 1.80 | 9.00 |
| 1175 | O–Tl | 2.78 | 2.5 | 3.60 | 1.80 | 9.01 |
| 1475 | O–Tl | 2.73 | 2.3 | 3.65 | 1.81 | 9.07 |
| 300 | Ru–Ru | 3.18 | 11.3 | 3.45 | 2.01 | 2.01 |
| 300 | Ru–Ta | 3.68 | 14.1 | 4.10 | 4.00 | 4.00 |
| 600 | Ru–Ta | 3.68 | 10.2 | 4.15 | 4.00 | 4.00 |
| 900 | Ru–Ta | 3.68 | 8.2 | 4.40 | 4.00 | 4.00 |
| 1175 | Ru–Ta | 3.68 | 7.6 | 4.50 | 4.00 | 4.00 |
| 1475 | Ru–Ta | 3.68 | 6.4 | 4.65 | 4.00 | 4.00 |
| 300 | Ru–Tl | 3.62 | 9.9 | 4.25 | 4.00 | 4.00 |
| 600 | Ru–Tl | 3.58 | 6.3 | 4.35 | 4.00 | 4.00 |
| 900 | Ru–Tl | 3.62 | 5.6 | 4.55 | 4.00 | 4.00 |
| 1175 | Ru–Tl | 3.68 | 4.8 | 4.60 | 4.00 | 4.00 |
| 1475 | Ru–Tl | 3.68 | 3.9 | 4.90 | 4.00 | 4.00 |
| 300 | Ta–Ta | 3.18 | 11.9 | 3.75 | 4.00 | 4.00 |
| 600 | Ta–Ta | 3.23 | 8.3 | 3.80 | 4.00 | 4.00 |
| 900 | Ta–Ta | 3.23 | 7.6 | 4.00 | 4.00 | 4.00 |
| 1175 | Ta–Ta | 3.23 | 7.2 | 4.00 | 4.00 | 4.00 |
| 1475 | Ta–Ta | 3.28 | 6.9 | 4.30 | 4.00 | 4.00 |
| 600 | Ta–Tl | 3.62 | 3.6 | 4.40 | 4.00 | 4.00 |
| 900 | Ta–Tl | 3.58 | 3.1 | 4.45 | 4.06 | 4.06 |
| 1175 | Ta–Tl | 3.62 | 2.7 | 4.40 | 3.97 | 3.97 |
| 300 | Tl–Tl | 3.18 | 6.3 | 4.05 | 4.00 | 4.00 |
| 600 | Tl–Tl | 3.23 | 5.1 | 4.25 | 4.00 | 4.00 |
| 900 | Tl–Tl | 3.28 | 4.5 | 4.45 | 4.00 | 4.00 |
| 1175 | Tl–Tl | 3.28 | 4.4 | 4.40 | 4.00 | 4.00 |
| 1475 | Tl–Tl | 3.23 | 4.2 | 4.65 | 4.00 | 4.00 |

### Vibrational spectra

Each element's spectrum is the power of the Fourier transform of its velocities, in overlapping windows of 4 ps, with the frequencies corrected for the time step. For comparison the 768 harmonic modes of the same box were found at 0 K by finite displacements, up to 23.1 THz, and 8 of them are imaginary, down to 7.18i THz. Those are counted as real here. The difference between the two is from expansion and anharmonic motion.

The spectrum of O in 1/THz, smoothed by a Gaussian of σ = 0.30 THz, up to 26.2 THz and without the empty rows:

| THz | Harmonic | 300 K | 600 K | 900 K | 1175 K | 1475 K |
| --- | --- | --- | --- | --- | --- | --- |
| 0.25 | 0.001 | 0.000 | 0.000 | 0.000 | 0.000 | 0.000 |
| 0.75 | 0.000 | 0.000 | 0.000 | 0.000 | 0.001 | 0.001 |
| 1.25 | 0.002 | 0.002 | 0.002 | 0.002 | 0.003 | 0.003 |
| 1.75 | 0.004 | 0.003 | 0.003 | 0.003 | 0.004 | 0.004 |
| 2.25 | 0.004 | 0.004 | 0.004 | 0.004 | 0.005 | 0.006 |
| 2.75 | 0.005 | 0.006 | 0.007 | 0.007 | 0.009 | 0.009 |
| 3.25 | 0.010 | 0.010 | 0.011 | 0.010 | 0.011 | 0.012 |
| 3.75 | 0.011 | 0.010 | 0.010 | 0.011 | 0.011 | 0.011 |
| 4.25 | 0.008 | 0.010 | 0.009 | 0.009 | 0.010 | 0.012 |
| 4.75 | 0.010 | 0.013 | 0.010 | 0.012 | 0.014 | 0.017 |
| 5.25 | 0.018 | 0.017 | 0.017 | 0.018 | 0.019 | 0.022 |
| 5.75 | 0.015 | 0.019 | 0.020 | 0.020 | 0.021 | 0.024 |
| 6.25 | 0.018 | 0.019 | 0.019 | 0.021 | 0.022 | 0.025 |
| 6.75 | 0.034 | 0.025 | 0.023 | 0.024 | 0.025 | 0.030 |
| 7.25 | 0.064 | 0.029 | 0.029 | 0.034 | 0.038 | 0.043 |
| 7.75 | 0.047 | 0.041 | 0.047 | 0.057 | 0.059 | 0.062 |
| 8.25 | 0.032 | 0.060 | 0.072 | 0.075 | 0.077 | 0.080 |
| 8.75 | 0.064 | 0.080 | 0.085 | 0.086 | 0.084 | 0.085 |
| 9.25 | 0.090 | 0.089 | 0.083 | 0.089 | 0.086 | 0.083 |
| 9.75 | 0.093 | 0.084 | 0.081 | 0.083 | 0.082 | 0.078 |
| 10.25 | 0.071 | 0.078 | 0.078 | 0.077 | 0.074 | 0.071 |
| 10.75 | 0.059 | 0.068 | 0.065 | 0.064 | 0.064 | 0.063 |
| 11.25 | 0.042 | 0.046 | 0.052 | 0.053 | 0.057 | 0.060 |
| 11.75 | 0.031 | 0.050 | 0.053 | 0.054 | 0.061 | 0.068 |
| 12.25 | 0.072 | 0.065 | 0.062 | 0.069 | 0.081 | 0.084 |
| 12.75 | 0.074 | 0.072 | 0.083 | 0.088 | 0.091 | 0.082 |
| 13.25 | 0.079 | 0.074 | 0.079 | 0.072 | 0.069 | 0.066 |
| 13.75 | 0.054 | 0.062 | 0.057 | 0.058 | 0.057 | 0.062 |
| 14.25 | 0.047 | 0.055 | 0.054 | 0.064 | 0.061 | 0.062 |
| 14.75 | 0.055 | 0.068 | 0.063 | 0.069 | 0.062 | 0.064 |
| 15.25 | 0.078 | 0.068 | 0.061 | 0.065 | 0.063 | 0.068 |
| 15.75 | 0.052 | 0.059 | 0.062 | 0.067 | 0.071 | 0.074 |
| 16.25 | 0.055 | 0.067 | 0.081 | 0.078 | 0.079 | 0.073 |
| 16.75 | 0.089 | 0.097 | 0.090 | 0.077 | 0.073 | 0.066 |
| 17.25 | 0.112 | 0.082 | 0.070 | 0.070 | 0.070 | 0.065 |
| 17.75 | 0.058 | 0.064 | 0.074 | 0.074 | 0.071 | 0.061 |
| 18.25 | 0.084 | 0.088 | 0.090 | 0.072 | 0.059 | 0.048 |
| 18.75 | 0.114 | 0.087 | 0.070 | 0.049 | 0.040 | 0.034 |
| 19.25 | 0.068 | 0.049 | 0.037 | 0.028 | 0.025 | 0.025 |
| 19.75 | 0.024 | 0.021 | 0.020 | 0.018 | 0.020 | 0.021 |
| 20.25 | 0.020 | 0.014 | 0.017 | 0.017 | 0.019 | 0.020 |
| 20.75 | 0.007 | 0.015 | 0.018 | 0.019 | 0.020 | 0.020 |
| 21.25 | 0.020 | 0.017 | 0.020 | 0.021 | 0.020 | 0.020 |
| 21.75 | 0.008 | 0.021 | 0.025 | 0.022 | 0.021 | 0.018 |
| 22.25 | 0.027 | 0.033 | 0.025 | 0.021 | 0.020 | 0.016 |
| 22.75 | 0.055 | 0.027 | 0.018 | 0.015 | 0.014 | 0.013 |
| 23.25 | 0.015 | 0.011 | 0.010 | 0.010 | 0.010 | 0.011 |
| 23.75 | 0.001 | 0.005 | 0.007 | 0.007 | 0.008 | 0.008 |
| 24.25 | 0.000 | 0.003 | 0.004 | 0.005 | 0.006 | 0.007 |
| 24.75 | 0.000 | 0.002 | 0.004 | 0.004 | 0.005 | 0.006 |
| 25.25 | 0.000 | 0.002 | 0.003 | 0.004 | 0.004 | 0.005 |
| 25.75 | 0.000 | 0.002 | 0.003 | 0.003 | 0.004 | 0.004 |
| 26.25 | 0.000 | 0.001 | 0.002 | 0.003 | 0.003 | 0.003 |

The spectrum of Ru in 1/THz, smoothed by a Gaussian of σ = 0.30 THz, up to 26.2 THz and without the empty rows:

| THz | Harmonic | 300 K | 600 K | 900 K | 1175 K | 1475 K |
| --- | --- | --- | --- | --- | --- | --- |
| 0.25 | 0.005 | 0.000 | 0.000 | 0.000 | 0.000 | 0.000 |
| 0.75 | 0.002 | 0.002 | 0.003 | 0.003 | 0.004 | 0.004 |
| 1.25 | 0.009 | 0.013 | 0.014 | 0.011 | 0.017 | 0.013 |
| 1.75 | 0.017 | 0.020 | 0.020 | 0.021 | 0.023 | 0.024 |
| 2.25 | 0.023 | 0.025 | 0.023 | 0.025 | 0.030 | 0.035 |
| 2.75 | 0.035 | 0.030 | 0.050 | 0.039 | 0.054 | 0.058 |
| 3.25 | 0.065 | 0.054 | 0.084 | 0.076 | 0.089 | 0.088 |
| 3.75 | 0.099 | 0.080 | 0.077 | 0.100 | 0.104 | 0.088 |
| 4.25 | 0.065 | 0.076 | 0.057 | 0.068 | 0.078 | 0.089 |
| 4.75 | 0.070 | 0.086 | 0.059 | 0.073 | 0.087 | 0.110 |
| 5.25 | 0.080 | 0.083 | 0.095 | 0.113 | 0.130 | 0.174 |
| 5.75 | 0.078 | 0.121 | 0.150 | 0.170 | 0.192 | 0.231 |
| 6.25 | 0.163 | 0.200 | 0.219 | 0.248 | 0.247 | 0.230 |
| 6.75 | 0.304 | 0.309 | 0.264 | 0.234 | 0.178 | 0.133 |
| 7.25 | 0.261 | 0.191 | 0.138 | 0.104 | 0.088 | 0.094 |
| 7.75 | 0.088 | 0.059 | 0.066 | 0.076 | 0.092 | 0.105 |
| 8.25 | 0.043 | 0.071 | 0.104 | 0.111 | 0.120 | 0.102 |
| 8.75 | 0.119 | 0.126 | 0.146 | 0.123 | 0.104 | 0.078 |
| 9.25 | 0.134 | 0.113 | 0.093 | 0.082 | 0.067 | 0.058 |
| 9.75 | 0.071 | 0.061 | 0.057 | 0.056 | 0.051 | 0.048 |
| 10.25 | 0.049 | 0.051 | 0.054 | 0.051 | 0.043 | 0.038 |
| 10.75 | 0.035 | 0.042 | 0.039 | 0.034 | 0.029 | 0.026 |
| 11.25 | 0.017 | 0.019 | 0.019 | 0.017 | 0.017 | 0.017 |
| 11.75 | 0.005 | 0.010 | 0.011 | 0.012 | 0.013 | 0.015 |
| 12.25 | 0.009 | 0.009 | 0.010 | 0.013 | 0.015 | 0.015 |
| 12.75 | 0.011 | 0.012 | 0.015 | 0.016 | 0.015 | 0.014 |
| 13.25 | 0.014 | 0.016 | 0.017 | 0.015 | 0.011 | 0.011 |
| 13.75 | 0.014 | 0.016 | 0.012 | 0.009 | 0.008 | 0.010 |
| 14.25 | 0.012 | 0.009 | 0.008 | 0.008 | 0.009 | 0.009 |
| 14.75 | 0.006 | 0.008 | 0.009 | 0.010 | 0.009 | 0.009 |
| 15.25 | 0.009 | 0.010 | 0.010 | 0.010 | 0.008 | 0.008 |
| 15.75 | 0.010 | 0.009 | 0.009 | 0.008 | 0.008 | 0.008 |
| 16.25 | 0.008 | 0.008 | 0.009 | 0.008 | 0.008 | 0.008 |
| 16.75 | 0.011 | 0.008 | 0.009 | 0.008 | 0.008 | 0.007 |
| 17.25 | 0.009 | 0.008 | 0.008 | 0.008 | 0.007 | 0.006 |
| 17.75 | 0.006 | 0.008 | 0.008 | 0.008 | 0.006 | 0.005 |
| 18.25 | 0.010 | 0.009 | 0.009 | 0.006 | 0.005 | 0.004 |
| 18.75 | 0.013 | 0.009 | 0.006 | 0.004 | 0.003 | 0.003 |
| 19.25 | 0.008 | 0.005 | 0.003 | 0.002 | 0.002 | 0.002 |
| 19.75 | 0.002 | 0.002 | 0.002 | 0.002 | 0.002 | 0.002 |
| 20.25 | 0.000 | 0.001 | 0.002 | 0.002 | 0.002 | 0.002 |
| 20.75 | 0.000 | 0.002 | 0.002 | 0.002 | 0.001 | 0.002 |
| 21.25 | 0.002 | 0.001 | 0.001 | 0.001 | 0.001 | 0.002 |
| 21.75 | 0.001 | 0.001 | 0.001 | 0.001 | 0.001 | 0.001 |
| 22.25 | 0.001 | 0.001 | 0.001 | 0.001 | 0.001 | 0.001 |
| 22.75 | 0.001 | 0.001 | 0.001 | 0.001 | 0.001 | 0.001 |
| 23.25 | 0.000 | 0.000 | 0.001 | 0.001 | 0.001 | 0.001 |
| 23.75 | 0.000 | 0.000 | 0.001 | 0.001 | 0.001 | 0.001 |
| 24.25 | 0.000 | 0.000 | 0.001 | 0.001 | 0.001 | 0.001 |
| 24.75 | 0.000 | 0.000 | 0.001 | 0.001 | 0.001 | 0.001 |
| 25.25 | 0.000 | 0.000 | 0.001 | 0.001 | 0.001 | 0.001 |
| 25.75 | 0.000 | 0.000 | 0.001 | 0.001 | 0.001 | 0.001 |
| 26.25 | 0.000 | 0.000 | 0.001 | 0.001 | 0.001 | 0.001 |

The spectrum of Ta in 1/THz, smoothed by a Gaussian of σ = 0.30 THz, up to 26.2 THz and without the empty rows:

| THz | Harmonic | 300 K | 600 K | 900 K | 1175 K | 1475 K |
| --- | --- | --- | --- | --- | --- | --- |
| 0.25 | 0.010 | 0.000 | 0.000 | 0.000 | 0.001 | 0.001 |
| 0.75 | 0.003 | 0.004 | 0.005 | 0.006 | 0.008 | 0.013 |
| 1.25 | 0.022 | 0.026 | 0.030 | 0.032 | 0.039 | 0.053 |
| 1.75 | 0.048 | 0.054 | 0.059 | 0.063 | 0.080 | 0.099 |
| 2.25 | 0.071 | 0.083 | 0.079 | 0.091 | 0.125 | 0.148 |
| 2.75 | 0.112 | 0.118 | 0.146 | 0.169 | 0.187 | 0.191 |
| 3.25 | 0.212 | 0.207 | 0.248 | 0.245 | 0.244 | 0.241 |
| 3.75 | 0.270 | 0.234 | 0.272 | 0.276 | 0.252 | 0.239 |
| 4.25 | 0.251 | 0.232 | 0.242 | 0.234 | 0.211 | 0.178 |
| 4.75 | 0.183 | 0.177 | 0.146 | 0.153 | 0.147 | 0.139 |
| 5.25 | 0.138 | 0.148 | 0.147 | 0.138 | 0.132 | 0.122 |
| 5.75 | 0.133 | 0.138 | 0.125 | 0.103 | 0.096 | 0.099 |
| 6.25 | 0.073 | 0.083 | 0.083 | 0.091 | 0.089 | 0.097 |
| 6.75 | 0.105 | 0.125 | 0.102 | 0.095 | 0.088 | 0.070 |
| 7.25 | 0.119 | 0.103 | 0.067 | 0.049 | 0.046 | 0.040 |
| 7.75 | 0.033 | 0.029 | 0.023 | 0.023 | 0.026 | 0.029 |
| 8.25 | 0.006 | 0.013 | 0.016 | 0.018 | 0.021 | 0.024 |
| 8.75 | 0.010 | 0.013 | 0.015 | 0.016 | 0.018 | 0.020 |
| 9.25 | 0.013 | 0.015 | 0.014 | 0.015 | 0.016 | 0.017 |
| 9.75 | 0.014 | 0.015 | 0.015 | 0.015 | 0.014 | 0.015 |
| 10.25 | 0.011 | 0.015 | 0.015 | 0.015 | 0.013 | 0.013 |
| 10.75 | 0.013 | 0.016 | 0.014 | 0.012 | 0.012 | 0.011 |
| 11.25 | 0.014 | 0.011 | 0.011 | 0.010 | 0.010 | 0.010 |
| 11.75 | 0.006 | 0.011 | 0.010 | 0.010 | 0.009 | 0.011 |
| 12.25 | 0.015 | 0.014 | 0.009 | 0.009 | 0.009 | 0.011 |
| 12.75 | 0.009 | 0.009 | 0.008 | 0.010 | 0.011 | 0.011 |
| 13.25 | 0.006 | 0.008 | 0.009 | 0.010 | 0.012 | 0.012 |
| 13.75 | 0.008 | 0.011 | 0.011 | 0.013 | 0.011 | 0.012 |
| 14.25 | 0.011 | 0.015 | 0.012 | 0.013 | 0.011 | 0.010 |
| 14.75 | 0.014 | 0.015 | 0.011 | 0.012 | 0.009 | 0.008 |
| 15.25 | 0.013 | 0.011 | 0.008 | 0.008 | 0.006 | 0.006 |
| 15.75 | 0.007 | 0.007 | 0.006 | 0.006 | 0.005 | 0.005 |
| 16.25 | 0.004 | 0.005 | 0.005 | 0.005 | 0.004 | 0.004 |
| 16.75 | 0.005 | 0.006 | 0.005 | 0.004 | 0.004 | 0.004 |
| 17.25 | 0.006 | 0.005 | 0.004 | 0.003 | 0.004 | 0.004 |
| 17.75 | 0.003 | 0.003 | 0.004 | 0.004 | 0.005 | 0.005 |
| 18.25 | 0.004 | 0.005 | 0.005 | 0.004 | 0.004 | 0.004 |
| 18.75 | 0.005 | 0.005 | 0.004 | 0.003 | 0.003 | 0.003 |
| 19.25 | 0.003 | 0.002 | 0.002 | 0.002 | 0.002 | 0.002 |
| 19.75 | 0.001 | 0.001 | 0.001 | 0.001 | 0.002 | 0.002 |
| 20.25 | 0.000 | 0.001 | 0.001 | 0.001 | 0.001 | 0.002 |
| 20.75 | 0.000 | 0.001 | 0.001 | 0.001 | 0.002 | 0.002 |
| 21.25 | 0.001 | 0.001 | 0.001 | 0.002 | 0.002 | 0.002 |
| 21.75 | 0.000 | 0.002 | 0.002 | 0.002 | 0.002 | 0.002 |
| 22.25 | 0.002 | 0.003 | 0.002 | 0.001 | 0.001 | 0.001 |
| 22.75 | 0.004 | 0.002 | 0.001 | 0.001 | 0.001 | 0.001 |
| 23.25 | 0.001 | 0.001 | 0.001 | 0.001 | 0.001 | 0.001 |
| 23.75 | 0.000 | 0.000 | 0.000 | 0.001 | 0.001 | 0.001 |
| 24.25 | 0.000 | 0.000 | 0.000 | 0.000 | 0.000 | 0.001 |
| 24.75 | 0.000 | 0.000 | 0.000 | 0.000 | 0.000 | 0.001 |

The spectrum of Tl in 1/THz, smoothed by a Gaussian of σ = 0.30 THz, up to 26.2 THz and without the empty rows:

| THz | Harmonic | 300 K | 600 K | 900 K | 1175 K | 1475 K |
| --- | --- | --- | --- | --- | --- | --- |
| 0.25 | 0.013 | 0.003 | 0.005 | 0.007 | 0.010 | 0.014 |
| 0.75 | 0.056 | 0.055 | 0.065 | 0.079 | 0.100 | 0.119 |
| 1.25 | 0.273 | 0.273 | 0.296 | 0.302 | 0.316 | 0.338 |
| 1.75 | 0.634 | 0.561 | 0.595 | 0.638 | 0.602 | 0.604 |
| 2.25 | 0.567 | 0.541 | 0.490 | 0.531 | 0.530 | 0.498 |
| 2.75 | 0.260 | 0.326 | 0.297 | 0.249 | 0.251 | 0.229 |
| 3.25 | 0.118 | 0.153 | 0.166 | 0.102 | 0.095 | 0.092 |
| 3.75 | 0.025 | 0.032 | 0.035 | 0.030 | 0.029 | 0.032 |
| 4.25 | 0.008 | 0.011 | 0.012 | 0.016 | 0.016 | 0.019 |
| 4.75 | 0.006 | 0.009 | 0.008 | 0.011 | 0.013 | 0.015 |
| 5.25 | 0.007 | 0.009 | 0.009 | 0.010 | 0.010 | 0.011 |
| 5.75 | 0.004 | 0.007 | 0.007 | 0.007 | 0.007 | 0.007 |
| 6.25 | 0.004 | 0.005 | 0.004 | 0.005 | 0.005 | 0.005 |
| 6.75 | 0.004 | 0.005 | 0.003 | 0.003 | 0.003 | 0.003 |
| 7.25 | 0.003 | 0.003 | 0.002 | 0.002 | 0.002 | 0.002 |
| 7.75 | 0.001 | 0.001 | 0.001 | 0.001 | 0.002 | 0.002 |
| 8.25 | 0.001 | 0.001 | 0.001 | 0.001 | 0.001 | 0.001 |
| 8.75 | 0.001 | 0.001 | 0.001 | 0.001 | 0.001 | 0.001 |
| 9.25 | 0.001 | 0.001 | 0.001 | 0.001 | 0.001 | 0.001 |
| 9.75 | 0.001 | 0.001 | 0.001 | 0.001 | 0.001 | 0.001 |
| 10.25 | 0.000 | 0.000 | 0.000 | 0.001 | 0.001 | 0.001 |

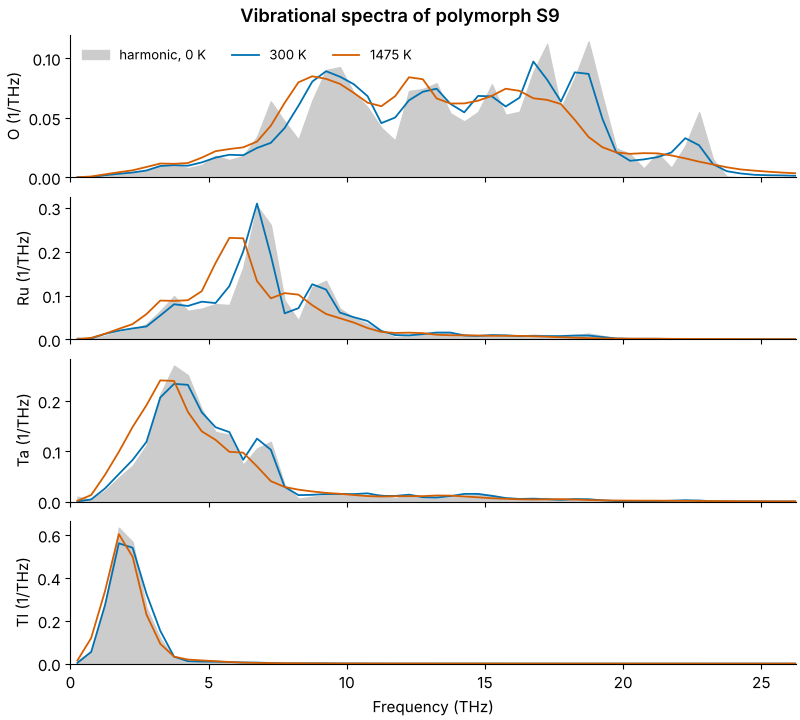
Each element's vibrational spectrum in polymorph S9, from its velocities at 300 and 1475 K, over the harmonic spectrum of the same box at 0 K (grey). Each curve has an area of 1.

Each element's mean frequency is the first moment of its spectrum before smoothing, from 0.2 THz to a quarter above the highest harmonic mode. Broad tails count in it, so it can rise while the peaks fall. The table has it in THz, with the error from the scatter between parts of the run, and its change from the harmonic one.

| Element | Harmonic | 300 K | 600 K | 900 K | 1175 K | 1475 K |
| --- | --- | --- | --- | --- | --- | --- |
| O | 13.78 | 13.70 ± 0.04 (−0.6%) | 13.59 ± 0.04 (−1.3%) | 13.36 ± 0.03 (−3.0%) | 13.23 ± 0.05 (−4.0%) | 13.04 ± 0.04 (−5.3%) |
| Ru | 7.43 | 7.42 ± 0.06 (−0.2%) | 7.36 ± 0.10 (−0.9%) | 7.21 ± 0.06 (−2.9%) | 6.96 ± 0.03 (−6.3%) | 6.84 ± 0.05 (−8.0%) |
| Ta | 5.37 | 5.51 ± 0.05 (+2.6%) | 5.26 ± 0.05 (−2.0%) | 5.19 ± 0.04 (−3.3%) | 5.08 ± 0.05 (−5.3%) | 5.02 ± 0.05 (−6.5%) |
| Tl | 2.11 | 2.22 ± 0.01 (+5.2%) | 2.18 ± 0.04 (+3.3%) | 2.12 ± 0.01 (+0.6%) | 2.11 ± 0.01 (−0.1%) | 2.08 ± 0.04 (−1.3%) |

## Surface energies, cleavage and equilibrium shape of TaTlRuO₅, polymorph S9

### Set-up

The slabs are cut from polymorph S9, as DFT relaxed it. Some spins start up and the others down, as in the lowest order that fits the crystal's cell. No other order or filling of the orbitals was tried in the slabs. U is 2.3 eV on Ru, as calculated for this crystal. The crystal's cell and atoms were relaxed without U, and are kept. Miller indices refer to the conventional Pnma cell with a = 7.219, b = 3.192 and c = 16.511 Å, α = 90.0°, β = 90.0° and γ = 90.0°.

A face's energy γ is what it costs to make a unit of its area, found from a slab with two faces: γ = (E_slab − N e_crystal)/2A, where the slab has N atoms and A is the area of one side. It sets which faces a crystal shows, where it cleaves, and how much small particles or thin films pay for their surface.

The many faces and cuts are ranked first in PET-OMat, an open machine-learned potential trained on PBE and PBE+U, with the D3 dispersion correction added. D3 alone treats Ru as Ag. The faces tried are the lattice's densest planes and those whose planes of atoms lie furthest apart. Each is cut between every two planes of atoms, through a plane whose atoms can be shared between the two sides, and along the path that breaks the weakest bonds, which needn't be flat. Every slab has the crystal's own composition. The lowest cuts are relaxed with their middle held, first in their own symmetry and then after a random shake of 0.1 Å.

### The ranking in PET-OMat

| Face | Spacing of lattice planes (Å) | Widest empty space between planes of atoms (Å) | Faces of its kind, with their opposites |
| --- | --- | --- | --- |
| (001) | 16.51 | 1.46 | 2 |
| (100) | 7.22 | 1.22 | 2 |
| (101) | 6.62 | 0.43 | 4 |
| (102) | 5.43 | 0.89 | 4 |
| (103) | 4.38 | 0.46 | 4 |
| (104) | 3.58 | 0.32 | 4 |
| (201) | 3.53 | 0.37 | 4 |
| (010) | 3.19 | 1.60 | 2 |
| (011) | 3.13 | 0.43 | 4 |
| (203) | 3.02 | 0.27 | 4 |
| (015) | 2.29 | 0.77 | 4 |

(010) gave no usable slab, being too large or rejected as below.

For the cuts that were relaxed the program returned the following, with energies in J/m². Each relaxation has at most 90 steps, and a shake is kept only if it gains over 0.02 J/m² and 4%. A result is rejected if an atom moves over 3 Å, atoms come too close, the slab swells by 2.4 Å or its surface energy falls below −0.03 J/m², which may also drop a real reconstruction. Broken bonds are counted for one surface cell, whose area is given. A bond's cutoff is put in the widest gap among that pair's distances in the crystal, between 1.15 and 1.4 times the shortest, which gives 2.48 Å for Ta–O, 3.30 Å for Tl–O and 2.46 Å for Ru–O.

| Face | Atoms | Area (Å²) | Like sides | Broken bonds | Largest move (Å) | As cut | Relaxed | Shaken |
| --- | --- | --- | --- | --- | --- | --- | --- | --- |
| (001) | 32 | 23.0 | yes | 2 Ta–O, 2 Tl–O | 0.30 | 1.094 | 0.770 | 0.770 |
| (100) | 64 | 52.7 | yes | 12 Tl–O, 2 Ta–O, 2 Ru–O | 0.57 | 1.240 | 0.771 | 0.770 |
| (101) | 64 | 57.5 | yes | 2 Ru–O, 10 Tl–O, 2 Ta–O | 0.56 | 1.316 | 0.831 | 0.831 |
| (100) | 64 | 52.7 | yes | 2 Ru–O, 10 Tl–O, 2 Ta–O | 0.59 | 1.436 | 0.878 | 0.878 |
| (102) | 64 | 70.0 | yes | 12 Tl–O, 4 Ta–O, 2 Ru–O | 0.58 | 1.422 | 0.986 | 0.986 |
| (103) | 96 | 86.9 | yes | 2 Ru–O, 14 Tl–O, 6 Ta–O | 0.50 | 1.425 | 1.003 | 1.002 |
| (102) | 64 | 70.0 | no | 11 Tl–O, 4 Ta–O, 2 Ru–O | 0.80 | 1.683 | 1.027 | 1.027 |
| (201) | 96 | 107.9 | no | 20 Tl–O, 4 Ru–O, 4 Ta–O | 0.64 | 1.400 | 1.042 | 1.042 |
| (101) | 64 | 57.5 | no | 4 Ru–O, 12 Tl–O, 1 Ta–O | 2.48 | 1.786 | 1.066 | 1.066 |
| (001) | 32 | 23.0 | no | 2 Ru–O, 3 Tl–O, 1 Ta–O | 0.69 | 1.914 | 1.092 | 1.091 |
| (203) | 96 | 126.0 | yes | 4 Ru–O, 18 Tl–O, 8 Ta–O | 1.86 | 1.816 | 1.094 | 1.094 |
| (102) | 128 | 140.0 | no | 13 Ta–O, 4 Ru–O, 18 Tl–O | 3.00 | 2.095 | 1.099 | rejected |
| (203) | 192 | 252.1 | no | 15 Ta–O, 40 Tl–O, 8 Ru–O | 2.92 | 1.841 | 1.102 | 1.102 |
| (103) | 96 | 86.9 | yes | 6 Ta–O, 2 Ru–O, 12 Tl–O | 0.85 | 1.834 | 1.113 | 1.113 |
| (203) | 96 | 126.0 | yes | 4 Ru–O, 22 Tl–O, 6 Ta–O | 0.58 | 1.401 | 1.115 | 1.115 |
| (203) | 192 | 252.1 | no | 8 Ru–O, 40 Tl–O, 16 Ta–O | 1.89 | 1.854 | 1.119 | rejected |
| (011) | 96 | 121.4 | yes | 8 Ru–O, 12 Tl–O, 8 Ta–O | 2.76 | 2.328 | 1.149 | 1.149 |
| (203) | 96 | 126.0 | no | 4 Ru–O, 21 Tl–O, 6 Ta–O | 0.74 | 1.545 | 1.154 | 1.154 |
| (101) | 64 | 57.5 | no | 4 Ru–O, 14 Tl–O, 1 Ta–O | 2.50 | 1.874 | 1.154 | 1.154 |
| (103) | 96 | 86.9 | yes | 10 Tl–O, 4 Ta–O, 6 Ru–O | 1.01 | 2.012 | 1.170 | 1.170 |
| (011) | 96 | 121.4 | no | 14 Tl–O, 8 Ta–O, 8 Ru–O | 2.36 | 2.118 | 1.187 | 1.187 |
| (011) | 96 | 121.4 | yes | 8 Ru–O, 12 Tl–O, 8 Ta–O | 1.92 | 2.090 | 1.194 | 1.193 |
| (011) | 96 | 121.4 | no | 13 Tl–O, 8 Ta–O, 8 Ru–O | 2.47 | 2.224 | 1.198 | 1.198 |
| (101) | 64 | 57.5 | no | 4 Ru–O, 14 Tl–O, 1 Ta–O | 2.41 | 1.907 | 1.214 | 1.214 |
| (100) | 64 | 52.7 | no | 1 Ta–O, 4 Ru–O, 13 Tl–O | 2.37 | 1.896 | 1.222 | 1.222 |
| (011) | 96 | 121.4 | no | 8 Ru–O, 12 Tl–O, 8 Ta–O | 2.27 | 2.330 | 1.246 | 1.246 |
| (103) | 96 | 86.9 | no | 13 Tl–O, 6 Ta–O, 4 Ru–O | 1.56 | 2.245 | 1.262 | 1.260 |
| (101) | 64 | 57.5 | yes | 6 Ru–O, 14 Tl–O | 2.43 | 2.174 | 1.542 (cut to 15 steps, as more were rejected) | 1.269 |
| (011) | 96 | 121.4 | yes | 12 Ru–O, 12 Tl–O, 8 Ta–O | 2.04 | 2.936 | 1.282 | rejected |
| (104) | 192 | 212.3 | no | 13 Ta–O, 31 Tl–O, 12 Ru–O | 2.30 | 2.350 | 1.351 | rejected |
| (104) | 192 | 212.3 | yes | 12 Ru–O, 36 Tl–O, 12 Ta–O | 2.29 | 2.404 | 1.363 | 1.317 |
| (100) | 64 | 52.7 | yes | 6 Ru–O, 14 Tl–O | 1.80 | 2.451 | 1.378 | 1.376 |
| (103) | 96 | 86.9 | no | 6 Ru–O, 12 Tl–O, 5 Ta–O | 2.16 | 2.439 | 1.381 | 1.379 |
| (104) | 96 | 106.2 | no | 7 Ta–O, 4 Ru–O, 15 Tl–O | 0.88 | 1.923 | 1.403 | 1.403 |
| (102) | 128 | 140.0 | no | 13 Ta–O, 4 Ru–O, 18 Tl–O | 2.04 | 2.420 | 1.417 | 1.416 |
| (104) | 96 | 106.2 | no | 6 Ta–O, 6 Ru–O, 18 Tl–O | 2.29 | 2.329 | 1.451 | 1.404 |
| (104) | 192 | 212.3 | no | 12 Ru–O, 26 Tl–O, 14 Ta–O | 1.70 | 2.294 | 1.468 (cut to 40 steps, as more were rejected) | rejected |
| (102) | 64 | 70.0 | yes | 6 Ru–O, 10 Tl–O, 4 Ta–O | 1.79 | 2.518 | 1.508 | 1.508 |
| (102) | 64 | 70.0 | yes | 2 Ta–O, 14 Tl–O, 6 Ru–O | 1.00 | 2.149 | 1.558 | 1.558 |
| (015) | 128 | 165.8 | no | 16 Ru–O, 16 Tl–O, 8 Ta–O | 2.82 | 2.594 | 1.617 (cut to 40 steps, as more were rejected) | rejected |
| (015) | 128 | 165.8 | yes | 12 Ta–O, 16 Tl–O, 8 Ru–O | 1.70 | 2.398 | 1.624 | 1.624 |
| (201) | 96 | 107.9 | no | 12 Ru–O, 28 Tl–O | 2.28 | 2.349 | 1.722 | 1.721 |
| (103) | 96 | 86.9 | yes | 14 Ru–O, 14 Tl–O | 1.33 | 3.063 | 1.802 | 1.745 |
| (201) | 192 | 215.8 | no | 18 Ru–O, 41 Tl–O, 11 Ta–O | 1.40 | 2.620 | 1.827 (cut to 15 steps, as more were rejected) | rejected |
| (001) | 32 | 23.0 | no | 6 Ru–O | 2.90 | 4.636 | 1.909 (cut to 40 steps, as more were rejected) | rejected |
| (201) | 96 | 107.9 | yes | 8 Ru–O, 20 Tl–O, 6 Ta–O | 0.70 | 2.641 | 1.926 (cut to 15 steps, as more were rejected) | rejected |
| (100) | 64 | 52.7 | yes | 2 Ru–O, 6 Tl–O, 6 Ta–O | 0.70 | 2.937 | 2.030 (cut to 15 steps, as more were rejected) | rejected |
| (001) | 32 | 23.0 | no | 6 Ru–O | 1.97 | 4.058 | 2.075 (cut to 40 steps, as more were rejected) | rejected |
| (201) | 96 | 107.9 | yes | 4 Ru–O, 16 Tl–O, 12 Ta–O | 1.41 | 3.489 | 2.464 (cut to 15 steps, as more were rejected) | rejected |
| (203) | 192 | 252.1 | yes | 24 Ta–O, 16 Ru–O, 40 Tl–O | 1.80 | 3.895 | 2.478 (cut to 40 steps, as more were rejected) | rejected |
| (010) | 96 | 119.2 | yes | 12 Tl–O, 8 Ta–O, 8 Ru–O |  | 2.179 | rejected | rejected |

A face's best cut is its lowest, though a tie within 5% goes to one with like sides, and then to the one with fewest atoms.

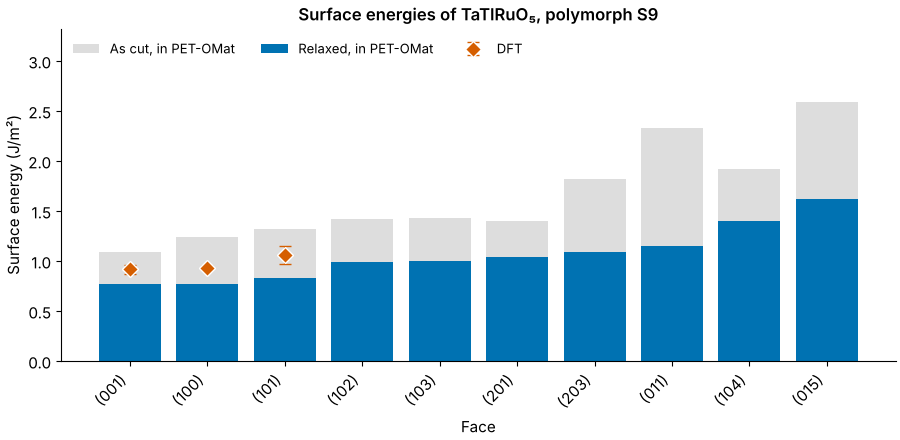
The energy of each face's best cut, before and after relaxing in PET-OMat, and in DFT for the faces that were run there, with their numerical errors where those are larger than the markers.

### The equilibrium shape

By Wulff's construction, the shape of least surface energy for its volume has each face at a distance from the centre in proportion to its γ. A face whose plane lies outside the others' doesn't appear. Where a slab's sides differ, both get their mean energy.

| Face | γ (J/m²) | Share of the area |
| --- | --- | --- |
| (001) | 0.770 | 29% |
| (100) | 0.771 | 18% |
| (101) | 0.831 | 26% |
| (102) | 0.986 | none |
| (103) | 1.003 | none |
| (201) | 1.042 | none |
| (203) | 1.094 | none |
| (011) | 1.149 | 27% |
| (104) | 1.403 | none |
| (015) | 1.617 | none |

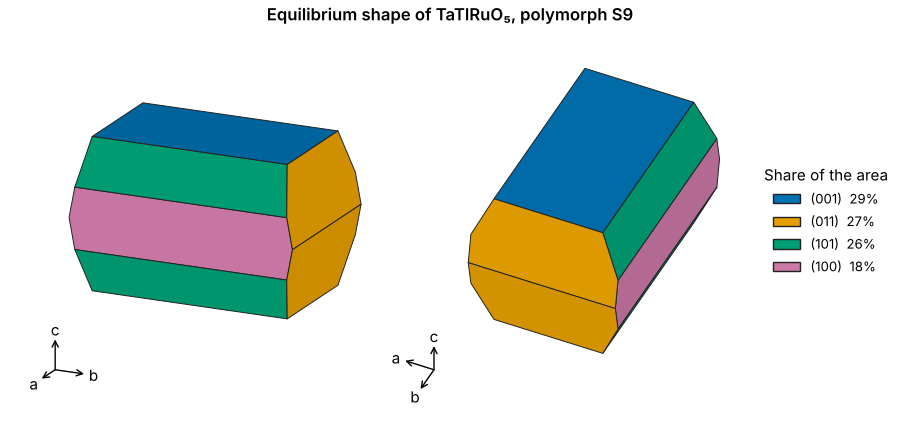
The equilibrium shape by Wulff's construction from PET-OMat's surface energies, seen from two directions. Faces that symmetry makes equal share a colour with their opposites, and the arrows are the cell's edges. It lacks (010), which gave no usable slab.

The mean over the area is Σ share × γ = 0.890 J/m², and the faces' spread about it is 18% of that. With the distances in units of γ, the shape has an area of 16.23 and a volume of 4.818, so its shape factor A/V^(2/3) is 5.69, against (36π)^(1/3) = 4.84 for a sphere. The crystal has 11.89 Å³ an atom, so a particle whose volume is that of a cube of side L has a surface energy per atom of 55.58 meV/Å² × 5.69 × 11.89 Å³/L, which is 75 meV for 5 nm, 19 meV for 20 nm and 4 meV for 100 nm.

### Slabs in DFT

The faces (001), (100) and (101) are calculated in r²SCAN+rVV10+U, in VASP with a 600 eV cutoff. Each run starts from PET-OMat's slab. After each DFT point, the next geometry is the least of PET-OMat's energy with its slope corrected to DFT's forces, within 0.2 Å.

#### The (001) face

The slab has 32 atoms in 1 repeat of the crystal, and as cut is 15.0 Å thick between its outermost atoms, with 14.9 Å of vacuum. Its surface cell is 3.192 by 7.219 Å at 90.0°, with an area of 23.04 Å², and its k-mesh is 7×3×1. The cut breaks 2 Ta–O bonds and 2 Tl–O bonds in each surface cell. A symmetry turns one side into the other, so the slab has no dipole. The 12 atoms nearest the middle are held.

The crystal itself is calculated first, in a cell with the same surface vectors and a 7×3×2 mesh, so that errors of the mesh cancel. VASP printed:

```
  FREE ENERGIE OF THE ION-ELECTRON SYSTEM (eV)
  ---------------------------------------------------
  free  energy   TOTEN  =      -682.01635732 eV

  energy  without entropy=     -682.01635732  energy(sigma->0) =     -682.01635732

 POSITION                                       TOTAL-FORCE (eV/Angst)
 -----------------------------------------------------------------------------------
      2.39368      6.52587      7.52480        -0.000000      0.046727     -0.014609
      2.39368      2.91630      0.73080         0.000000      0.046727      0.014609
      0.79789      1.93811      5.23400        -0.000000     -0.071997      0.202596
      0.79789      2.89444      2.86530         0.000000      0.038409     -0.121368
      2.39368      0.60792      3.44344        -0.000000      0.038316      0.123341
      0.79789      4.30284     15.78039        -0.000000     -0.046727     -0.014609
      2.39368      5.31806      1.16070         0.000000     -0.098551      0.092328
      0.79789      6.50401      5.39029         0.000000      0.038409      0.121368
      0.79789      5.54768      3.02160        -0.000000     -0.071997     -0.202596
      2.39368      4.21750      4.81216         0.000000      0.038316     -0.123341
      0.79789      1.90108     15.35049         0.000000      0.098551     -0.092328
      0.79789      5.51065      9.41630         0.000000      0.098551      0.092328
      2.39368      4.32470     13.64589         0.000000     -0.038409      0.121368
      2.39368      5.28103     11.27720        -0.000000      0.071997     -0.202596
      0.79789      3.00165     11.69904        -0.000000     -0.038316      0.123341
      2.39368      1.70849      7.09489        -0.000000     -0.098551     -0.092328
      0.79789      0.69327      8.98640         0.000000     -0.046727      0.014609
      2.39368      1.67146     13.48960         0.000000      0.071997      0.202596
      2.39368      0.71513     11.12090        -0.000000     -0.038409     -0.121368
      0.79789      6.61122     13.06775        -0.000000     -0.038316     -0.123341
      2.39368      2.42220      4.10211         0.000000     -0.041730     -0.058668
      2.39368      6.03177      4.15349        -0.000000     -0.041730      0.058668
      0.79789      4.79694     12.40909        -0.000000      0.041730      0.058668
      0.79789      1.18737     12.35771        -0.000000      0.041730     -0.058668
      0.79789      0.61052      6.87989        -0.000000      0.094737      0.113970
      0.79789      4.22009      1.37571        -0.000000      0.094737     -0.113970
      2.39368      2.99906     15.13548         0.000000     -0.094737      0.113970
      2.39368      6.60863      9.63131         0.000000     -0.094737     -0.113970
      0.79789      0.61441      1.41869        -0.000000     -0.045670     -0.154603
      0.79789      4.22399      6.83691        -0.000000     -0.045670      0.154603
      2.39368      2.99516      9.67429         0.000000      0.045670     -0.154603
      2.39368      6.60473     15.09251         0.000000      0.045670      0.154603
 -----------------------------------------------------------------------------------
    total drift:                                0.002958     -0.001514     -0.000000
```

Its 32 atoms have −682.0164 eV, or −21.31301 eV each, and its largest force is 0.215 eV/Å. Those leftover forces are taken off the slab's, and the work that they do is added back to its energy, so that only the face moves the atoms.

The slab's point 1:

```
       N       E                     dE             d eps       ncg     rms          rms(c)
DAV:   1    -0.679592336817E+03   -0.67959E+03   -0.85466E+00  7808   0.168E+01    0.701E+01
DAV:   2    -0.679400006700E+03    0.19233E+00   -0.83494E-01 10264   0.740E+00    0.576E+01
DAV:   3    -0.679706442973E+03   -0.30644E+00   -0.26157E+00  9896   0.974E+00    0.498E+00
DAV:   4    -0.679353588057E+03    0.35285E+00   -0.10825E+00 10392   0.739E+00    0.327E+00
DAV:   5    -0.679363653870E+03   -0.10066E-01   -0.17298E-01  9520   0.151E+00    0.592E-01
DAV:   6    -0.679363856766E+03   -0.20290E-03   -0.98670E-03 11032   0.544E-01    0.478E-01
DAV:   7    -0.679364103025E+03   -0.24626E-03   -0.27436E-03 10208   0.348E-01    0.211E-01
DAV:   8    -0.679364319291E+03   -0.21627E-03   -0.63070E-04 10880   0.155E-01    0.161E-01
DAV:   9    -0.679364473261E+03   -0.15397E-03   -0.12537E-04  9216   0.556E-02    0.515E-02
DAV:  10    -0.679364580884E+03   -0.10762E-03   -0.51440E-05  6368   0.457E-02    0.243E-02
DAV:  11    -0.679364684956E+03   -0.10407E-03   -0.78674E-05  6968   0.376E-02    0.195E-02
DAV:  12    -0.679364766305E+03   -0.81349E-04   -0.50071E-05  6336   0.323E-02    0.144E-02
DAV:  13    -0.679364866063E+03   -0.99759E-04   -0.81032E-05  7024   0.307E-02    0.105E-02
DAV:  14    -0.679364928093E+03   -0.62030E-04   -0.78926E-05  6912   0.327E-02    0.650E-03
DAV:  15    -0.679364931042E+03   -0.29491E-05   -0.21542E-05  5584   0.239E-02
   1 F= -.67936493E+03 E0= -.67936493E+03  d E =-.132230E-23  mag=     0.0000

  FREE ENERGIE OF THE ION-ELECTRON SYSTEM (eV)
  ---------------------------------------------------
  free  energy   TOTEN  =      -679.36493104 eV

  energy  without entropy=     -679.36493104  energy(sigma->0) =     -679.36493104

 POSITION                                       TOTAL-FORCE (eV/Angst)
 -----------------------------------------------------------------------------------
      2.39368      3.12756      7.51200         0.000000      0.030939      0.360756
      2.39368      5.44544      7.61167         0.000000      0.047745      0.276669
      0.79789      2.93062      9.61083         0.000000      0.113041     -0.155251
      0.79789      5.58175      9.67420         0.000000     -0.017644     -0.140918
      2.39368      0.62566     10.12918        -0.000000     -0.129559      0.031033
      2.39368      4.23722     11.48778        -0.000000      0.183282      0.001455
      0.79789      1.93811     11.95320         0.000000     -0.090903      0.140109
      0.79789      6.50401     12.10949         0.000000     -0.036517     -0.222927
      2.39368      1.70849     13.81409        -0.000000     -0.097462     -0.043709
      2.39368      6.52587     14.24399        -0.000000      0.035432     -0.048284
      0.79789      0.69327     15.70560         0.000000     -0.035872      0.049807
      0.79789      5.51065     16.13550         0.000000      0.096862      0.044942
      2.39368      0.71513     17.84010        -0.000000      0.026763      0.218920
      2.39368      5.28103     17.99640         0.000000      0.099151     -0.147711
      0.79789      2.98167     18.46124         0.000000     -0.183666     -0.001229
      0.79789      6.59300     19.82424         0.000000      0.128975     -0.059510
      2.39368      1.63741     20.27525         0.000000      0.020671      0.140677
      2.39368      4.28856     20.33892        -0.000000     -0.109026      0.141953
      0.79789      1.77615     22.33680         0.000000     -0.054858     -0.271784
      0.79789      4.09365     22.43916         0.000000     -0.030670     -0.361992
      2.39368      2.42464     10.80804         0.000000     -0.095196     -0.055859
      2.39368      6.06093     10.84738        -0.000000      0.011269     -0.011648
      0.79789      1.15743     19.10196        -0.000000     -0.001117      0.038414
      0.79789      4.79455     19.14040         0.000000      0.090885      0.096279
      0.79789      4.26729      8.13576        -0.000000     -0.194722     -0.123793
      0.79789      0.61052     13.59908        -0.000000      0.247421      0.044897
      2.39368      6.60863     16.35051        -0.000000     -0.243317     -0.051701
      2.39368      2.95387     21.81465        -0.000000      0.190966      0.106850
      0.79789      0.65591      7.88214        -0.000000      0.001215     -0.122717
      0.79789      4.22399     13.55610         0.000000     -0.034566      0.004456
      2.39368      2.99516     16.39349         0.000000      0.032900     -0.005037
      2.39368      6.56484     22.06673        -0.000000     -0.002420      0.126852
 -----------------------------------------------------------------------------------
    total drift:                                0.000000      0.000844      0.000621
```

The slab's point 2:

```
       N       E                     dE             d eps       ncg     rms          rms(c)
DAV:   1    -0.675353407388E+03   -0.67535E+03   -0.57790E+02  6848   0.103E+02    0.510E+00
DAV:   2    -0.679184382515E+03   -0.38310E+01   -0.32465E+01  9088   0.296E+01    0.385E+00
DAV:   3    -0.679372919984E+03   -0.18854E+00   -0.20287E+00 10080   0.704E+00    0.228E+00
DAV:   4    -0.679371737921E+03    0.11821E-02   -0.16690E-01 10104   0.165E+00    0.203E+00
DAV:   5    -0.679349709729E+03    0.22028E-01   -0.63616E-02  9196   0.115E+00    0.107E+00
DAV:   6    -0.679354973051E+03   -0.52633E-02   -0.64818E-02  8976   0.930E-01    0.434E-01
DAV:   7    -0.679356375822E+03   -0.14028E-02   -0.12404E-02 10400   0.516E-01    0.366E-01
DAV:   8    -0.679356513447E+03   -0.13762E-03   -0.10120E-03  9924   0.150E-01    0.338E-01
DAV:   9    -0.679356638457E+03   -0.12501E-03   -0.54311E-04  9704   0.132E-01    0.210E-01
DAV:  10    -0.679356992862E+03   -0.35441E-03   -0.10169E-03  9376   0.146E-01    0.740E-02
DAV:  11    -0.679357102740E+03   -0.10988E-03   -0.23632E-04  9568   0.728E-02    0.536E-02
DAV:  12    -0.679357280071E+03   -0.17733E-03   -0.14453E-04  8056   0.459E-02    0.367E-02
DAV:  13    -0.679357430882E+03   -0.15081E-03   -0.87430E-05  6648   0.359E-02    0.298E-02
DAV:  14    -0.679357646799E+03   -0.21592E-03   -0.30654E-04  7868   0.514E-02    0.240E-02
DAV:  15    -0.679357718461E+03   -0.71662E-04   -0.13038E-04  8008   0.443E-02    0.245E-02
DAV:  16    -0.679357758702E+03   -0.40240E-04   -0.33752E-05  5400   0.297E-02    0.159E-02
DAV:  17    -0.679357786646E+03   -0.27944E-04   -0.20131E-05  5200   0.236E-02    0.672E-03
DAV:  18    -0.679357811747E+03   -0.25101E-04   -0.73217E-06  4364   0.196E-02    0.366E-03
DAV:  19    -0.679357815604E+03   -0.38563E-05   -0.46115E-06  4216   0.166E-02
   1 F= -.67935782E+03 E0= -.67935782E+03  d E =-.274603E-17  mag=     0.0000

  FREE ENERGIE OF THE ION-ELECTRON SYSTEM (eV)
  ---------------------------------------------------
  free  energy   TOTEN  =      -679.35781560 eV

  energy  without entropy=     -679.35781560  energy(sigma->0) =     -679.35781560
```

The slab's point 3, which is its lowest:

```
       N       E                     dE             d eps       ncg     rms          rms(c)
DAV:   1    -0.679165762323E+03   -0.67917E+03   -0.51739E+01  6332   0.313E+01    0.121E+00
DAV:   2    -0.679378580712E+03   -0.21282E+00   -0.20438E+00  9956   0.737E+00    0.691E-01
DAV:   3    -0.679385058401E+03   -0.64777E-02   -0.69277E-02 10104   0.110E+00    0.565E-01
DAV:   4    -0.679384270939E+03    0.78746E-03   -0.70896E-03 10096   0.443E-01    0.399E-01
DAV:   5    -0.679383618532E+03    0.65241E-03   -0.61724E-03  9144   0.438E-01    0.160E-01
DAV:   6    -0.679384182396E+03   -0.56386E-03   -0.24903E-03  9968   0.213E-01    0.103E-01
DAV:   7    -0.679384239813E+03   -0.57418E-04   -0.25936E-04 10064   0.795E-02    0.955E-02
DAV:   8    -0.679384283684E+03   -0.43871E-04   -0.34094E-05  5380   0.440E-02    0.715E-02
DAV:   9    -0.679384374237E+03   -0.90553E-04   -0.34016E-04  8896   0.740E-02    0.365E-02
DAV:  10    -0.679384383156E+03   -0.89194E-05   -0.43683E-05  6900   0.426E-02
   1 F= -.67938438E+03 E0= -.67938438E+03  d E =-.236527E-20  mag=     0.0000

  FREE ENERGIE OF THE ION-ELECTRON SYSTEM (eV)
  ---------------------------------------------------
  free  energy   TOTEN  =      -679.38438316 eV

  energy  without entropy=     -679.38438316  energy(sigma->0) =     -679.38438316

 POSITION                                       TOTAL-FORCE (eV/Angst)
 -----------------------------------------------------------------------------------
      2.39368      3.11408      7.61257        -0.000000      0.032955      0.002013
      2.39368      5.44445      7.66935         0.000000     -0.069510      0.072269
      0.79789      2.93696      9.65381        -0.000000      0.042081     -0.099123
      0.79789      5.58802      9.70395         0.000000     -0.056681     -0.163569
      2.39368      0.62649     10.12388        -0.000000     -0.055494      0.092779
      2.39368      4.24253     11.51203         0.000000      0.125928     -0.052036
      0.79789      1.93811     11.95320         0.000000     -0.210538      0.345354
      0.79789      6.50401     12.10949        -0.000000      0.053770     -0.092649
      2.39368      1.70849     13.81409        -0.000000     -0.109083     -0.053706
      2.39368      6.52587     14.24399        -0.000000      0.040875     -0.053987
      0.79789      0.69327     15.70560         0.000000     -0.040404      0.053344
      0.79789      5.51065     16.13550        -0.000000      0.108931      0.053771
      2.39368      0.71513     17.84010        -0.000000     -0.055624      0.088920
      2.39368      5.28103     17.99640        -0.000000      0.214789     -0.352447
      0.79789      2.97663     18.43883        -0.000000     -0.122963      0.040332
      0.79789      6.59285     19.82705         0.000000      0.052354     -0.106045
      2.39368      1.63106     20.24574        -0.000000      0.056506      0.158204
      2.39368      4.28269     20.29596         0.000000     -0.040319      0.090122
      0.79789      1.77532     22.28017        -0.000000      0.068122     -0.073315
      0.79789      4.10549     22.33709        -0.000000     -0.032652     -0.003132
      2.39368      2.42464     10.82522         0.000000     -0.064352     -0.063609
      2.39368      6.06694     10.86142         0.000000     -0.008916      0.034728
      0.79789      1.15228     19.08788        -0.000000      0.000665     -0.016470
      0.79789      4.79471     19.12387         0.000000      0.069091      0.089300
      0.79789      4.26128      8.18837        -0.000000      0.062566     -0.107299
      0.79789      0.61052     13.59908        -0.000000      0.260212      0.117817
      2.39368      6.60863     16.35051         0.000000     -0.259229     -0.117497
      2.39368      2.95822     21.76104         0.000000     -0.063030      0.112568
      0.79789      0.65512      7.89481        -0.000000     -0.038667     -0.105790
      0.79789      4.22399     13.55610         0.000000     -0.042626      0.068704
      2.39368      2.99516     16.39349        -0.000000      0.041888     -0.067486
      2.39368      6.56398     22.05444         0.000000      0.039358      0.107932
 -----------------------------------------------------------------------------------
    total drift:                                0.000000     -0.000225      0.005481

 magnetization (x)

# of ion       s       p       d       f       tot
--------------------------------------------------
    1       -0.000  -0.003   0.000   0.000  -0.003
    2        0.000   0.003  -0.000   0.000   0.003
    3        0.000   0.013   0.001   0.000   0.015
    4       -0.000  -0.014  -0.001   0.000  -0.015
    5       -0.001  -0.029  -0.000   0.000  -0.029
    6       -0.001  -0.021   0.000   0.000  -0.022
    7        0.001   0.043   0.001   0.000   0.046
    8       -0.000  -0.017  -0.001   0.000  -0.019
    9       -0.000  -0.004  -0.000   0.000  -0.004
   10        0.000   0.000   0.000   0.000   0.001
   11       -0.000  -0.000  -0.000   0.000  -0.001
   12        0.000   0.004   0.000   0.000   0.004
   13        0.000   0.017   0.001   0.000   0.019
   14       -0.001  -0.043  -0.001   0.000  -0.046
   15        0.001   0.021  -0.000   0.000   0.022
   16        0.001   0.029   0.000   0.000   0.029
   17        0.000   0.013   0.001   0.000   0.014
   18       -0.000  -0.013  -0.001   0.000  -0.014
   19       -0.000  -0.003   0.000   0.000  -0.003
   20        0.000   0.003  -0.000   0.000   0.003
   21        0.006   0.000   1.402  -0.001   1.408
   22       -0.006  -0.000  -1.373   0.001  -1.378
   23        0.006   0.000   1.373  -0.001   1.378
   24       -0.006  -0.000  -1.402   0.001  -1.408
   25        0.001  -0.000   0.003   0.000   0.003
   26       -0.000   0.000  -0.003  -0.000  -0.003
   27        0.000  -0.000   0.003   0.000   0.003
   28       -0.001   0.000  -0.003  -0.000  -0.003
   29       -0.002  -0.001  -0.000  -0.000  -0.003
   30       -0.001  -0.001   0.000   0.000  -0.002
   31        0.001   0.001  -0.000  -0.000   0.002
   32        0.002   0.001   0.000   0.000   0.003
--------------------------------------------------
tot          0.000  -0.000   0.000  -0.000  -0.000
```

For each point the relaxation's driver returned the following. Its force is the largest on a free atom, after the crystal's are taken off.

| Point | Energy (eV) | Work added back (eV) | Largest force (eV/Å) | Surface energy (J/m²) | Expected further fall (J/m²) | Electronic cycles |
| --- | --- | --- | --- | --- | --- | --- |
| 1 | −679.3649 | 0.0414 | 0.351 | 0.9363 | 0.0249 | 15 |
| 2 | −679.3578 | −0.0196 | 0.173 | 0.9175 | 0.0032 | 19 |
| 3 | −679.3844 | 0.0032 | 0.118 | 0.9162 | 0.0011 | 10 |

At the lowest point, γ = (E_slab + W − N e_crystal)/2A = (−679.3844 + (0.0032) − 32 × (−21.31301))/(2 × 23.04) = 0.05719 eV/Å², or 0.916 J/m². PET-OMat gave 0.770. The largest force on a held atom is 0.41 eV/Å. The relaxation ends here, since a further step is expected to gain under 0.004 J/m².

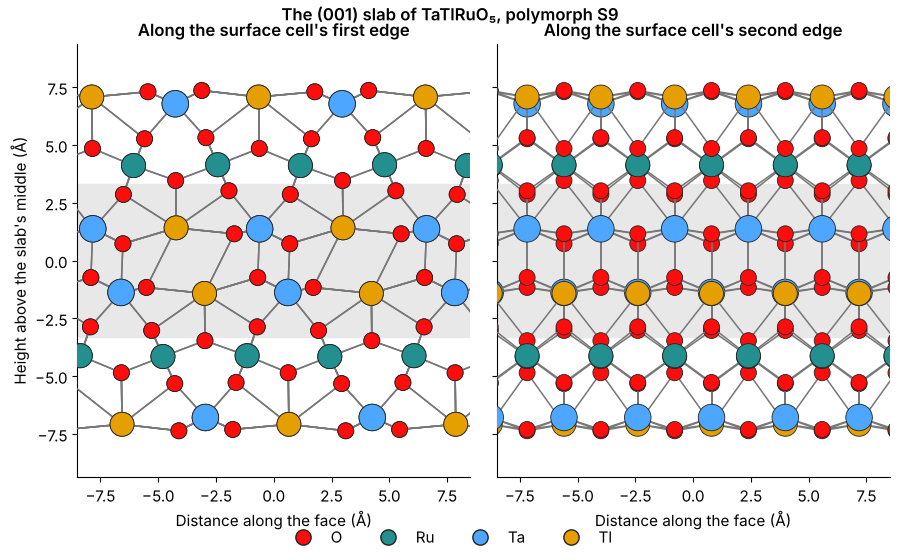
The (001) slab at its lowest point in DFT, seen edge on from two directions, with vacuum above and below. The grey band spans the atoms that were held where the crystal has them.

To test the thickness, the same cut is relaxed in PET-OMat with more repeats and a deeper skin of free atoms, in the cut's own symmetry. It returned:

| Atoms | Thickness (Å) | Energy (eV) | Crystal's energy per atom (eV) | γ (J/m²) |
| --- | --- | --- | --- | --- |
| 32 | 15.05 | −251.2683 | −7.921366 | 0.7703 |
| 64 | 31.56 | −504.8038 | −7.921366 | 0.7523 |
| 96 | 48.07 | −758.3597 | −7.921366 | 0.7272 |

The last repeat changes γ about as much as the one before, or more, so this test hasn't settled. The freed atoms may be relaxing as they would in the crystal, and not because of the face.

To test the mesh, the first point is run again on 10×5×1, with the crystal on 10×5×2. The crystal's energy and then the slab's:

```
  FREE ENERGIE OF THE ION-ELECTRON SYSTEM (eV)
  ---------------------------------------------------
  free  energy   TOTEN  =      -682.01950315 eV

  energy  without entropy=     -682.01950315  energy(sigma->0) =     -682.01950315

  FREE ENERGIE OF THE ION-ELECTRON SYSTEM (eV)
  ---------------------------------------------------
  free  energy   TOTEN  =      -679.36598920 eV

  energy  without entropy=     -679.36598920  energy(sigma->0) =     -679.36598920
```

With 0.0433 eV of work added back, they give 0.9377 J/m² against 0.9363, a change of +0.0014.

Once relaxed it has O, Tl and Ta outermost. The atom that moved most is O 1, by 0.26 Å. The atoms are numbered in the order of VASP's output. In the table x and y lie in the face and z is the height above the slab's middle, all in Å. The move is from the atom's place in the crystal, and a positive outward move is away from the middle. Neighbours are counted out to the bonds' cutoffs.

| Atom | x | y | z | Move | Outward | Neighbours in the crystal, as cut and relaxed |
| --- | --- | --- | --- | --- | --- | --- |
| O 1 | 2.394 | 3.114 | −7.362 | 0.256 | −0.163 | 5, 4, 4 |
| O 2 | 2.394 | 5.444 | −7.305 | 0.246 | +0.211 | 5, 4, 4 |
| O 3 | 0.798 | 2.937 | −5.321 | 0.081 | −0.069 | 4, 4, 4 |
| O 4 | 0.798 | 5.588 | −5.271 | 0.055 | +0.037 | 4, 4, 4 |
| O 5 | 2.394 | 0.626 | −4.851 | 0.043 | +0.039 | 4, 4, 4 |
| O 6 | 2.394 | 4.243 | −3.463 | 0.032 | +0.019 | 4, 4, 4 |
| O 7 | 0.798 | 1.938 | −3.022 | held |  | 4, 4, 4 |
| O 8 | 0.798 | 6.504 | −2.865 | held |  | 4, 4, 4 |
| O 9 | 2.394 | 1.708 | −1.161 | held |  | 5, 5, 5 |
| O 10 | 2.394 | 6.526 | −0.731 | held |  | 5, 5, 5 |
| O 11 | 0.798 | 0.693 | 0.731 | held |  | 5, 5, 5 |
| O 12 | 0.798 | 5.511 | 1.161 | held |  | 5, 5, 5 |
| O 13 | 2.394 | 0.715 | 2.865 | held |  | 4, 4, 4 |
| O 14 | 2.394 | 5.281 | 3.022 | held |  | 4, 4, 4 |
| O 15 | 0.798 | 2.977 | 3.464 | 0.032 | +0.021 | 4, 4, 4 |
| O 16 | 0.798 | 6.593 | 4.852 | 0.044 | +0.040 | 4, 4, 4 |
| O 17 | 2.394 | 1.631 | 5.271 | 0.055 | +0.037 | 4, 4, 4 |
| O 18 | 2.394 | 4.283 | 5.321 | 0.081 | −0.069 | 4, 4, 4 |
| O 19 | 0.798 | 1.775 | 7.305 | 0.245 | +0.210 | 5, 4, 4 |
| O 20 | 0.798 | 4.105 | 7.362 | 0.256 | −0.163 | 5, 4, 4 |
| Ru 21 | 2.394 | 2.425 | −4.150 | 0.005 | −0.004 | 6, 6, 6 |
| Ru 22 | 2.394 | 6.067 | −4.113 | 0.037 | +0.011 | 6, 6, 6 |
| Ru 23 | 0.798 | 1.152 | 4.113 | 0.037 | +0.011 | 6, 6, 6 |
| Ru 24 | 0.798 | 4.795 | 4.149 | 0.005 | −0.004 | 6, 6, 6 |
| Ta 25 | 0.798 | 4.261 | −6.786 | 0.102 | −0.093 | 7, 6, 6 |
| Ta 26 | 0.798 | 0.611 | −1.376 | held |  | 7, 7, 7 |
| Ta 27 | 2.394 | 6.609 | 1.376 | held |  | 7, 7, 7 |
| Ta 28 | 2.394 | 2.958 | 6.786 | 0.102 | −0.094 | 7, 6, 6 |
| Tl 29 | 0.798 | 0.655 | −7.080 | 0.246 | +0.243 | 9, 8, 8 |
| Tl 30 | 0.798 | 4.224 | −1.419 | held |  | 9, 9, 9 |
| Tl 31 | 2.394 | 2.995 | 1.419 | held |  | 9, 9, 9 |
| Tl 32 | 2.394 | 6.564 | 7.080 | 0.246 | +0.243 | 9, 8, 8 |

These are the cut slab's bonds that have an atom within 2 Å of the outermost ones, with the same pairs of atoms after relaxing.

| Bond | Count | Mean and range as cut (Å) | Relaxed (Å) |
| --- | --- | --- | --- |
| Ta–O | 12 | 2.054 (1.95 to 2.16) | 2.032 (1.98 to 2.05) |
| Tl–O | 16 | 2.800 (2.58 to 2.99) | 2.875 (2.74 to 2.94) |

The surface stress f is the face's pull on the crystal along it. VASP printed these stresses for the slab's lowest point and then for the crystal, where a negative one is tension. x and y are those of the coordinates above, in which the surface cell's edges are (3.192, 0.000) and (0.000, 7.219) Å.

```
  Direction    XX          YY          ZZ          XY          YZ          ZX
  in kB     -38.96214   -10.45690     3.93354     0.00000     2.74542     0.00000

  Direction    XX          YY          ZZ          XY          YZ          ZX
  in kB       1.84068     7.82439    10.06611     0.00000     0.00000     0.00000
```

With the slab's cell of 690.0 Å³, and the 380.4 Å³ that its atoms fill in the crystal, f = −0.01 (σ_slab V_slab − σ_crystal V_crystal)/2A in N/m. So f_xx = −0.01 × (−38.962 × 690.0 − (1.841) × 380.4)/(2 × 23.04) = 5.99 N/m, and likewise f_yy = 2.21 and f_xy = 0.00. Its principal values are 2.21 and 5.99 N/m. A positive value means that the face would shrink, and each is the mean of the slab's two sides.

At point 2, one step from the lowest, the slab's stress was:

```
  Direction    XX          YY          ZZ          XY          YZ          ZX
  in kB     -37.10482   -12.07455     5.82579     0.00000     1.05439     0.00000
```

That step changes a principal value by at most 0.28 N/m.

At the starting geometry the slab's stress on the usual mesh, and then the slab's and the crystal's on the finer mesh, were:

```
  Direction    XX          YY          ZZ          XY          YZ          ZX
  in kB     -47.53770   -11.82931    -7.17247     0.00000     3.42384     0.00000

  Direction    XX          YY          ZZ          XY          YZ          ZX
  in kB     -47.44674   -11.86457    -7.20389     0.00000     3.44485     0.00000

  Direction    XX          YY          ZZ          XY          YZ          ZX
  in kB       1.89335     8.02614    10.07408     0.00000     0.00000     0.00000
```

There f_xx, f_yy and f_xy are 7.27, 2.42 and 0.00 N/m on the usual mesh, and 7.26, 2.44 and 0.00 on the finer. The largest change of a principal value is 0.02 N/m.

The error bar of this face's principal stresses, in N/m, is 0.278 for the last step and 0.022 for the mesh, which combine as √(0.278² + 0.022²) = 0.279. It leaves out the thickness and the held atoms.

By Tersoff and Hamann's rule, an STM's current follows the density of the states between the Fermi level and the bias, at the tip. The tip is set to follow the density that those states have on average 2.5 Å above the outermost atom, or 8 times their largest near 5 Å if that is more. From VASP's partial densities the program returned:

| States | Window on the slab's zero (eV) | Levels in it | Density followed (e/Å³) | Lowest and highest tip (Å) | Corrugation (Å) |
| --- | --- | --- | --- | --- | --- |
| filled | 0.22 to 0.73 | 36 | 5.27e−05 | 1.28 and 2.97 | 1.69 |
| empty | 1.65 to 2.16 | 14 | 1.15e−05 | 1.52 and 2.59 | 1.07 |

The tip is kept between −2.0 and 5 Å. An image that rests on few levels depends on the k-mesh. A crystal with a gap would have to be doped, or be a thin film on a conductor, to be imaged.

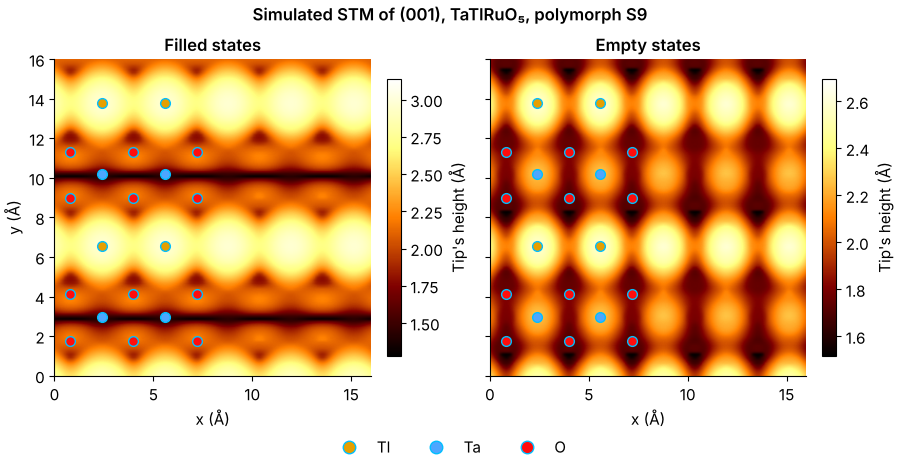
The (001) slab's upper side in a simulated constant-current STM, from its filled and empty states within 0.5 eV of the gap. Heights are from the outermost atom, and the atoms within 1.2 Å of that are marked in the left half.

#### The (100) face

The slab has 64 atoms in 2 repeats of the crystal, and as cut is 14.2 Å thick between its outermost atoms, with 14.9 Å of vacuum. Its surface cell is 3.192 by 16.511 Å at 90.0°, with an area of 52.70 Å², and its k-mesh is 7×2×1. The cut breaks 12 Tl–O bonds, 2 Ta–O bonds and 2 Ru–O bonds in each surface cell. For speed the projectors are applied in real space, here and in the crystal's run. A symmetry turns one side into the other, so the slab has no dipole. The 26 atoms nearest the middle are held.

The crystal itself is calculated first, in a cell with the same surface vectors and a 7×2×3 mesh, so that errors of the mesh cancel. VASP printed:

```
  FREE ENERGIE OF THE ION-ELECTRON SYSTEM (eV)
  ---------------------------------------------------
  free  energy   TOTEN  =      -682.02150491 eV

  energy  without entropy=     -682.02150491  energy(sigma->0) =     -682.02150491

 POSITION                                       TOTAL-FORCE (eV/Angst)
 -----------------------------------------------------------------------------------
      2.39368      8.98640      2.91630         0.000000      0.014859      0.044827
      2.39368     15.78039      6.52587         0.000000     -0.014859      0.044827
      0.79789     11.27720      5.54768        -0.000000     -0.202837     -0.071380
      0.79789     13.64589      6.50401        -0.000000      0.121465      0.039330
      2.39368     13.06775      4.21750         0.000000     -0.125818      0.038959
      0.79789      0.73080      0.69327         0.000000      0.014859     -0.044827
      2.39368     15.35049      1.70849        -0.000000     -0.091129     -0.095957
      0.79789     11.12090      2.89444         0.000000     -0.121465      0.039330
      0.79789     13.48960      1.93811         0.000000      0.202837     -0.071380
      2.39368     11.69904      0.60792        -0.000000      0.125818      0.038959
      0.79789      1.16070      5.51065        -0.000000      0.091129      0.095957
      0.79789      7.09489      1.90108        -0.000000     -0.091129      0.095957
      2.39368      2.86530      0.71513        -0.000000     -0.121465     -0.039330
      2.39368      5.23400      1.67146         0.000000      0.202837      0.071380
      0.79789      4.81216      6.61122         0.000000     -0.125818     -0.038959
      2.39368      9.41630      5.31806         0.000000      0.091129     -0.095957
      0.79789      7.52480      4.30284         0.000000     -0.014859     -0.044827
      2.39368      3.02160      5.28103         0.000000     -0.202837      0.071380
      2.39368      5.39029      4.32470        -0.000000      0.121465     -0.039330
      0.79789      3.44344      3.00165         0.000000      0.125818     -0.038959
      2.39368     12.40909      6.03177        -0.000000      0.057125     -0.043202
      2.39368     12.35771      2.42220         0.000000     -0.057125     -0.043202
      0.79789      4.10211      1.18737         0.000000     -0.057125      0.043202
      0.79789      4.15349      4.79694         0.000000      0.057125      0.043202
      0.79789      9.63131      4.22009        -0.000000     -0.114308      0.095645
      0.79789     15.13548      0.61052         0.000000      0.114308      0.095645
      2.39368      1.37571      6.60863        -0.000000     -0.114308     -0.095645
      2.39368      6.87989      2.99906        -0.000000      0.114308     -0.095645
      0.79789     15.09251      4.22399        -0.000000      0.156719     -0.046994
      0.79789      9.67429      0.61441         0.000000     -0.156719     -0.046994
      2.39368      6.83691      6.60473        -0.000000      0.156719      0.046994
      2.39368      1.41869      2.99516         0.000000     -0.156719      0.046994
 -----------------------------------------------------------------------------------
    total drift:                                0.002958      0.000000     -0.001514
```

Its 32 atoms have −682.0215 eV, or −21.31317 eV each, and its largest force is 0.215 eV/Å. Those leftover forces are taken off the slab's, and the work that they do is added back to its energy, so that only the face moves the atoms.

The slab's point 1:

```
       N       E                     dE             d eps       ncg     rms          rms(c)
DAV:   1    -0.135757319197E+04   -0.13576E+04   -0.16686E+01 15784   0.187E+01    0.927E+01
DAV:   2    -0.135752438495E+04    0.48807E-01   -0.15652E+00 21064   0.695E+00    0.814E+01
DAV:   3    -0.135779035762E+04   -0.26597E+00   -0.69347E+00 19752   0.133E+01    0.299E+01
DAV:   4    -0.135756293495E+04    0.22742E+00   -0.20883E+00 20024   0.827E+00    0.375E+00
DAV:   5    -0.135758685449E+04   -0.23920E-01   -0.10641E+00 20168   0.323E+00    0.135E+00
DAV:   6    -0.135759964793E+04   -0.12793E-01   -0.72399E-02 19648   0.103E+00    0.126E+00
DAV:   7    -0.135760617203E+04   -0.65241E-02   -0.23713E-02 20104   0.596E-01    0.461E-01
DAV:   8    -0.135760759222E+04   -0.14202E-02   -0.54761E-03 19696   0.281E-01    0.335E-01
DAV:   9    -0.135760932535E+04   -0.17331E-02   -0.17873E-03 19936   0.158E-01    0.240E-01
DAV:  10    -0.135761065375E+04   -0.13284E-02   -0.93869E-04 18568   0.113E-01    0.186E-01
DAV:  11    -0.135761249597E+04   -0.18422E-02   -0.13860E-03 17664   0.119E-01    0.162E-01
DAV:  12    -0.135761420492E+04   -0.17089E-02   -0.17746E-03 17352   0.121E-01    0.121E-01
DAV:  13    -0.135761616651E+04   -0.19616E-02   -0.43728E-03 16856   0.188E-01    0.781E-02
DAV:  14    -0.135761677870E+04   -0.61219E-03   -0.25807E-03 17800   0.125E-01    0.781E-02
DAV:  15    -0.135761698709E+04   -0.20840E-03   -0.33801E-04 15328   0.610E-02    0.525E-02
DAV:  16    -0.135761720834E+04   -0.22125E-03   -0.14124E-04 13920   0.394E-02    0.330E-02
DAV:  17    -0.135761735758E+04   -0.14924E-03   -0.85871E-05 12536   0.306E-02    0.265E-02
DAV:  18    -0.135761743489E+04   -0.77313E-04   -0.82620E-05 12528   0.297E-02    0.202E-02
DAV:  19    -0.135761749217E+04   -0.57280E-04   -0.68532E-05 11840   0.265E-02    0.169E-02
DAV:  20    -0.135761754761E+04   -0.55439E-04   -0.53579E-05 10656   0.259E-02    0.122E-02
DAV:  21    -0.135761757988E+04   -0.32267E-04   -0.69518E-05 12512   0.241E-02    0.822E-03
DAV:  22    -0.135761759767E+04   -0.17790E-04   -0.18942E-05  8520   0.190E-02
   1 F= -.13576176E+04 E0= -.13576176E+04  d E =-.617198E-07  mag=    -0.0000

  FREE ENERGIE OF THE ION-ELECTRON SYSTEM (eV)
  ---------------------------------------------------
  free  energy   TOTEN  =     -1357.61759767 eV

  energy  without entropy=    -1357.61759760  energy(sigma->0) =    -1357.61759764

 POSITION                                       TOTAL-FORCE (eV/Angst)
 -----------------------------------------------------------------------------------
      0.79789      6.53037      7.51068        -0.000000      0.180544      0.254468
      0.79789     13.26305      7.44727         0.000000      0.489820     -0.130109
      0.79789     11.08353      8.41760         0.000000     -0.369268      0.163886
      2.39368      8.90866      8.38936        -0.000000      0.146502      0.066040
      0.79789      3.45901      8.63448        -0.000000     -0.011945      0.102719
      2.39368     13.20804      9.82465         0.000000     -0.305548     -0.714021
      0.79789      7.55706      9.83700        -0.000000      0.281728     -0.033247
      2.39368      5.40253      9.79015         0.000000      0.604347     -0.243986
      2.39368      3.01522     10.82934         0.000000     -0.342874      0.329531
      2.39368      9.45077     10.80344         0.000000      0.130253     -0.125356
      0.79789      1.14578     11.04090         0.000000     -0.096027      0.146353
      0.79789     11.30007     11.05975         0.000000     -0.247289     -0.147201
      0.79789     13.64589     12.05293         0.000000      0.137585     -0.043579
      2.39368     15.78039     12.07479        -0.000000     -0.181957     -0.165611
      0.79789      4.81216     12.16014         0.000000      0.109751      1.312787
      2.39368     11.69904     13.37599        -0.000000      0.047057     -0.573344
      0.79789      0.73080     13.46133        -0.000000      0.025574     -0.088129
      2.39368      2.86530     13.48319         0.000000     -0.243134      0.098320
      2.39368      5.23400     14.43952        -0.000000      0.319603      0.217607
      2.39368     15.35049     14.47655         0.000000     -0.015088     -0.102129
      0.79789      7.09489     14.66914         0.000000     -0.015088      0.102129
      0.79789     13.48960     14.70617        -0.000000      0.319603     -0.217607
      0.79789     11.12090     15.66250         0.000000     -0.243134     -0.098320
      2.39368      8.98640     15.68436        -0.000000      0.025574      0.088129
      0.79789      3.44344     15.76971        -0.000000      0.047057      0.573344
      2.39368     13.06775     16.98556         0.000000      0.109751     -1.312787
      0.79789      7.52480     17.07090         0.000000     -0.181957      0.165611
      2.39368      5.39029     17.09276         0.000000      0.137585      0.043579
      2.39368      3.04447     18.08594        -0.000000     -0.247289      0.147201
      2.39368      9.40138     18.10479         0.000000     -0.096027     -0.146353
      0.79789      1.19517     18.34225         0.000000      0.130253      0.125356
      0.79789     11.27082     18.31635         0.000000     -0.342874     -0.329531
      0.79789     13.65813     19.35554         0.000000      0.604347      0.243986
      2.39368     15.81265     19.30869        -0.000000      0.281728      0.033247
      0.79789      4.95244     19.32104        -0.000000     -0.305548      0.714021
      2.39368     11.71461     20.51121         0.000000     -0.011945     -0.102719
      0.79789      0.65306     20.75633         0.000000      0.146502     -0.066040
      2.39368      2.82793     20.72809         0.000000     -0.369268     -0.163886
      2.39368      5.00745     21.69842         0.000000      0.489820      0.130109
      2.39368     14.78596     21.63501         0.000000      0.180544     -0.254468
      2.39368     12.38660      8.10942         0.000000     -0.097040      0.294988
      0.79789      4.17789     10.33937        -0.000000     -0.612701     -1.204044
      2.39368     12.40907     11.58174         0.000000      0.127783      0.863323
      0.79789      4.10211     13.95543        -0.000000      0.281966     -0.851662
      2.39368     12.35771     15.19026         0.000000      0.281966      0.851662
      0.79789      4.15347     17.56396        -0.000000      0.127783     -0.863323
      2.39368     12.43349     18.80632         0.000000     -0.612701      1.204044
      0.79789      4.13100     21.03628        -0.000000     -0.097040     -0.294988
      2.39368      6.95227      8.54558        -0.000000     -0.699670      0.299070
      0.79789      9.63685      9.73133         0.000000     -0.341453      0.031656
      2.39368      1.37571     12.15755         0.000000      0.508840     -0.673561
      0.79789     15.13548     13.37858        -0.000000     -0.059922      0.182692
      2.39368      6.87989     15.76712         0.000000     -0.059922     -0.182692
      0.79789      9.63131     16.98815        -0.000000      0.508840      0.673561
      2.39368      1.38125     19.41437         0.000000     -0.341453     -0.031656
      0.79789     15.20787     20.60012         0.000000     -0.699670     -0.299070
      2.39368      1.73718      8.38975         0.000000      0.153934      0.004176
      0.79789     15.23874      9.69968        -0.000000      0.300199     -0.090465
      2.39368      6.83691     12.15365        -0.000000     -0.081660      0.064748
      0.79789      9.67429     13.38248        -0.000000     -0.139912      0.028217
      2.39368      1.41869     15.76322         0.000000     -0.139912     -0.028217
      0.79789     15.09251     16.99205        -0.000000     -0.081660     -0.064748
      2.39368      6.98314     19.44601        -0.000000      0.300199      0.090465
      0.79789      9.99278     20.75594        -0.000000      0.153934     -0.004176
 -----------------------------------------------------------------------------------
    total drift:                                0.000000     -0.002346     -0.000005
```

The slab's point 2:

```
       N       E                     dE             d eps       ncg     rms          rms(c)
DAV:   1    -0.134499038120E+04   -0.13450E+04   -0.16256E+03 14472   0.124E+02    0.103E+01
DAV:   2    -0.135710588008E+04   -0.12115E+02   -0.11241E+02 20112   0.362E+01    0.649E+00
DAV:   3    -0.135767051176E+04   -0.56463E+00   -0.46970E+00 21400   0.655E+00    0.403E+00
DAV:   4    -0.135771141347E+04   -0.40902E-01   -0.28301E-01 19824   0.176E+00    0.345E+00
DAV:   5    -0.135773015896E+04   -0.18745E-01   -0.14164E-01 18400   0.140E+00    0.165E+00
DAV:   6    -0.135774710127E+04   -0.16942E-01   -0.85683E-02 18392   0.839E-01    0.728E-01
DAV:   7    -0.135775435495E+04   -0.72537E-02   -0.23847E-02 21544   0.540E-01    0.444E-01
DAV:   8    -0.135775586099E+04   -0.15060E-02   -0.41840E-03 18752   0.275E-01    0.319E-01
DAV:   9    -0.135775749995E+04   -0.16390E-02   -0.24592E-03 18944   0.174E-01    0.200E-01
DAV:  10    -0.135775871256E+04   -0.12126E-02   -0.12963E-03 18472   0.129E-01    0.168E-01
DAV:  11    -0.135775987946E+04   -0.11669E-02   -0.62688E-04 16528   0.807E-02    0.151E-01
DAV:  12    -0.135776267584E+04   -0.27964E-02   -0.28509E-03 17560   0.171E-01    0.121E-01
DAV:  13    -0.135776454100E+04   -0.18652E-02   -0.34210E-03 18184   0.160E-01    0.929E-02
DAV:  14    -0.135776572679E+04   -0.11858E-02   -0.18781E-03 17464   0.114E-01    0.710E-02
DAV:  15    -0.135776632312E+04   -0.59634E-03   -0.80471E-04 16768   0.736E-02    0.537E-02
DAV:  16    -0.135776676938E+04   -0.44626E-03   -0.40677E-04 15576   0.579E-02    0.283E-02
DAV:  17    -0.135776686211E+04   -0.92733E-04   -0.19961E-04 14552   0.374E-02    0.174E-02
DAV:  18    -0.135776699024E+04   -0.12813E-03   -0.62400E-05 11240   0.275E-02    0.108E-02
DAV:  19    -0.135776710494E+04   -0.11470E-03   -0.26031E-05  9368   0.223E-02    0.699E-03
DAV:  20    -0.135776720044E+04   -0.95501E-04   -0.17401E-05  8728   0.189E-02    0.464E-03
DAV:  21    -0.135776726883E+04   -0.68386E-04   -0.16091E-05  9064   0.177E-02    0.374E-03
DAV:  22    -0.135776730574E+04   -0.36915E-04   -0.12006E-05  8712   0.158E-02    0.241E-03
DAV:  23    -0.135776733608E+04   -0.30334E-04   -0.13712E-05  8632   0.150E-02    0.167E-03
DAV:  24    -0.135776734283E+04   -0.67534E-05   -0.99724E-06  8544   0.145E-02
   1 F= -.13577673E+04 E0= -.13577673E+04  d E =-.202159E-19  mag=    -0.0000

  FREE ENERGIE OF THE ION-ELECTRON SYSTEM (eV)
  ---------------------------------------------------
  free  energy   TOTEN  =     -1357.76734283 eV

  energy  without entropy=    -1357.76734283  energy(sigma->0) =    -1357.76734283
```

The slab's point 3:

```
       N       E                     dE             d eps       ncg     rms          rms(c)
DAV:   1    -0.135444963629E+04   -0.13544E+04   -0.52978E+02 13312   0.638E+01    0.467E+00
DAV:   2    -0.135764175749E+04   -0.31921E+01   -0.28080E+01 19768   0.187E+01    0.233E+00
DAV:   3    -0.135777914532E+04   -0.13739E+00   -0.11451E+00 21624   0.333E+00    0.188E+00
DAV:   4    -0.135778282427E+04   -0.36789E-02   -0.84700E-02 21280   0.111E+00    0.127E+00
DAV:   5    -0.135778241446E+04    0.40981E-03   -0.32030E-02 19816   0.702E-01    0.710E-01
DAV:   6    -0.135778441873E+04   -0.20043E-02   -0.16409E-02 19512   0.529E-01    0.293E-01
DAV:   7    -0.135778504599E+04   -0.62726E-03   -0.52493E-03 19104   0.296E-01    0.148E-01
DAV:   8    -0.135778493383E+04    0.11216E-03   -0.83730E-04 18584   0.114E-01    0.121E-01
DAV:   9    -0.135778493615E+04   -0.23167E-05   -0.13102E-04 14536   0.504E-02
   1 F= -.13577849E+04 E0= -.13577849E+04  d E =-.888830E-19  mag=     0.0000

  FREE ENERGIE OF THE ION-ELECTRON SYSTEM (eV)
  ---------------------------------------------------
  free  energy   TOTEN  =     -1357.78493615 eV

  energy  without entropy=    -1357.78493615  energy(sigma->0) =    -1357.78493615
```

The slab's point 4, which is its lowest:

```
       N       E                     dE             d eps       ncg     rms          rms(c)
DAV:   1    -0.135698986832E+04   -0.13570E+04   -0.13318E+02 13344   0.306E+01    0.253E+00
DAV:   2    -0.135776766392E+04   -0.77780E+00   -0.67857E+00 19032   0.905E+00    0.126E+00
DAV:   3    -0.135780369824E+04   -0.36034E-01   -0.31826E-01 21744   0.168E+00    0.987E-01
DAV:   4    -0.135780419834E+04   -0.50010E-03   -0.17024E-02 20056   0.488E-01    0.700E-01
DAV:   5    -0.135780381628E+04    0.38206E-03   -0.10294E-02 19168   0.423E-01    0.331E-01
DAV:   6    -0.135780504445E+04   -0.12282E-02   -0.71809E-03 19752   0.298E-01    0.155E-01
DAV:   7    -0.135780532127E+04   -0.27682E-03   -0.15625E-03 17744   0.164E-01    0.103E-01
DAV:   8    -0.135780535672E+04   -0.35453E-04   -0.20413E-04 15320   0.525E-02    0.719E-02
DAV:   9    -0.135780537513E+04   -0.18416E-04   -0.19765E-04 16288   0.516E-02    0.313E-02
DAV:  10    -0.135780537640E+04   -0.12693E-05   -0.51474E-05 10488   0.303E-02
   1 F= -.13578054E+04 E0= -.13578054E+04  d E =-.150845E-11  mag=     0.0000

  FREE ENERGIE OF THE ION-ELECTRON SYSTEM (eV)
  ---------------------------------------------------
  free  energy   TOTEN  =     -1357.80537640 eV

  energy  without entropy=    -1357.80537640  energy(sigma->0) =    -1357.80537640

 POSITION                                       TOTAL-FORCE (eV/Angst)
 -----------------------------------------------------------------------------------
      0.79789      6.49292      7.58007        -0.000000      0.028882      0.031680
      0.79789     13.27623      7.47934        -0.000000      0.149522     -0.066217
      0.79789     11.03962      8.41600        -0.000000     -0.222195      0.079839
      2.39368      8.86863      8.42679         0.000000     -0.064011      0.040084
      0.79789      3.38698      8.60836         0.000000      0.208072      0.096459
      2.39368     13.16889      9.79634        -0.000000     -0.014145      0.222799
      0.79789      7.54183      9.89128        -0.000000     -0.083605     -0.037014
      2.39368      5.35645      9.79177        -0.000000     -0.000200      0.017135
      2.39368      2.97318     10.83020        -0.000000     -0.183083      0.053119
      2.39368      9.45261     10.82397         0.000000      0.065121     -0.063128
      0.79789      1.11088     11.04338        -0.000000      0.122774      0.100959
      0.79789     11.30323     11.06917        -0.000000     -0.190505     -0.033553
      0.79789     13.64589     12.05293        -0.000000      0.235016      0.042846
      2.39368     15.78039     12.07479         0.000000     -0.257672     -0.088585
      0.79789      4.81216     12.16014        -0.000000     -0.176821      0.586207
      2.39368     11.69904     13.37599        -0.000000     -0.016693     -0.272276
      0.79789      0.73080     13.46133        -0.000000      0.087482     -0.066383
      2.39368      2.86530     13.48319        -0.000000     -0.187820      0.096426
      2.39368      5.23400     14.43952         0.000000      0.262067      0.213818
      2.39368     15.35049     14.47655         0.000000     -0.020788     -0.079392
      0.79789      7.09489     14.66914        -0.000000     -0.020788      0.079392
      0.79789     13.48960     14.70617         0.000000      0.262067     -0.213818
      0.79789     11.12090     15.66250         0.000000     -0.187820     -0.096426
      2.39368      8.98640     15.68436        -0.000000      0.087482      0.066383
      0.79789      3.44344     15.76971        -0.000000     -0.016693      0.272276
      2.39368     13.06775     16.98556         0.000000     -0.176821     -0.586207
      0.79789      7.52480     17.07090         0.000000     -0.257672      0.088585
      2.39368      5.39029     17.09276        -0.000000      0.235016     -0.042846
      2.39368      3.04763     18.07652        -0.000000     -0.190505      0.033553
      2.39368      9.36648     18.10231        -0.000000      0.122774     -0.100959
      0.79789      1.19701     18.32173         0.000000      0.065121      0.063128
      0.79789     11.22878     18.31549         0.000000     -0.183083     -0.053119
      0.79789     13.61205     19.35392         0.000000     -0.000200     -0.017135
      2.39368     15.79743     19.25442        -0.000000     -0.083605      0.037014
      0.79789      4.91329     19.34936         0.000000     -0.014145     -0.222799
      2.39368     11.64258     20.53734         0.000000      0.208072     -0.096459
      0.79789      0.61303     20.71891         0.000000     -0.064011     -0.040084
      2.39368      2.78402     20.72970         0.000000     -0.222195     -0.079839
      2.39368      5.02063     21.66636        -0.000000      0.149522      0.066217
      2.39368     14.74852     21.56563        -0.000000      0.028882     -0.031680
      2.39368     12.34827      8.13286         0.000000     -0.086364     -0.111992
      0.79789      4.10431     10.30708        -0.000000      0.163016      0.024974
      2.39368     12.41085     11.61582        -0.000000      0.074870     -0.251609
      0.79789      4.10211     13.95543         0.000000      0.291027     -1.047716
      2.39368     12.35771     15.19026        -0.000000      0.291027      1.047716
      0.79789      4.15525     17.52987         0.000000      0.074870      0.251609
      2.39368     12.35991     18.83861         0.000000      0.163016     -0.024974
      0.79789      4.09267     21.01284         0.000000     -0.086364      0.111992
      2.39368      6.89566      8.60642         0.000000      0.291784     -0.162262
      0.79789      9.60736      9.74532         0.000000      0.075262      0.005708
      2.39368      1.37571     12.15755         0.000000     -0.080477     -0.543967
      0.79789     15.13548     13.37858        -0.000000      0.034017      0.066391
      2.39368      6.87989     15.76712        -0.000000      0.034017     -0.066391
      0.79789      9.63131     16.98815        -0.000000     -0.080477      0.543967
      2.39368      1.35176     19.40038         0.000000      0.075262     -0.005708
      0.79789     15.15126     20.53928        -0.000000      0.291784      0.162262
      2.39368      1.70851      8.32245        -0.000000     -0.163914     -0.023493
      0.79789     15.24844      9.65777         0.000000      0.031777     -0.063119
      2.39368      6.83691     12.15365         0.000000     -0.153427      0.196120
      0.79789      9.67429     13.38248        -0.000000     -0.218970      0.008107
      2.39368      1.41869     15.76322         0.000000     -0.218970     -0.008107
      0.79789     15.09251     16.99205         0.000000     -0.153427     -0.196120
      2.39368      6.99284     19.48793        -0.000000      0.031777      0.063119
      0.79789      9.96411     20.82325        -0.000000     -0.163914      0.023493
 -----------------------------------------------------------------------------------
    total drift:                                0.000000      0.026616      0.000121

 magnetization (x)

# of ion       s       p       d       f       tot
--------------------------------------------------
    1        0.000   0.000   0.000   0.000   0.000
    2       -0.004  -0.148  -0.002   0.000  -0.154
    3       -0.004  -0.044  -0.002   0.000  -0.050
    4        0.000   0.002  -0.000   0.000   0.003
    5        0.006   0.241   0.003   0.000   0.250
    6       -0.001  -0.088  -0.000   0.000  -0.090
    7       -0.000  -0.003  -0.000   0.000  -0.003
    8        0.000   0.007   0.001   0.000   0.008
    9       -0.000   0.005   0.001   0.000   0.006
   10       -0.000  -0.005  -0.000   0.000  -0.005
   11       -0.000  -0.004  -0.000   0.000  -0.004
   12        0.001   0.051   0.001   0.000   0.053
   13        0.001   0.027   0.001   0.000   0.029
   14       -0.000   0.000  -0.000   0.000  -0.000
   15       -0.002  -0.069   0.000   0.000  -0.070
   16        0.002   0.062   0.000   0.000   0.064
   17        0.000   0.001   0.000   0.000   0.001
   18       -0.001  -0.022  -0.001   0.000  -0.024
   19       -0.001  -0.034  -0.001   0.000  -0.035
   20        0.000   0.005   0.000   0.000   0.005
   21        0.000   0.005   0.000   0.000   0.005
   22       -0.001  -0.034  -0.001   0.000  -0.035
   23       -0.001  -0.022  -0.001   0.000  -0.024
   24        0.000   0.001   0.000   0.000   0.001
   25        0.002   0.062   0.000   0.000   0.064
   26       -0.002  -0.069   0.000   0.000  -0.070
   27       -0.000   0.000  -0.000   0.000  -0.000
   28        0.001   0.027   0.001   0.000   0.029
   29        0.001   0.051   0.001   0.000   0.053
   30       -0.000  -0.004  -0.000   0.000  -0.004
   31       -0.000  -0.005  -0.000   0.000  -0.005
   32       -0.000   0.005   0.001   0.000   0.006
   33        0.000   0.007   0.001   0.000   0.008
   34       -0.000  -0.003  -0.000   0.000  -0.003
   35       -0.001  -0.088  -0.000   0.000  -0.090
   36        0.006   0.241   0.003   0.000   0.250
   37        0.000   0.002  -0.000   0.000   0.003
   38       -0.004  -0.044  -0.002   0.000  -0.050
   39       -0.004  -0.148  -0.002   0.000  -0.154
   40        0.000   0.000   0.000   0.000   0.000
   41       -0.007  -0.003  -1.414  -0.002  -1.426
   42        0.006   0.000   1.366   0.000   1.373
   43        0.006   0.000   1.394  -0.000   1.400
   44       -0.006  -0.000  -1.369   0.001  -1.374
   45       -0.006  -0.000  -1.369   0.001  -1.374
   46        0.006   0.000   1.394  -0.000   1.400
   47        0.006   0.000   1.366   0.000   1.373
   48       -0.007  -0.003  -1.414  -0.002  -1.426
   49        0.000   0.000   0.001   0.000   0.002
   50       -0.001  -0.000  -0.006  -0.000  -0.008
   51       -0.000  -0.000  -0.003  -0.000  -0.004
   52        0.001   0.000   0.004   0.000   0.005
   53        0.001   0.000   0.004   0.000   0.005
   54       -0.000  -0.000  -0.003  -0.000  -0.004
   55       -0.001  -0.000  -0.006  -0.000  -0.008
   56        0.000   0.000   0.001   0.000   0.002
   57       -0.002   0.023   0.002   0.001   0.025
   58        0.002  -0.000  -0.000  -0.000   0.002
   59       -0.003  -0.004  -0.000  -0.000  -0.007
   60        0.003   0.002   0.000   0.000   0.005
   61        0.003   0.002   0.000   0.000   0.005
   62       -0.003  -0.004  -0.000  -0.000  -0.007
   63        0.002  -0.000  -0.000  -0.000   0.002
   64       -0.002   0.023   0.002   0.001   0.025
--------------------------------------------------
tot         -0.010   0.006  -0.049   0.001  -0.051
```

For each point the relaxation's driver returned the following. Its force is the largest on a free atom, after the crystal's are taken off.

| Point | Energy (eV) | Work added back (eV) | Largest force (eV/Å) | Surface energy (J/m²) | Expected further fall (J/m²) | Electronic cycles |
| --- | --- | --- | --- | --- | --- | --- |
| 1 | −1357.6176 | −0.0742 | 1.416 | 0.9655 | 0.0430 | 22 |
| 2 | −1357.7673 | −0.0974 | 0.391 | 0.9392 | 0.0115 | 24 |
| 3 | −1357.7849 | −0.1016 | 0.292 | 0.9359 | 0.0049 | 9 |
| 4 | −1357.8054 | −0.0963 | 0.211 | 0.9336 | 0.0025 | 10 |

At the lowest point, γ = (E_slab + W − N e_crystal)/2A = (−1357.8054 + (−0.0963) − 64 × (−21.31317))/(2 × 52.70) = 0.05827 eV/Å², or 0.934 J/m². PET-OMat gave 0.771. The largest force on a held atom is 1.09 eV/Å. The relaxation ends here, since a further step is expected to gain under 0.004 J/m².

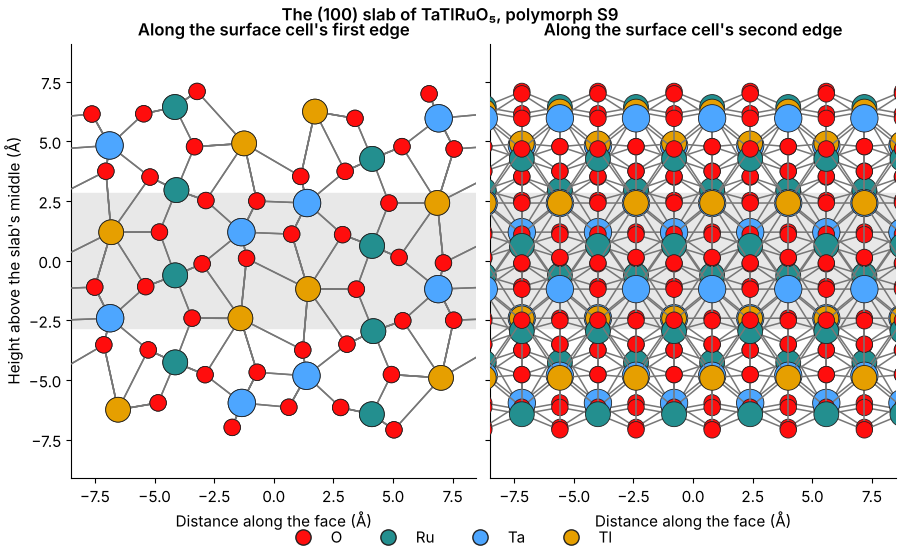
The (100) slab at its lowest point in DFT, seen edge on from two directions, with vacuum above and below. The grey band spans the atoms that were held where the crystal has them.

To test the thickness, the same cut is relaxed in PET-OMat with more repeats and a deeper skin of free atoms, in the cut's own symmetry. It returned:

| Atoms | Thickness (Å) | Energy (eV) | Crystal's energy per atom (eV) | γ (J/m²) |
| --- | --- | --- | --- | --- |
| 64 | 14.25 | −501.9449 | −7.922099 | 0.7706 |
| 96 | 21.46 | −755.4978 | −7.922099 | 0.7637 |
| 128 | 28.68 | −1009.0335 | −7.922099 | 0.7594 |

Once relaxed it has O outermost. The atom that moved most is O 1, by 0.62 Å. The atoms are numbered in the order of VASP's output. In the table x and y lie in the face and z is the height above the slab's middle, all in Å. The move is from the atom's place in the crystal, and a positive outward move is away from the middle. Neighbours are counted out to the bonds' cutoffs.

| Atom | x | y | z | Move | Outward | Neighbours in the crystal, as cut and relaxed |
| --- | --- | --- | --- | --- | --- | --- |
| O 1 | 0.798 | 6.493 | −6.993 | 0.616 | −0.130 | 5, 2, 2 |
| O 2 | 0.798 | 13.276 | −7.094 | 0.214 | +0.008 | 4, 3, 3 |
| O 3 | 0.798 | 11.040 | −6.157 | 0.086 | +0.027 | 4, 3, 3 |
| O 4 | 2.394 | 8.869 | −6.146 | 0.124 | +0.038 | 5, 3, 3 |
| O 5 | 0.798 | 3.387 | −5.964 | 0.081 | −0.058 | 4, 3, 3 |
| O 6 | 2.394 | 13.169 | −4.777 | 0.105 | −0.030 | 4, 4, 4 |
| O 7 | 0.798 | 7.542 | −4.682 | 0.043 | −0.040 | 5, 5, 5 |
| O 8 | 2.394 | 5.356 | −4.781 | 0.089 | +0.082 | 4, 4, 4 |
| O 9 | 2.394 | 2.973 | −3.743 | 0.048 | 0.000 | 4, 4, 4 |
| O 10 | 2.394 | 9.453 | −3.749 | 0.056 | +0.043 | 5, 5, 5 |
| O 11 | 0.798 | 1.111 | −3.529 | 0.052 | +0.016 | 5, 5, 5 |
| O 12 | 0.798 | 11.303 | −3.504 | 0.038 | +0.027 | 4, 4, 4 |
| O 13 | 0.798 | 13.646 | −2.520 | held |  | 4, 4, 4 |
| O 14 | 2.394 | 15.780 | −2.498 | held |  | 5, 5, 5 |
| O 15 | 0.798 | 4.812 | −2.413 | held |  | 4, 4, 4 |
| O 16 | 2.394 | 11.699 | −1.197 | held |  | 4, 4, 4 |
| O 17 | 0.798 | 0.731 | −1.112 | held |  | 5, 5, 5 |
| O 18 | 2.394 | 2.865 | −1.090 | held |  | 4, 4, 4 |
| O 19 | 2.394 | 5.234 | −0.133 | held |  | 4, 4, 4 |
| O 20 | 2.394 | 15.350 | −0.096 | held |  | 5, 5, 5 |
| O 21 | 0.798 | 7.095 | 0.096 | held |  | 5, 5, 5 |
| O 22 | 0.798 | 13.490 | 0.133 | held |  | 4, 4, 4 |
| O 23 | 0.798 | 11.121 | 1.090 | held |  | 4, 4, 4 |
| O 24 | 2.394 | 8.986 | 1.112 | held |  | 5, 5, 5 |
| O 25 | 0.798 | 3.443 | 1.197 | held |  | 4, 4, 4 |
| O 26 | 2.394 | 13.068 | 2.413 | held |  | 4, 4, 4 |
| O 27 | 0.798 | 7.525 | 2.498 | held |  | 5, 5, 5 |
| O 28 | 2.394 | 5.390 | 2.520 | held |  | 4, 4, 4 |
| O 29 | 2.394 | 3.048 | 3.504 | 0.038 | +0.027 | 4, 4, 4 |
| O 30 | 2.394 | 9.366 | 3.529 | 0.052 | +0.016 | 5, 5, 5 |
| O 31 | 0.798 | 1.197 | 3.749 | 0.056 | +0.043 | 5, 5, 5 |
| O 32 | 0.798 | 11.229 | 3.743 | 0.048 | 0.000 | 4, 4, 4 |
| O 33 | 0.798 | 13.612 | 4.781 | 0.089 | +0.082 | 4, 4, 4 |
| O 34 | 2.394 | 15.797 | 4.682 | 0.043 | −0.040 | 5, 5, 5 |
| O 35 | 0.798 | 4.913 | 4.777 | 0.105 | −0.030 | 4, 4, 4 |
| O 36 | 2.394 | 11.643 | 5.964 | 0.081 | −0.058 | 4, 3, 3 |
| O 37 | 0.798 | 0.613 | 6.146 | 0.124 | +0.038 | 5, 3, 3 |
| O 38 | 2.394 | 2.784 | 6.157 | 0.086 | +0.027 | 4, 3, 3 |
| O 39 | 2.394 | 5.021 | 7.094 | 0.214 | +0.008 | 4, 3, 3 |
| O 40 | 2.394 | 14.749 | 6.993 | 0.616 | −0.130 | 5, 2, 2 |
| Ru 41 | 2.394 | 12.348 | −6.440 | 0.162 | −0.162 | 6, 5, 5 |
| Ru 42 | 0.798 | 4.104 | −4.266 | 0.063 | +0.039 | 6, 6, 6 |
| Ru 43 | 2.394 | 12.411 | −2.957 | 0.035 | −0.035 | 6, 6, 6 |
| Ru 44 | 0.798 | 4.102 | −0.617 | held |  | 6, 6, 6 |
| Ru 45 | 2.394 | 12.358 | 0.617 | held |  | 6, 6, 6 |
| Ru 46 | 0.798 | 4.155 | 2.957 | 0.035 | −0.035 | 6, 6, 6 |
| Ru 47 | 2.394 | 12.360 | 4.266 | 0.063 | +0.039 | 6, 6, 6 |
| Ru 48 | 0.798 | 4.093 | 6.440 | 0.162 | −0.162 | 6, 5, 5 |
| Ta 49 | 2.394 | 6.896 | −5.966 | 0.061 | −0.058 | 7, 6, 6 |
| Ta 50 | 0.798 | 9.607 | −4.828 | 0.034 | +0.024 | 7, 7, 7 |
| Ta 51 | 2.394 | 1.376 | −2.415 | held |  | 7, 7, 7 |
| Ta 52 | 0.798 | 15.135 | −1.194 | held |  | 7, 7, 7 |
| Ta 53 | 2.394 | 6.880 | 1.194 | held |  | 7, 7, 7 |
| Ta 54 | 0.798 | 9.631 | 2.415 | held |  | 7, 7, 7 |
| Ta 55 | 2.394 | 1.352 | 4.828 | 0.034 | +0.024 | 7, 7, 7 |
| Ta 56 | 0.798 | 15.151 | 5.966 | 0.061 | −0.058 | 7, 6, 6 |
| Tl 57 | 2.394 | 1.709 | −6.250 | 0.365 | +0.222 | 9, 5, 5 |
| Tl 58 | 0.798 | 15.248 | −4.915 | 0.194 | +0.115 | 9, 7, 7 |
| Tl 59 | 2.394 | 6.837 | −2.419 | held |  | 9, 9, 9 |
| Tl 60 | 0.798 | 9.674 | −1.190 | held |  | 9, 9, 9 |
| Tl 61 | 2.394 | 1.419 | 1.190 | held |  | 9, 9, 9 |
| Tl 62 | 0.798 | 15.093 | 2.419 | held |  | 9, 9, 9 |
| Tl 63 | 2.394 | 6.993 | 4.915 | 0.194 | +0.115 | 9, 7, 7 |
| Tl 64 | 0.798 | 9.964 | 6.250 | 0.365 | +0.222 | 9, 5, 5 |

These are the cut slab's bonds that have an atom within 2 Å of the outermost ones, with the same pairs of atoms after relaxing.

| Bond | Count | Mean and range as cut (Å) | Relaxed (Å) |
| --- | --- | --- | --- |
| Ta–O | 18 | 2.070 (1.95 to 2.16) | 2.050 (1.94 to 2.20) |
| Tl–O | 12 | 2.787 (2.58 to 2.99) | 2.806 (2.33 to 3.21) |
| Ru–O | 12 | 2.007 (1.93 to 2.07) | 1.964 (1.84 to 2.08) |

No surface stress is taken from this slab, since a held atom is under more than 0.5 eV/Å or has lost a neighbour.

By Tersoff and Hamann's rule, an STM's current follows the density of the states between the Fermi level and the bias, at the tip. The tip is set to follow the density that those states have on average 2.5 Å above the outermost atom, or 8 times their largest near 5 Å if that is more. From VASP's partial densities the program returned:

| States | Window on the slab's zero (eV) | Levels in it | Density followed (e/Å³) | Lowest and highest tip (Å) | Corrugation (Å) |
| --- | --- | --- | --- | --- | --- |
| filled | −0.20 to 0.31 | 49 | 2.26e−05 | 0.26 and 2.79 | at least 2.53 |
| empty | 0.87 to 1.38 | 24 | 1.14e−05 | −0.73 and 2.99 | at least 3.72 |

The tip is kept between −2.0 and 5 Å. An image that rests on few levels depends on the k-mesh. A crystal with a gap would have to be doped, or be a thin film on a conductor, to be imaged.

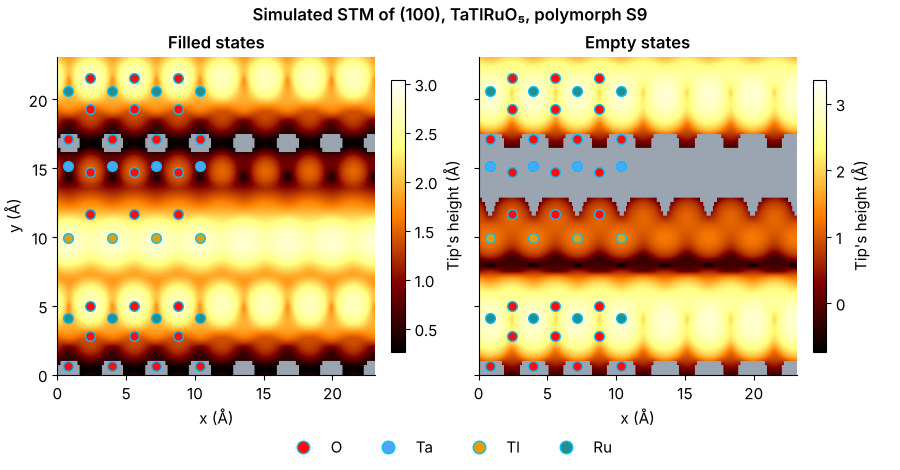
The (100) slab's upper side in a simulated constant-current STM, from its filled and empty states within 0.5 eV of the gap. Heights are from the outermost atom, and the atoms within 1.2 Å of that are marked in the left half. In the grey areas the tip came within 1.5 Å of an atom, or within 0.15 Å of its lowest allowed height, before it reached that current, and gaps of under about 1 Å between such areas are grey too.

#### The (101) face

The slab has 64 atoms in 2 repeats of the crystal, and as cut is 14.9 Å thick between its outermost atoms, with 14.9 Å of vacuum. Its surface cell is 3.192 by 18.020 Å at 90.0°, with an area of 57.51 Å², and its k-mesh is 7×2×1. The cut breaks 2 Ru–O bonds, 10 Tl–O bonds and 2 Ta–O bonds in each surface cell. For speed the projectors are applied in real space, here and in the crystal's run. A symmetry turns one side into the other, so the slab has no dipole. The 26 atoms nearest the middle are held.

The crystal itself is calculated first, in a cell with the same surface vectors and a 7×2×4 mesh, so that errors of the mesh cancel. VASP printed:

```
  FREE ENERGIE OF THE ION-ELECTRON SYSTEM (eV)
  ---------------------------------------------------
  free  energy   TOTEN  =      -682.02344551 eV

  energy  without entropy=     -682.02344551  energy(sigma->0) =     -682.02344551

 POSITION                                       TOTAL-FORCE (eV/Angst)
 -----------------------------------------------------------------------------------
      2.39368     10.84811      0.65897        -0.000000      0.030103      0.037329
      2.39368     18.51912      1.24450         0.000000      0.006963      0.047446
      0.79789     14.00120      2.15225        -0.000000     -0.214440      0.016534
      0.79789     16.55463      2.07957        -0.000000      0.126311     -0.014249
      2.39368     15.10891      0.21616         0.000000     -0.097703      0.084735
      0.79789      2.39335      1.92938        -0.000000     -0.006963     -0.047446
      2.39368     19.08739      3.61733        -0.000000     -0.123515     -0.052775
      0.79789     15.68714      6.39837        -0.000000     -0.096229      0.083052
      0.79789     17.47434      4.57321         0.000000      0.157748     -0.146197
      2.39368     15.30086      4.07174        -0.000000      0.128548     -0.014188
      0.79789      4.71714      6.17109         0.000000      0.123515      0.052775
      0.79789      8.70831      0.48653         0.000000     -0.045127      0.126510
      2.39368      4.35785      1.09431         0.000000     -0.126311      0.014249
      2.39368      6.91128      1.02163         0.000000      0.214440     -0.016534
      0.79789      8.50367      5.71667         0.000000     -0.128548      0.014188
      2.39368     12.20417      2.68736        -0.000000      0.045127     -0.126510
      0.79789     10.06437      2.51492         0.000000     -0.030103     -0.037329
      2.39368      6.33019      5.21521        -0.000000     -0.157748      0.146197
      2.39368      8.11739      3.39004         0.000000      0.096229     -0.083052
      0.79789      5.80357      2.95772        -0.000000      0.097703     -0.084735
      2.39368     15.23223      2.14236         0.000000      0.038279     -0.061387
      2.39368     16.63117      5.47021        -0.000000     -0.071058     -0.013583
      0.79789      5.68025      1.03153        -0.000000     -0.038279      0.061387
      0.79789      7.17336      4.31821        -0.000000      0.071058      0.013583
      0.79789     11.96131      1.59520         0.000000     -0.065693      0.133889
      0.79789     18.45053      2.69745        -0.000000      0.142897      0.042688
      2.39368      2.46194      0.47643         0.000000     -0.142897     -0.042688
      2.39368      8.95116      1.57868         0.000000      0.065693     -0.133889
      0.79789     19.85874      6.02551         0.000000      0.130221     -0.110548
      0.79789     13.44828      4.88882        -0.000000     -0.169578      0.020532
      2.39368     10.35625      4.89959         0.000000      0.169578     -0.020532
      2.39368      3.94579      3.76291        -0.000000     -0.130221      0.110548
 -----------------------------------------------------------------------------------
    total drift:                                0.002958     -0.000720     -0.000812
```

Its 32 atoms have −682.0234 eV, or −21.31323 eV each, and its largest force is 0.215 eV/Å. Those leftover forces are taken off the slab's, and the work that they do is added back to its energy, so that only the face moves the atoms.

The slab's point 1:

```
       N       E                     dE             d eps       ncg     rms          rms(c)
DAV:   1     0.115675297194E+05    0.11568E+05   -0.30770E+05 12384   0.184E+03
DAV:   2     0.129343587189E+04   -0.10274E+05   -0.95928E+04 15040   0.946E+02
DAV:   3    -0.133809322148E+04   -0.26315E+04   -0.25199E+04 17648   0.495E+02
DAV:   4    -0.168661117225E+04   -0.34852E+03   -0.33442E+03 21200   0.219E+02
DAV:   5    -0.171222997095E+04   -0.25619E+02   -0.23904E+02 22616   0.601E+01
DAV:   6    -0.171473276285E+04   -0.25028E+01   -0.23079E+01 22896   0.143E+01    0.940E+01
DAV:   7    -0.144354824890E+04    0.27118E+03   -0.50494E+01 19064   0.336E+01    0.888E+01
DAV:   8    -0.137831570933E+04    0.65233E+02   -0.84288E+01 20576   0.259E+01    0.774E+01
DAV:   9    -0.135529561605E+04    0.23020E+02   -0.64245E+01 21456   0.246E+01    0.643E+01
DAV:  10    -0.135665172506E+04   -0.13561E+01   -0.70752E+00 20304   0.114E+01    0.522E+01
DAV:  11    -0.135689229438E+04   -0.24057E+00   -0.39923E+01 19864   0.156E+01    0.303E+01
DAV:  12    -0.135791630053E+04   -0.10240E+01   -0.39589E+00 21120   0.699E+00    0.220E+01
DAV:  13    -0.135609676533E+04    0.18195E+01   -0.24829E+00 20672   0.643E+00    0.183E+01
DAV:  14    -0.135618654277E+04   -0.89777E-01   -0.37212E+00 20232   0.727E+00    0.515E+00
DAV:  15    -0.135638095675E+04   -0.19441E+00   -0.67242E-01 19392   0.303E+00    0.342E+00
DAV:  16    -0.135637905729E+04    0.18995E-02   -0.55041E-02 21584   0.102E+00    0.295E+00
DAV:  17    -0.135638793355E+04   -0.88763E-02   -0.15206E-01 20368   0.165E+00    0.217E+00
DAV:  18    -0.135640655240E+04   -0.18619E-01   -0.81620E-02 20920   0.992E-01    0.199E+00
DAV:  19    -0.135640472078E+04    0.18316E-02   -0.10741E-02 19240   0.384E-01    0.189E+00
DAV:  20    -0.135641432379E+04   -0.96030E-02   -0.30567E-03 20136   0.200E-01    0.199E+00
DAV:  21    -0.135643006882E+04   -0.15745E-01   -0.21996E-02 20008   0.807E-01    0.178E+00
DAV:  22    -0.135644180733E+04   -0.11739E-01   -0.19335E-02 20272   0.452E-01    0.156E+00
DAV:  23    -0.135646773512E+04   -0.25928E-01   -0.19885E-02 20160   0.680E-01    0.123E+00
DAV:  24    -0.135648601567E+04   -0.18281E-01   -0.26839E-02 20040   0.621E-01    0.108E+00
DAV:  25    -0.135648943372E+04   -0.34181E-02   -0.12062E-02 19736   0.538E-01    0.872E-01
DAV:  26    -0.135649691362E+04   -0.74799E-02   -0.96299E-03 19952   0.365E-01    0.783E-01
DAV:  27    -0.135650051847E+04   -0.36049E-02   -0.46456E-03 19640   0.270E-01    0.659E-01
DAV:  28    -0.135650360064E+04   -0.30822E-02   -0.45885E-03 20096   0.330E-01    0.485E-01
DAV:  29    -0.135650516653E+04   -0.15659E-02   -0.27752E-03 19400   0.158E-01    0.391E-01
DAV:  30    -0.135650737428E+04   -0.22078E-02   -0.22116E-03 19848   0.158E-01    0.341E-01
DAV:  31    -0.135650847017E+04   -0.10959E-02   -0.12028E-03 19240   0.127E-01    0.256E-01
DAV:  32    -0.135650874609E+04   -0.27592E-03   -0.39932E-04 17328   0.102E-01    0.210E-01
DAV:  33    -0.135650956244E+04   -0.81635E-03   -0.48473E-04 18800   0.967E-02    0.154E-01
DAV:  34    -0.135651066197E+04   -0.10995E-02   -0.61594E-04 18016   0.128E-01    0.110E-01
DAV:  35    -0.135651128810E+04   -0.62613E-03   -0.31685E-04 17384   0.693E-02    0.937E-02
DAV:  36    -0.135651157539E+04   -0.28729E-03   -0.97393E-05 13016   0.493E-02    0.704E-02
DAV:  37    -0.135651213807E+04   -0.56268E-03   -0.10566E-04 13168   0.436E-02    0.485E-02
DAV:  38    -0.135651264463E+04   -0.50656E-03   -0.95263E-05 12656   0.358E-02    0.398E-02
DAV:  39    -0.135651315365E+04   -0.50902E-03   -0.50138E-05 10928   0.378E-02    0.302E-02
DAV:  40    -0.135651364870E+04   -0.49505E-03   -0.77839E-05 12752   0.325E-02    0.273E-02
DAV:  41    -0.135651385638E+04   -0.20767E-03   -0.27203E-05  9064   0.276E-02    0.242E-02
DAV:  42    -0.135651420093E+04   -0.34456E-03   -0.35975E-05 10472   0.273E-02    0.200E-02
DAV:  43    -0.135651433703E+04   -0.13610E-03   -0.24437E-05  8640   0.236E-02    0.190E-02
DAV:  44    -0.135651446296E+04   -0.12593E-03   -0.20797E-05  9016   0.220E-02    0.159E-02
DAV:  45    -0.135651456740E+04   -0.10444E-03   -0.18700E-05  9072   0.206E-02    0.138E-02
DAV:  46    -0.135651460683E+04   -0.39435E-04   -0.12907E-05  8112   0.188E-02    0.114E-02
DAV:  47    -0.135651462107E+04   -0.14234E-04   -0.11936E-05  8000   0.164E-02
   1 F= -.13565146E+04 E0= -.13565122E+04  d E =-.485907E-02  mag=    -0.0030

  FREE ENERGIE OF THE ION-ELECTRON SYSTEM (eV)
  ---------------------------------------------------
  free  energy   TOTEN  =     -1356.51462107 eV

  energy  without entropy=    -1356.50976200  energy(sigma->0) =    -1356.51219153

 POSITION                                       TOTAL-FORCE (eV/Angst)
 -----------------------------------------------------------------------------------
      2.39368     12.29688      7.71328         0.000000     -0.063906     -0.155748
      0.79789     14.57769      8.00706        -0.000000     -0.352272      0.474152
      0.79789      2.34659      9.35207         0.000000      0.028658      0.337627
      0.79789     12.81868      9.83071         0.000000     -0.193820      0.037757
      2.39368     15.14367     10.20664        -0.000000      0.791138      0.933066
      0.79789      8.68685     10.46887        -0.000000      0.092498      0.164306
      2.39368     10.83111     10.63642         0.000000      0.013584      0.062179
      2.39368      6.88562     10.99112        -0.000000      0.494157     -0.002122
      2.39368      4.37690     10.78896        -0.000000     -0.458912      0.068814
      2.39368      0.57175     11.16109         0.000000      0.036631      0.157146
      0.79789      2.41342     11.89569         0.000000     -0.116623      0.114308
      0.79789     16.61141     12.04730        -0.000000      0.283190      0.135089
      0.79789     14.00120     12.14504         0.000000      0.171878      0.328641
      0.79789     10.06437     12.50770         0.000000     -0.153843     -0.068260
      2.39368     12.20417     12.68014        -0.000000      0.027241     -0.189332
      0.79789      5.80357     12.95051         0.000000     -0.475781      0.478296
      2.39368      8.11739     13.38283         0.000000     -0.097815     -0.183245
      2.39368      1.06697     13.61012        -0.000000     -0.180042     -0.530169
      2.39368     15.30086     14.06453        -0.000000      0.394491      0.289723
      0.79789     17.47434     14.56600         0.000000      0.546245     -0.350424
      2.39368      6.33019     15.20799         0.000000     -0.540054      0.347729
      0.79789      8.50367     15.70946         0.000000     -0.394882     -0.279331
      0.79789      4.71714     16.16387        -0.000000      0.185549      0.515058
      0.79789     15.68714     16.39116         0.000000      0.103556      0.185299
      2.39368     18.00096     16.82348        -0.000000      0.466044     -0.445335
      0.79789     11.60036     17.09385         0.000000     -0.033429      0.174681
      2.39368     13.74016     17.26629        -0.000000      0.130950      0.053267
      2.39368      9.80333     17.62895        -0.000000     -0.180725     -0.327865
      2.39368      7.19357     17.72757        -0.000000     -0.273618     -0.136412
      2.39368      3.36982     17.87481        -0.000000      0.113256     -0.120869
      0.79789      5.21125     18.61192         0.000000     -0.038888     -0.158688
      0.79789      1.40330     18.98439        -0.000000      0.421689     -0.095602
      0.79789     16.90967     18.78913         0.000000     -0.483541     -0.035801
      0.79789     12.97104     19.13770        -0.000000     -0.027034     -0.078159
      2.39368     15.11229     19.30698        -0.000000     -0.101908     -0.187775
      0.79789      8.66323     19.56974        -0.000000     -0.823419     -0.994517
      2.39368     10.98597     19.94350        -0.000000      0.181062     -0.075424
      2.39368      3.43187     20.41746         0.000000     -0.019312     -0.327892
      2.39368      9.23334     21.77400         0.000000      0.346588     -0.561853
      0.79789     11.51547     22.05591         0.000000     -0.036141      0.089844
      2.39368     13.73045      8.80716         0.000000     -0.381592     -0.541083
      0.79789      5.72020     11.08474         0.000000     -0.141045     -0.520206
      2.39368     15.23223     12.13515        -0.000000      0.100544     -1.172755
      0.79789      7.17336     14.31100         0.000000      0.967071      0.153806
      2.39368     16.63117     15.46300         0.000000     -0.974474     -0.164053
      0.79789      8.57230     17.63885        -0.000000     -0.113598      1.184707
      2.39368      0.05249     18.69029         0.000000      0.254942      0.528260
      0.79789     10.07580     20.96268         0.000000      0.490093      0.765975
      2.39368      2.44110     10.48642        -0.000000      0.226924     -0.097114
      2.39368      8.95938     11.54045         0.000000      0.007929     -0.453998
      0.79789     11.95082     11.58765        -0.000000     -0.026092     -0.087692
      0.79789      0.43011     12.69024        -0.000000     -0.511750      0.107515
      2.39368      5.35400     17.08376        -0.000000      0.502889     -0.092490
      2.39368     11.85243     18.18639        -0.000000      0.046479      0.093687
      0.79789     14.84156     18.23295         0.000000      0.001140      0.506675
      0.79789      3.33888     19.28366         0.000000     -0.246201      0.118149
      0.79789     10.46621      8.12668        -0.000000      0.098068     -0.055130
      0.79789     16.83671      9.12890        -0.000000      0.001392     -0.010652
      2.39368      3.94579     13.75570        -0.000000      0.062848      0.120537
      0.79789     13.44828     14.88161        -0.000000     -0.185576      0.076074
      2.39368     10.35625     14.89238         0.000000      0.189320     -0.077573
      0.79789      1.83832     16.01829         0.000000     -0.067456     -0.113906
      2.39368      6.97165     20.64607        -0.000000     -0.004360      0.022734
      2.39368     13.33987     21.64690         0.000000     -0.079934      0.066379
 -----------------------------------------------------------------------------------
    total drift:                                0.000000     -0.002117     -0.012230

 magnetization (x)

# of ion       s       p       d       f       tot
--------------------------------------------------
    1       -0.008  -0.365  -0.002   0.000  -0.375
    2       -0.006  -0.212  -0.002   0.000  -0.220
    3        0.000   0.001  -0.000   0.000   0.001
    4       -0.001  -0.022  -0.001   0.000  -0.024
    5        0.002   0.076   0.000   0.000   0.078
    6       -0.000  -0.000   0.000   0.000  -0.000
    7       -0.000  -0.001   0.000   0.000  -0.002
    8       -0.004  -0.095  -0.001   0.000  -0.100
    9       -0.001  -0.025  -0.001   0.000  -0.027
   10       -0.000  -0.001  -0.000   0.000  -0.002
   11        0.000   0.000  -0.000   0.000   0.001
   12       -0.000   0.003   0.001   0.000   0.004
   13        0.001   0.047   0.001   0.000   0.049
   14       -0.000  -0.000  -0.000   0.000  -0.001
   15       -0.000  -0.006  -0.000   0.000  -0.006
   16        0.002  -0.029   0.002   0.000  -0.025
   17        0.000   0.015   0.001   0.000   0.016
   18        0.000   0.003   0.000   0.000   0.004
   19       -0.002  -0.022   0.000   0.000  -0.023
   20       -0.001  -0.041  -0.001   0.000  -0.043
   21        0.001   0.041   0.001   0.000   0.043
   22        0.002   0.021  -0.000   0.000   0.023
   23       -0.000  -0.003  -0.000   0.000  -0.004
   24       -0.000  -0.016  -0.001   0.000  -0.017
   25       -0.002   0.030  -0.002   0.000   0.026
   26        0.000   0.006   0.000   0.000   0.006
   27        0.000   0.000   0.000   0.000   0.001
   28       -0.001  -0.048  -0.001   0.000  -0.050
   29        0.000  -0.003  -0.001   0.000  -0.004
   30       -0.000  -0.000   0.000   0.000  -0.001
   31        0.000   0.001   0.000   0.000   0.002
   32        0.001   0.025   0.001   0.000   0.027
   33        0.004   0.094   0.001   0.000   0.098
   34        0.000   0.001  -0.000   0.000   0.002
   35        0.000   0.000  -0.000   0.000   0.000
   36       -0.002  -0.073  -0.000   0.000  -0.076
   37        0.001   0.022   0.001   0.000   0.024
   38       -0.000  -0.001   0.000   0.000  -0.001
   39        0.006   0.211   0.002   0.000   0.220
   40        0.008   0.363   0.002   0.000   0.374
   41       -0.014  -0.003  -1.682  -0.002  -1.701
   42       -0.001   0.000  -0.900  -0.001  -0.901
   43        0.006   0.000   1.359  -0.000   1.365
   44        0.007   0.002   1.398  -0.000   1.407
   45       -0.007  -0.002  -1.399   0.000  -1.408
   46       -0.006  -0.000  -1.359   0.000  -1.364
   47        0.001  -0.000   0.898   0.001   0.900
   48        0.014   0.003   1.682   0.002   1.702
   49       -0.001  -0.000  -0.010  -0.000  -0.012
   50        0.000  -0.000   0.004  -0.000   0.004
   51       -0.000  -0.000  -0.004  -0.000  -0.004
   52        0.000  -0.000   0.003   0.000   0.004
   53       -0.001   0.000  -0.003  -0.000  -0.004
   54        0.000   0.000   0.004   0.000   0.004
   55       -0.000   0.000  -0.004   0.000  -0.004
   56        0.001   0.000   0.010   0.000   0.012
   57       -0.004  -0.016  -0.002  -0.001  -0.023
   58        0.004   0.001   0.000  -0.000   0.005
   59        0.001   0.003  -0.000  -0.000   0.004
   60       -0.001   0.001   0.000   0.000  -0.000
   61        0.001  -0.001  -0.000  -0.000   0.000
   62       -0.001  -0.003   0.000   0.000  -0.003
   63       -0.004  -0.001  -0.000   0.000  -0.005
   64        0.004   0.016   0.002   0.001   0.023
--------------------------------------------------
tot          0.000  -0.002  -0.001  -0.000  -0.003
```

For each point the relaxation's driver returned the following. Its force is the largest on a free atom, after the crystal's are taken off.

| Point | Energy (eV) | Work added back (eV) | Largest force (eV/Å) | Surface energy (J/m²) | Expected further fall (J/m²) | Electronic cycles |
| --- | --- | --- | --- | --- | --- | --- |
| 1 | −1356.5122 | 0.0607 | 1.294 | 1.0579 | 0.0804 | 47 |

At the lowest point, γ = (E_slab + W − N e_crystal)/2A = (−1356.5122 + (0.0607) − 64 × (−21.31323))/(2 × 57.51) = 0.06603 eV/Å², or 1.058 J/m². PET-OMat gave 0.831. The largest force on a held atom is 1.19 eV/Å. No step was taken in DFT, so this is its energy at PET-OMat's geometry, and a step is expected to gain 0.0804 J/m².

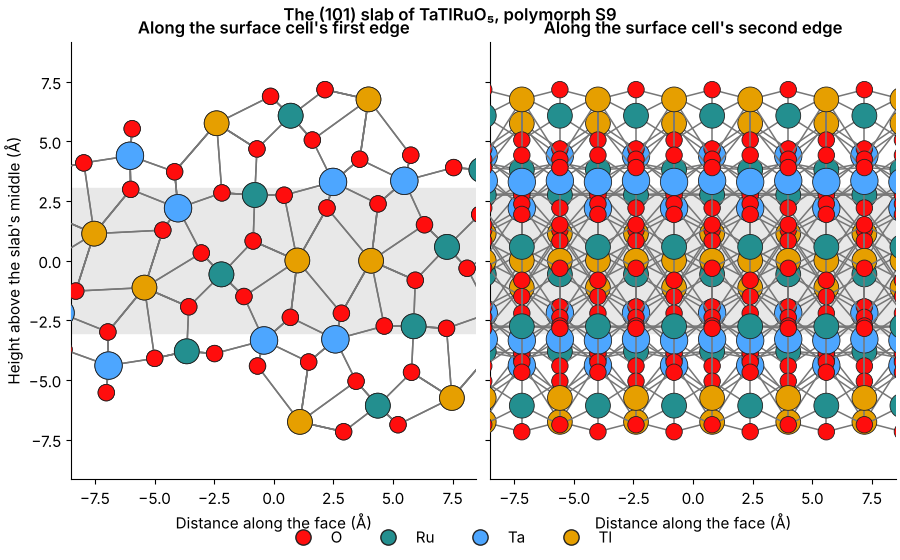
The (101) slab as PET-OMat relaxed it, seen edge on from two directions, with vacuum above and below. The grey band spans the atoms that were held where the crystal has them.

The crystal has a gap of 0.91 eV, but this slab has none. The face's own states close it.

To test the thickness, the same cut is relaxed in PET-OMat with more repeats and a deeper skin of free atoms, in the cut's own symmetry. It returned:

| Atoms | Thickness (Å) | Energy (eV) | Crystal's energy per atom (eV) | γ (J/m²) |
| --- | --- | --- | --- | --- |
| 64 | 14.87 | −501.0426 | −7.922002 | 0.8309 |
| 96 | 21.49 | −754.7820 | −7.922002 | 0.7981 |
| 128 | 28.10 | −1008.3214 | −7.922002 | 0.7932 |

Once relaxed it has O and Tl outermost. The atom that moved most is O 38, by 0.56 Å. The atoms are numbered in the order of VASP's output. In the table x and y lie in the face and z is the height above the slab's middle, all in Å. The move is from the atom's place in the crystal, and a positive outward move is away from the middle. Neighbours are counted out to the bonds' cutoffs.

| Atom | x | y | z | Move | Outward | Neighbours in the crystal, as cut and relaxed |
| --- | --- | --- | --- | --- | --- | --- |
| O 1 | 2.394 | 12.297 | −7.174 | 0.286 | −0.263 | 4, 3, 3 |
| O 2 | 0.798 | 14.578 | −6.880 | 0.056 | −0.056 | 4, 3, 3 |
| O 3 | 0.798 | 2.347 | −5.535 | 0.558 | +0.197 | 5, 3, 2 |
| O 4 | 0.798 | 12.819 | −5.056 | 0.059 | −0.054 | 4, 4, 4 |
| O 5 | 2.394 | 15.144 | −4.680 | 0.035 | +0.002 | 4, 4, 4 |
| O 6 | 0.798 | 8.687 | −4.418 | 0.024 | +0.010 | 5, 3, 3 |
| O 7 | 2.394 | 10.831 | −4.251 | 0.023 | +0.015 | 5, 5, 5 |
| O 8 | 2.394 | 6.886 | −3.896 | 0.035 | +0.023 | 4, 3, 3 |
| O 9 | 2.394 | 4.377 | −4.098 | 0.299 | +0.298 | 4, 4, 4 |
| O 10 | 2.394 | 0.572 | −3.726 | 0.106 | +0.076 | 5, 5, 5 |
| O 11 | 0.798 | 2.413 | −2.991 | 0.033 | +0.026 | 5, 5, 5 |
| O 12 | 0.798 | 16.611 | −2.840 | 0.062 | +0.025 | 4, 4, 4 |
| O 13 | 0.798 | 14.001 | −2.742 | held |  | 4, 4, 4 |
| O 14 | 0.798 | 10.064 | −2.379 | held |  | 5, 5, 5 |
| O 15 | 2.394 | 12.204 | −2.207 | held |  | 5, 5, 5 |
| O 16 | 0.798 | 5.804 | −1.936 | held |  | 4, 4, 4 |
| O 17 | 2.394 | 8.117 | −1.504 | held |  | 4, 4, 4 |
| O 18 | 2.394 | 1.067 | −1.277 | held |  | 5, 5, 5 |
| O 19 | 2.394 | 15.301 | −0.822 | held |  | 4, 4, 4 |
| O 20 | 0.798 | 17.474 | −0.321 | held |  | 4, 4, 4 |
| O 21 | 2.394 | 6.330 | 0.321 | held |  | 4, 4, 4 |
| O 22 | 0.798 | 8.504 | 0.822 | held |  | 4, 4, 4 |
| O 23 | 0.798 | 4.717 | 1.277 | held |  | 5, 5, 5 |
| O 24 | 0.798 | 15.687 | 1.504 | held |  | 4, 4, 4 |
| O 25 | 2.394 | 18.001 | 1.936 | held |  | 4, 4, 4 |
| O 26 | 0.798 | 11.600 | 2.207 | held |  | 5, 5, 5 |
| O 27 | 2.394 | 13.740 | 2.379 | held |  | 5, 5, 5 |
| O 28 | 2.394 | 9.803 | 2.742 | held |  | 4, 4, 4 |
| O 29 | 2.394 | 7.194 | 2.841 | 0.062 | +0.026 | 4, 4, 4 |
| O 30 | 2.394 | 3.370 | 2.988 | 0.031 | +0.023 | 5, 5, 5 |
| O 31 | 0.798 | 5.211 | 3.725 | 0.106 | +0.075 | 5, 5, 5 |
| O 32 | 0.798 | 1.403 | 4.097 | 0.298 | +0.297 | 4, 4, 4 |
| O 33 | 0.798 | 16.910 | 3.902 | 0.034 | +0.030 | 4, 3, 3 |
| O 34 | 0.798 | 12.971 | 4.251 | 0.021 | +0.015 | 5, 5, 5 |
| O 35 | 2.394 | 15.112 | 4.420 | 0.020 | +0.012 | 5, 3, 3 |
| O 36 | 0.798 | 8.663 | 4.683 | 0.033 | +0.005 | 4, 4, 4 |
| O 37 | 2.394 | 10.986 | 5.057 | 0.059 | −0.054 | 4, 4, 4 |
| O 38 | 2.394 | 3.432 | 5.530 | 0.561 | +0.193 | 5, 3, 2 |
| O 39 | 2.394 | 9.233 | 6.887 | 0.050 | −0.049 | 4, 3, 3 |
| O 40 | 0.798 | 11.515 | 7.169 | 0.294 | −0.268 | 4, 3, 3 |
| Ru 41 | 2.394 | 13.730 | −6.080 | 0.042 | +0.041 | 6, 6, 6 |
| Ru 42 | 0.798 | 5.720 | −3.802 | 0.072 | −0.060 | 6, 5, 5 |
| Ru 43 | 2.394 | 15.232 | −2.752 | held |  | 6, 6, 6 |
| Ru 44 | 0.798 | 7.173 | −0.576 | held |  | 6, 6, 6 |
| Ru 45 | 2.394 | 16.631 | 0.576 | held |  | 6, 6, 6 |
| Ru 46 | 0.798 | 8.572 | 2.752 | held |  | 6, 6, 6 |
| Ru 47 | 2.394 | 0.052 | 3.803 | 0.079 | −0.059 | 6, 5, 5 |
| Ru 48 | 0.798 | 10.076 | 6.076 | 0.039 | +0.037 | 6, 6, 6 |
| Ta 49 | 2.394 | 2.441 | −4.401 | 0.027 | −0.017 | 7, 6, 6 |
| Ta 50 | 2.394 | 8.959 | −3.347 | 0.032 | +0.031 | 7, 7, 7 |
| Ta 51 | 0.798 | 11.951 | −3.299 | 0.010 | 0.000 | 7, 7, 7 |
| Ta 52 | 0.798 | 0.430 | −2.197 | held |  | 7, 7, 7 |
| Ta 53 | 2.394 | 5.354 | 2.197 | held |  | 7, 7, 7 |
| Ta 54 | 2.394 | 11.852 | 3.299 | 0.009 | 0.000 | 7, 7, 7 |
| Ta 55 | 0.798 | 14.842 | 3.346 | 0.033 | +0.030 | 7, 7, 7 |
| Ta 56 | 0.798 | 3.339 | 4.397 | 0.027 | −0.021 | 7, 6, 6 |
| Tl 57 | 0.798 | 10.466 | −6.760 | 0.167 | +0.140 | 9, 6, 6 |
| Tl 58 | 0.798 | 16.837 | −5.758 | 0.304 | +0.275 | 9, 7, 6 |
| Tl 59 | 2.394 | 3.946 | −1.131 | held |  | 9, 9, 9 |
| Tl 60 | 0.798 | 13.448 | −0.005 | held |  | 9, 9, 9 |
| Tl 61 | 2.394 | 10.356 | 0.005 | held |  | 9, 9, 9 |
| Tl 62 | 0.798 | 1.838 | 1.131 | held |  | 9, 9, 9 |
| Tl 63 | 2.394 | 6.972 | 5.759 | 0.307 | +0.276 | 9, 7, 6 |
| Tl 64 | 2.394 | 13.340 | 6.760 | 0.167 | +0.140 | 9, 6, 6 |

These are the cut slab's bonds that have an atom within 2 Å of the outermost ones, with the same pairs of atoms after relaxing.

| Bond | Count | Mean and range as cut (Å) | Relaxed (Å) |
| --- | --- | --- | --- |
| Ta–O | 4 | 1.949 (1.95) | 1.960 (1.96) |
| Tl–O | 26 | 2.754 (2.58 to 2.88) | 2.856 (2.46 to 3.55) |
| Ru–O | 12 | 2.006 (1.93 to 2.07) | 1.992 (1.80 to 2.10) |

No surface stress is taken from this slab, since a held atom is under more than 0.5 eV/Å or has lost a neighbour.

By Tersoff and Hamann's rule, an STM's current follows the density of the states between the Fermi level and the bias, at the tip. The tip is set to follow the density that those states have on average 2.5 Å above the outermost atom, or 8 times their largest near 5 Å if that is more. From VASP's partial densities the program returned:

| States | Window on the slab's zero (eV) | Levels in it | Density followed (e/Å³) | Lowest and highest tip (Å) | Corrugation (Å) |
| --- | --- | --- | --- | --- | --- |
| filled | −0.46 to 0.04 | 14 | 8.35e−06 | −1.66 and 2.86 | at least 4.52 |
| empty | 0.04 to 0.54 | 14 | 6.43e−06 | −1.69 and 2.40 | at least 4.09 |

The tip is kept between −2.0 and 5 Å. An image that rests on few levels depends on the k-mesh. A crystal with a gap would have to be doped, or be a thin film on a conductor, to be imaged.

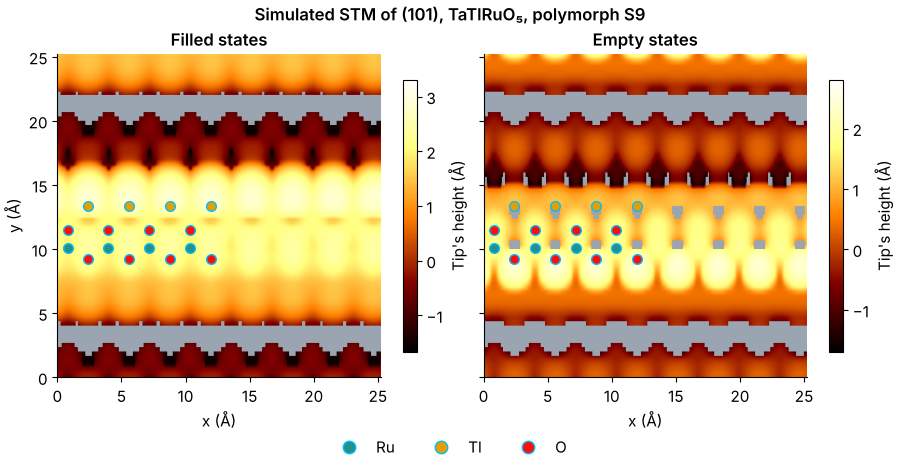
The (101) slab's upper side in a simulated constant-current STM, from its filled and empty states within 0.5 eV of the Fermi level. Heights are from the outermost atom, and the atoms within 1.2 Å of that are marked in the left half. In the grey areas the tip came within 1.5 Å of an atom, or within 0.15 Å of its lowest allowed height, before it reached that current, and gaps of under about 1 Å between such areas are grey too.

### What the slabs give

| Face | DFT (J/m²) | PET-OMat (J/m²) | Ratio | 2γ in DFT (meV/Å²) |
| --- | --- | --- | --- | --- |
| (001) | 0.916 | 0.770 | 1.19 | 114.4 |
| (100) | 0.934 | 0.771 | 1.21 | 116.5 |
| (101) | 1.058 | 0.831 | 1.27 | 132.1 |

The errors of (001) in J/m² are 0.001 for further relaxation, 0.043 for the thickness and 0.001 for the mesh, which combine as √(0.001² + 0.043² + 0.001²) = 0.043. The errors of (100) in J/m² are 0.003 for further relaxation, 0.011 for the thickness and 0.001 for the mesh, which combine as √(0.003² + 0.011² + 0.001²) = 0.011. The errors of (101) in J/m² are 0.080 for further relaxation, 0.038 for the thickness and 0.001 for the mesh, which combine as √(0.080² + 0.038² + 0.001²) = 0.089. The mesh's was found on (001), and is taken for every face. The error bars cover further relaxation, the thickness and the mesh. They don't cover any difference between the slab's and the crystal's filling of the orbitals or the functional's own error.

The least work that parts the crystal along (001) is that of making two faces, 2γ = 1.832 J/m². A real crack takes more.

### Result

Of the 3 faces calculated in r²SCAN+rVV10+U, the lowest is (001) at 0.92 ± 0.04 J/m², with O, Tl and Ta outermost. Its cut breaks 2 Ta–O bonds and 2 Tl–O bonds in each surface cell. Making two such faces takes 2γ = 1.83 J/m², or 114 meV/Å². Next come (100) at 0.93 ± 0.01 and (101) at 1.06 ± 0.09 J/m². Within the error bars (001) ties with (100). PET-OMat gives 0.77, 0.77 and 0.83 for these. The error bars cover further relaxation, the thickness and the mesh. They don't cover any difference between the slab's and the crystal's filling of the orbitals or the functional's own error. In PET-OMat the 10 faces run from 0.77 to 1.62 J/m².

By PET-OMat's energies the equilibrium crystal has the most area on (001) (29% of its area), (011) (27%) and (101) (26%), with a mean of 0.89 J/m².

### Limits

The faces are clean, in vacuum and at 0 K, and have the crystal's own composition. A rearrangement that one shake missed, a reconstruction in a larger cell, another termination or adsorbed molecules could lower them. The relaxation of (100) ended with forces of up to 0.21 eV/Å. Its next step was expected to gain 0.003 J/m², and later ones could gain more. The relaxation of (101) ended with forces of up to 1.29 eV/Å. Its next step was expected to gain 0.080 J/m², and later ones could gain more. (101) has one DFT point, at PET-OMat's geometry. The shape lacks (010), which gave no usable slab and might take a share of it. In PET-OMat an atom moves over 2 Å on (011) and (015), which may be a reaction. DFT didn't check that, and the ranking depends on it. Spin–orbit coupling is left out, though it is strong in Ta and Tl. PET-OMat's test of the thickness didn't settle on (001), so that part of its error bar is unsure.

Further known sources of error: the slab's atoms that were held still.

